# Simulated properties of Na13Li5Cu4Ag2Cl24, polymorph F1

The nominal charges in Na13Li5Cu4Ag2Cl24 are Na +1, Li +1, Cu +1, Ag +1 and Cl -1. A structure search gave the polymorphs and their orderings their names. “The learned potential” is the interatomic potential of that search. Our DFT code, like VASP, is a plane-wave DFT code. These logs supplement a report on the compound, whose other calculations supply the inputs that aren't derived here.

F1-1, one ordering of polymorph F1, as relaxed in r²SCAN+rVV10 with no U, in fractional coordinates:
P1; a 7.745, b 12.139, c 12.194, α 101.8, β 108.4, γ 108.4
Na 0.999 0.615 0.112
Na 0.840 0.622 0.789
Na 0.495 0.867 0.364
Na 0.845 0.878 0.036
Na 0.174 0.624 0.454
Na 0.495 0.615 0.110
Na 0.682 0.880 0.711
Na 0.000 0.872 0.365
Na 0.340 0.624 0.792
Na 0.666 0.616 0.450
Na 0.836 0.120 0.282
Na 0.835 0.367 0.532
Na 0.661 0.360 0.198
Li 0.328 0.863 0.047
Li 0.496 0.121 0.600
Li 0.330 0.121 0.275
Li 0.335 0.369 0.533
Li 0.178 0.371 0.223
Cu 0.297 0.306 0.840
Cu 0.414 0.040 0.918
Cu 0.008 0.200 0.966
Cu 0.687 0.334 0.859
Ag 0.156 0.865 0.694
Ag 0.993 0.121 0.610
Cl 0.673 0.623 0.953
Cl 0.661 0.871 0.198
Cl 0.176 0.879 0.201
Cl 0.181 0.639 0.958
Cl 0.834 0.617 0.284
Cl 0.341 0.883 0.540
Cl 0.831 0.872 0.532
Cl 0.330 0.609 0.281
Cl 0.504 0.620 0.619
Cl 0.509 0.880 0.878
Cl 0.026 0.880 0.874
Cl 0.001 0.617 0.616
Cl 0.644 0.119 0.443
Cl 0.184 0.375 0.689
Cl 0.642 0.364 0.683
Cl 0.182 0.127 0.452
Cl 0.818 0.129 0.767
Cl 0.326 0.361 0.033
Cl 0.857 0.362 0.049
Cl 0.371 0.140 0.785
Cl 0.490 0.109 0.122
Cl 0.485 0.362 0.366
Cl 0.018 0.370 0.371
Cl 0.028 0.134 0.128
Na has 6 Cl at 2.69–2.86 Å; Li has 6 Cl at 2.43–2.89 Å; Cu has 3 Cl at 2.16–2.55 Å; Ag has 6 Cl at 2.68–2.99 Å.
By those neighbours, the Na polyhedra share corners and edges with one another and form a three-dimensional network; the Li polyhedra share edges with one another and form isolated groups; the Cu polyhedra share corners with one another and form isolated groups; the Ag polyhedra share edges with one another and form isolated groups. All the bonds between cations and anions together form a three-dimensional network.

F1-172, an ordering of polymorph F1, as relaxed in r²SCAN+rVV10 with no U, in fractional coordinates:
P1; a 7.754, b 12.103, c 12.203, α 66.6, β 71.6, γ 71.8
Na 0.192 0.370 0.467
Na 0.036 0.374 0.798
Na 0.114 0.617 0.892
Na 0.950 0.623 0.211
Na 0.284 0.619 0.552
Na 0.616 0.618 0.888
Na 0.037 0.875 0.300
Na 0.363 0.867 0.643
Na 0.453 0.630 0.212
Na 0.782 0.618 0.555
Na 0.453 0.122 0.716
Na 0.525 0.873 0.314
Na 0.617 0.121 0.393
Li 0.711 0.871 0.950
Li 0.952 0.119 0.710
Li 0.869 0.869 0.639
Li 0.705 0.371 0.474
Li 0.523 0.365 0.808
Cu 0.638 0.352 0.137
Cu 0.493 0.085 0.062
Cu 0.946 0.056 0.047
Cu 0.059 0.294 0.158
Ag 0.113 0.121 0.384
Ag 0.214 0.875 0.962
Cl 0.280 0.635 0.048
Cl 0.555 0.873 0.795
Cl 0.016 0.881 0.796
Cl 0.774 0.646 0.042
Cl 0.449 0.613 0.722
Cl 0.186 0.871 0.476
Cl 0.706 0.872 0.476
Cl 0.948 0.629 0.715
Cl 0.117 0.624 0.381
Cl 0.375 0.896 0.125
Cl 0.845 0.880 0.135
Cl 0.618 0.619 0.386
Cl 0.792 0.121 0.554
Cl 0.539 0.373 0.314
Cl 0.004 0.375 0.305
Cl 0.275 0.120 0.557
Cl 0.929 0.130 0.198
Cl 0.698 0.368 0.950
Cl 0.211 0.364 0.962
Cl 0.439 0.132 0.226
Cl 0.632 0.123 0.870
Cl 0.855 0.364 0.633
Cl 0.382 0.371 0.631
Cl 0.106 0.126 0.859
Na has 6 Cl at 2.67–2.89 Å; Li has 6 Cl at 2.45–2.82 Å; Cu has 2 or 3 Cl at 2.13–2.48 Å; Ag has 6 Cl at 2.61–2.99 Å.
By those neighbours, the Na polyhedra share corners and edges with one another and form a three-dimensional network; the Li polyhedra share corners and edges with one another and form isolated groups; the Cu polyhedra share corners with one another and form isolated groups; no two Ag share an anion. All the bonds between cations and anions together form a three-dimensional network.

F1-357, an ordering of polymorph F1, as relaxed in r²SCAN+rVV10 with no U, in fractional coordinates:
P1; a 7.709, b 12.150, c 12.168, α 100.8, β 108.3, γ 108.5
Na 0.832 0.781 0.625
Na 0.009 0.896 0.379
Na 0.165 0.209 0.379
Na 0.506 0.639 0.125
Na 0.835 0.546 0.380
Na 0.501 0.885 0.372
Na 0.334 0.292 0.134
Na 0.009 0.643 0.133
Na 0.335 0.545 0.383
Na 0.175 0.729 0.878
Na 0.330 0.796 0.634
Na 0.844 0.298 0.136
Na 0.010 0.405 0.880
Li 0.686 0.970 0.135
Li 0.680 0.729 0.885
Li 0.163 0.972 0.126
Li 0.674 0.205 0.396
Li 0.168 0.463 0.627
Cu 0.730 0.145 0.697
Cu 0.519 0.067 0.929
Cu 0.949 0.037 0.800
Cu 0.219 0.151 0.724
Ag 0.516 0.396 0.879
Ag 0.649 0.454 0.631
Cl 0.339 0.051 0.358
Cl 0.339 0.810 0.123
Cl 0.837 0.810 0.121
Cl 0.815 0.050 0.360
Cl 0.170 0.718 0.381
Cl 0.669 0.464 0.127
Cl 0.170 0.468 0.129
Cl 0.668 0.714 0.377
Cl 0.507 0.374 0.380
Cl 0.490 0.119 0.110
Cl 0.993 0.124 0.125
Cl 0.997 0.378 0.389
Cl 0.345 0.559 0.872
Cl 0.833 0.299 0.626
Cl 0.303 0.296 0.630
Cl 0.840 0.569 0.883
Cl 0.166 0.231 0.888
Cl 0.661 0.949 0.624
Cl 0.162 0.961 0.629
Cl 0.660 0.215 0.862
Cl 0.514 0.879 0.880
Cl 0.494 0.625 0.636
Cl 0.005 0.619 0.630
Cl 0.985 0.885 0.878
Na has 6 Cl at 2.66–3.01 Å; Li has 5 or 6 Cl at 2.47–2.80 Å; Cu has 3 Cl at 2.20–2.32 Å; Ag has 6 Cl at 2.68–2.86 Å.
By those neighbours, the Na polyhedra share corners and edges with one another and form a three-dimensional network; the Li polyhedra share corners and edges with one another and form sheets; the Cu polyhedra share corners with one another and form isolated groups; the Ag polyhedra share edges with one another and form isolated groups. All the bonds between cations and anions together form a three-dimensional network.

A calculation below may use another cell or other axes, or relax the structure again.

## Charges and bonding of Na13Li5Cu4Ag2Cl24 in polymorph F1

Values are weighted means over 2 orderings of this polymorph, ordering F1-1 (P1) (55%) and ordering F1-172 (P1) (38%), which together stand for 93% of its weight at 300 K. Each one's share includes the orderings that it stands for, which have no DFT of their own.

Bader's analysis divides space at the surfaces across which the electron density has no gradient, so that each nucleus has a basin. The basins were found in the density of all electrons, rebuilt from the projector-augmented waves, with the weights of Yu and Trinkle in critic2. The smooth valence density was then added up in them, since a grid can't resolve the cusps at the nuclei.

### Ordering F1-1 (P1)

The cell has 48 atoms, and these vectors in Å, which fix the axes x, y and z and all fractional coordinates: a₁ = (7.7446, -0.0107, 0.0005); a₂ = (-3.8174, 11.5229, 0.0054); a₃ = (-3.8516, -3.9051, 10.8907). The density is that of r²SCAN+rVV10 in VASP at 600 eV, on a 4×2×2 mesh of k-points, and is tabulated on a grid of 144×216×216 points.

```
       N       E                     dE             d eps       ncg     rms          rms(c)
DAV:   1    -0.363730180653E+03   -0.36373E+03   -0.11019E+01  7470   0.160E+01    0.673E+00
DAV:   2    -0.363539385703E+03    0.19079E+00   -0.35516E+00  8010   0.150E+01    0.430E+00
DAV:   3    -0.363491342366E+03    0.48043E-01   -0.63352E-01  8730   0.530E+00    0.230E+00
DAV:   4    -0.363488992520E+03    0.23498E-02   -0.15507E-01  9030   0.219E+00    0.992E-01
DAV:   5    -0.363486310897E+03    0.26816E-02   -0.54486E-02  8400   0.126E+00    0.366E-01
DAV:   6    -0.363484445605E+03    0.18653E-02   -0.62811E-03  9135   0.521E-01    0.253E-01
DAV:   7    -0.363483268307E+03    0.11773E-02   -0.22127E-03  7995   0.246E-01    0.120E-01
DAV:   8    -0.363482684612E+03    0.58370E-03   -0.68151E-04  8310   0.190E-01    0.538E-02
DAV:   9    -0.363482547421E+03    0.13719E-03   -0.25701E-04  7905   0.100E-01    0.438E-02
DAV:  10    -0.363482512605E+03    0.34816E-04   -0.15644E-04  7605   0.692E-02    0.220E-02
DAV:  11    -0.363482449945E+03    0.62660E-04   -0.15318E-04  8250   0.788E-02    0.217E-02
DAV:  12    -0.363482439718E+03    0.10226E-04   -0.35895E-05  5085   0.329E-02
   1 F= -.36348244E+03 E0= -.36348244E+03  d E =-.977838E-19
```

This is critic2's table, with the atoms in order of atomic number. Volumes are in bohr³, each of 0.14818 Å³. The last column has the valence electrons in each basin, and the columns cp, ncp and mult, which label the sites, aren't used. Nor are Pop and Lap, the sums of the whole density and its Laplacian, which the cusps spoil.

```
* Integrated atomic properties
# Integrable properties 1 to 4
# Id   cp   ncp   Name  Z   mult     Volume            Pop             Lap          electrons
  1    1    1      Li   3   --   2.56963421E+01  2.08447086E+00 -1.04810207E-01  2.08453237E+00
  2    2    2      Li   3   --   2.58103179E+01  2.08230255E+00  1.32008564E+00  2.08250273E+00
  3    3    3      Li   3   --   2.61266067E+01  2.08206336E+00 -2.26478239E-02  2.08227490E+00
  4    4    4      Li   3   --   2.59879819E+01  2.08228386E+00 -9.92965348E-02  2.08225428E+00
  5    5    5      Li   3   --   2.57099274E+01  2.08376625E+00  1.27073654E-01  2.08386304E+00
  6    6    6      Na   11  --   5.94833826E+01  1.01393587E+01  9.40057601E-02  6.12996048E+00
  7    7    7      Na   11  --   5.93482532E+01  1.00895374E+01  5.96939583E-01  6.12924705E+00
  8    8    8      Na   11  --   5.88556032E+01  1.00913813E+01  1.62995509E-01  6.13173263E+00
  9    9    9      Na   11  --   5.93286350E+01  1.01726674E+01 -8.96284789E-01  6.13091397E+00
  10   10   10     Na   11  --   5.90209168E+01  1.02595171E+01  7.41981663E-01  6.13061863E+00
  11   11   11     Na   11  --   5.93072561E+01  1.01207448E+01  4.83574817E-01  6.12998578E+00
  12   12   12     Na   11  --   6.07231514E+01  1.00999245E+01 -1.19822384E-01  6.12623520E+00
  13   13   13     Na   11  --   5.93382870E+01  1.00924804E+01 -7.07295387E-03  6.12933568E+00
  14   14   14     Na   11  --   5.89634722E+01  1.02817716E+01  3.81420122E-01  6.13038551E+00
  15   15   15     Na   11  --   5.86384754E+01  1.01557781E+01 -4.94174347E-01  6.13173674E+00
  16   16   16     Na   11  --   5.90906973E+01  1.01270140E+01  5.12058362E-01  6.13070458E+00
  17   17   17     Na   11  --   5.87512858E+01  1.02148052E+01  4.03779492E-01  6.13090618E+00
  18   18   18     Na   11  --   6.03856030E+01  1.00988052E+01 -9.42916100E-01  6.12777924E+00
  19   19   19     Cl   17  --   2.21418039E+02  1.78763605E+01  1.67661548E+00  7.86091801E+00
  20   20   20     Cl   17  --   2.19464028E+02  1.78337198E+01  1.76285644E+00  7.87630366E+00
  21   21   21     Cl   17  --   2.18462953E+02  1.76877194E+01 -1.89218762E+00  7.88670256E+00
  22   22   22     Cl   17  --   2.28295468E+02  1.88378439E+01 -7.07910027E-01  7.87320435E+00
  23   23   23     Cl   17  --   2.24737523E+02  1.79422907E+01 -1.97022290E+00  7.87073256E+00
  24   24   24     Cl   17  --   2.10461870E+02  1.76538119E+01  3.29077501E-01  7.82473600E+00
  25   25   25     Cl   17  --   1.96562125E+02  1.76400983E+01  5.35342432E-01  7.76913324E+00
  26   26   26     Cl   17  --   2.22019817E+02  1.76864478E+01  2.23146289E+00  7.87813928E+00
  27   27   27     Cl   17  --   2.23344924E+02  1.77526984E+01  5.19877686E+00  7.87606806E+00
  28   28   28     Cl   17  --   1.99946740E+02  1.76136463E+01  7.97044672E-01  7.76470447E+00
  29   29   29     Cl   17  --   2.08113475E+02  1.77579950E+01 -2.35094152E+00  7.79179233E+00
  30   30   30     Cl   17  --   2.07591573E+02  1.86094839E+01 -6.13723851E+00  7.81688078E+00
  31   31   31     Cl   17  --   2.05818459E+02  1.80397421E+01 -8.98059336E-01  7.84547754E+00
  32   32   32     Cl   17  --   1.95993599E+02  1.76525610E+01  6.12828553E-01  7.72971138E+00
  33   33   33     Cl   17  --   2.01381893E+02  1.75956060E+01  1.24548806E-01  7.76775177E+00
  34   34   34     Cl   17  --   2.07701288E+02  1.76641517E+01  8.61391145E-02  7.84285514E+00
  35   35   35     Cl   17  --   1.89140795E+02  1.79823681E+01 -1.98327515E-01  7.71145102E+00
  36   36   36     Cl   17  --   1.97713164E+02  1.82788282E+01  1.13225940E+00  7.72349288E+00
  37   37   37     Cl   17  --   1.97740404E+02  1.75738829E+01 -2.50757582E+00  7.73380537E+00
  38   38   38     Cl   17  --   1.61872560E+02  1.74571602E+01 -6.16704276E-01  7.64915166E+00
  39   39   39     Cl   17  --   2.04986595E+02  1.75980359E+01 -1.05950601E+00  7.79584233E+00
  40   40   40     Cl   17  --   2.19604252E+02  1.83993506E+01 -2.87973772E+00  7.89474449E+00
  41   41   41     Cl   17  --   2.18462912E+02  1.78934652E+01  3.46000302E+00  7.88591194E+00
  42   42   42     Cl   17  --   2.05189998E+02  1.77291396E+01  1.45233299E+00  7.80130841E+00
  43   43   43     Cu   29  --   1.00007792E+02  2.75637884E+01  1.25621498E-01  1.04017981E+01
  44   44   44     Cu   29  --   9.92332389E+01  2.74991762E+01  6.56863501E-01  1.03816028E+01
  45   45   45     Cu   29  --   1.06046282E+02  2.77409454E+01  2.40547933E-01  1.03829860E+01
  46   46   46     Cu   29  --   1.07784116E+02  2.77247487E+01  7.78233112E-02  1.04102657E+01
  47   47   47     Ag   47  --   1.27894451E+02  4.52447433E+01 -9.65897043E-01  1.84300285E+01
  48   48   48     Ag   47  --   1.29349172E+02  4.71313341E+01 -4.52725566E-01  1.84175323E+01
------------------------------------------------------------------------------------------------
  Sum                            6.55690570E+03  7.74019816E+02 -1.97017402E-11  3.56000002E+02
```

critic2 took 15.6 s, reading the grids included, with 16 threads (AMD EPYC).

The basins hold 356.000 of the cell's 356 valence electrons, and fill 971.63 of its 971.63 Å³. An atom's charge is the valence count that the calculation gives it, less the electrons N in its basin. Its radius is that of a sphere of the basin's volume.

| Site | Atoms | Fractional position | Valence | N | Charge (e) | Volume (Å³) | Radius (Å) |
| --- | --- | --- | --- | --- | --- | --- | --- |
| Na1 | 1 | 0.999 0.615 0.112 | 7 | 6.130 | +0.870 | 8.81 | 1.28 |
| Na2 | 1 | 0.840 0.622 0.789 | 7 | 6.129 | +0.871 | 8.79 | 1.28 |
| Na3 | 1 | 0.495 0.867 0.364 | 7 | 6.132 | +0.868 | 8.72 | 1.28 |
| Na4 | 1 | 0.845 0.878 0.036 | 7 | 6.131 | +0.869 | 8.79 | 1.28 |
| Na5 | 1 | 0.174 0.624 0.454 | 7 | 6.131 | +0.869 | 8.75 | 1.28 |
| Na6 | 1 | 0.495 0.615 0.110 | 7 | 6.130 | +0.870 | 8.79 | 1.28 |
| Na7 | 1 | 0.682 0.880 0.711 | 7 | 6.126 | +0.874 | 9.00 | 1.29 |
| Na8 | 1 | 0.000 0.872 0.365 | 7 | 6.129 | +0.871 | 8.79 | 1.28 |
| Na9 | 1 | 0.340 0.624 0.792 | 7 | 6.130 | +0.870 | 8.74 | 1.28 |
| Na10 | 1 | 0.666 0.616 0.450 | 7 | 6.132 | +0.868 | 8.69 | 1.28 |
| Na11 | 1 | 0.836 0.120 0.282 | 7 | 6.131 | +0.869 | 8.76 | 1.28 |
| Na12 | 1 | 0.835 0.367 0.532 | 7 | 6.131 | +0.869 | 8.71 | 1.28 |
| Na13 | 1 | 0.661 0.360 0.198 | 7 | 6.128 | +0.872 | 8.95 | 1.29 |
| Li1 | 1 | 0.328 0.863 0.047 | 3 | 2.084 | +0.916 | 3.81 | 0.97 |
| Li2 | 1 | 0.496 0.121 0.600 | 3 | 2.083 | +0.917 | 3.82 | 0.97 |
| Li3 | 1 | 0.330 0.121 0.275 | 3 | 2.082 | +0.918 | 3.87 | 0.97 |
| Li4 | 1 | 0.335 0.369 0.533 | 3 | 2.082 | +0.918 | 3.85 | 0.97 |
| Li5 | 1 | 0.178 0.371 0.223 | 3 | 2.084 | +0.916 | 3.81 | 0.97 |
| Cu1 | 1 | 0.297 0.306 0.840 | 11 | 10.402 | +0.598 | 14.82 | 1.52 |
| Cu2 | 1 | 0.414 0.040 0.918 | 11 | 10.382 | +0.618 | 14.70 | 1.52 |
| Cu3 | 1 | 0.008 0.200 0.966 | 11 | 10.383 | +0.617 | 15.71 | 1.55 |
| Cu4 | 1 | 0.687 0.334 0.859 | 11 | 10.410 | +0.590 | 15.97 | 1.56 |
| Ag1 | 1 | 0.156 0.865 0.694 | 19 | 18.430 | +0.570 | 18.95 | 1.65 |
| Ag2 | 1 | 0.993 0.121 0.610 | 19 | 18.418 | +0.582 | 19.17 | 1.66 |
| Cl1 | 1 | 0.673 0.623 0.953 | 7 | 7.861 | -0.861 | 32.81 | 1.99 |
| Cl2 | 1 | 0.661 0.871 0.198 | 7 | 7.876 | -0.876 | 32.52 | 1.98 |
| Cl3 | 1 | 0.176 0.879 0.201 | 7 | 7.887 | -0.887 | 32.37 | 1.98 |
| Cl4 | 1 | 0.181 0.639 0.958 | 7 | 7.873 | -0.873 | 33.83 | 2.01 |
| Cl5 | 1 | 0.834 0.617 0.284 | 7 | 7.871 | -0.871 | 33.30 | 2.00 |
| Cl6 | 1 | 0.341 0.883 0.540 | 7 | 7.825 | -0.825 | 31.19 | 1.95 |
| Cl7 | 1 | 0.831 0.872 0.532 | 7 | 7.769 | -0.769 | 29.13 | 1.91 |
| Cl8 | 1 | 0.330 0.609 0.281 | 7 | 7.878 | -0.878 | 32.90 | 1.99 |
| Cl9 | 1 | 0.504 0.620 0.619 | 7 | 7.876 | -0.876 | 33.10 | 1.99 |
| Cl10 | 1 | 0.509 0.880 0.878 | 7 | 7.765 | -0.765 | 29.63 | 1.92 |
| Cl11 | 1 | 0.026 0.880 0.874 | 7 | 7.792 | -0.792 | 30.84 | 1.95 |
| Cl12 | 1 | 0.001 0.617 0.616 | 7 | 7.817 | -0.817 | 30.76 | 1.94 |
| Cl13 | 1 | 0.644 0.119 0.443 | 7 | 7.846 | -0.846 | 30.50 | 1.94 |
| Cl14 | 1 | 0.184 0.375 0.689 | 7 | 7.730 | -0.730 | 29.04 | 1.91 |
| Cl15 | 1 | 0.642 0.364 0.683 | 7 | 7.768 | -0.768 | 29.84 | 1.92 |
| Cl16 | 1 | 0.182 0.127 0.452 | 7 | 7.843 | -0.843 | 30.78 | 1.94 |
| Cl17 | 1 | 0.818 0.129 0.767 | 7 | 7.712 | -0.712 | 28.03 | 1.88 |
| Cl18 | 1 | 0.326 0.361 0.033 | 7 | 7.723 | -0.723 | 29.30 | 1.91 |
| Cl19 | 1 | 0.857 0.362 0.049 | 7 | 7.734 | -0.734 | 29.30 | 1.91 |
| Cl20 | 1 | 0.371 0.140 0.785 | 7 | 7.649 | -0.649 | 23.99 | 1.79 |
| Cl21 | 1 | 0.490 0.109 0.122 | 7 | 7.796 | -0.796 | 30.38 | 1.94 |
| Cl22 | 1 | 0.485 0.362 0.366 | 7 | 7.895 | -0.895 | 32.54 | 1.98 |
| Cl23 | 1 | 0.018 0.370 0.370 | 7 | 7.886 | -0.886 | 32.37 | 1.98 |
| Cl24 | 1 | 0.028 0.134 0.128 | 7 | 7.801 | -0.801 | 30.41 | 1.94 |

For an error bar the charges were found again in r²SCAN with lighter settings: 500 eV, a 2×1×1 mesh, a grid of 108×180×180 points and no rVV10.

```
* Integrated atomic properties
# Integrable properties 1 to 4
# Id   cp   ncp   Name  Z   mult     Volume            Pop             Lap          electrons
  1    1    1      Li   3   --   2.60209547E+01  2.08501978E+00 -9.96097403E-01  2.08551686E+00
  2    2    2      Li   3   --   2.61243889E+01  2.08334534E+00  1.14019581E+00  2.08335267E+00
  3    3    3      Li   3   --   2.64383130E+01  2.08284788E+00  2.45370642E-01  2.08319266E+00
  4    4    4      Li   3   --   2.62871195E+01  2.08311276E+00 -1.89283729E+00  2.08306769E+00
  5    5    5      Li   3   --   2.60101478E+01  2.08449514E+00 -9.01097567E-02  2.08460868E+00
  6    6    6      Na   11  --   5.96575034E+01  1.01326940E+01  7.72183483E-01  6.12946829E+00
  7    7    7      Na   11  --   5.94964488E+01  1.02516153E+01  2.81082670E+00  6.12871291E+00
  8    8    8      Na   11  --   5.90290448E+01  1.00357873E+01  3.31267852E-01  6.13123910E+00
  9    9    9      Na   11  --   5.94526466E+01  1.01076088E+01 -2.11208853E+00  6.13022762E+00
  10   10   10     Na   11  --   5.91695786E+01  1.00425861E+01  2.04801920E+00  6.12998151E+00
  11   11   11     Na   11  --   5.94816561E+01  1.00354752E+01  5.96212570E-02  6.12950938E+00
  12   12   12     Na   11  --   6.08959411E+01  1.00392358E+01  1.61352483E+00  6.12561906E+00
  13   13   13     Na   11  --   5.94922705E+01  1.01546857E+01  1.75307207E+00  6.12878212E+00
  14   14   14     Na   11  --   5.91127889E+01  1.00190190E+01  8.92074016E-01  6.12972228E+00
  15   15   15     Na   11  --   5.87861809E+01  1.05524201E+01  2.05433156E+00  6.13122784E+00
  16   16   16     Na   11  --   5.92005324E+01  1.00355962E+01 -1.50413082E+00  6.13008500E+00
  17   17   17     Na   11  --   5.88461324E+01  1.02412200E+01  4.73590421E-01  6.13031777E+00
  18   18   18     Na   11  --   6.05203504E+01  1.00240501E+01  1.13505517E-01  6.12712557E+00
  19   19   19     Cl   17  --   2.21295794E+02  1.74740229E+01 -5.64818691E-01  7.86207044E+00
  20   20   20     Cl   17  --   2.19289727E+02  1.75069090E+01  7.79118444E-01  7.87683208E+00
  21   21   21     Cl   17  --   2.18307828E+02  1.85452624E+01 -6.47019160E+00  7.88718277E+00
  22   22   22     Cl   17  --   2.28039373E+02  1.75285550E+01 -9.43497753E-01  7.87349643E+00
  23   23   23     Cl   17  --   2.24584198E+02  2.04142331E+01  4.55933725E+00  7.87138105E+00
  24   24   24     Cl   17  --   2.10262955E+02  1.84208423E+01 -1.41910399E-02  7.82487959E+00
  25   25   25     Cl   17  --   1.96397797E+02  1.82518175E+01 -1.62304894E+00  7.76941783E+00
  26   26   26     Cl   17  --   2.21858654E+02  1.76570855E+01 -8.60915406E+00  7.87851297E+00
  27   27   27     Cl   17  --   2.23159878E+02  1.74954752E+01 -8.42017185E+00  7.87640620E+00
  28   28   28     Cl   17  --   1.99496473E+02  1.77129497E+01 -5.16300011E-01  7.76334365E+00
  29   29   29     Cl   17  --   2.07680636E+02  1.73810495E+01  6.89808400E-01  7.79151530E+00
  30   30   30     Cl   17  --   2.07458730E+02  2.04819643E+01  3.69664866E-01  7.81749237E+00
  31   31   31     Cl   17  --   2.05618510E+02  1.75014372E+01  8.01092786E-01  7.84542841E+00
  32   32   32     Cl   17  --   1.95953563E+02  1.76146677E+01  7.31518583E+00  7.72914698E+00
  33   33   33     Cl   17  --   2.01373104E+02  1.74545985E+01 -2.36496370E+00  7.76700449E+00
  34   34   34     Cl   17  --   2.07529314E+02  1.75490897E+01 -1.42841935E+00  7.84292257E+00
  35   35   35     Cl   17  --   1.88773630E+02  1.78795726E+01 -2.47372126E+00  7.71031342E+00
  36   36   36     Cl   17  --   1.97456049E+02  1.91067463E+01  6.96717568E+00  7.72259974E+00
  37   37   37     Cl   17  --   1.97452444E+02  1.73490122E+01 -1.46834834E+00  7.73305790E+00
  38   38   38     Cl   17  --   1.61874663E+02  1.81655857E+01 -7.87092650E-01  7.64894674E+00
  39   39   39     Cl   17  --   2.04910412E+02  1.79075929E+01  6.59512618E+00  7.79570602E+00
  40   40   40     Cl   17  --   2.19415806E+02  1.76569685E+01 -1.58865429E-01  7.89489224E+00
  41   41   41     Cl   17  --   2.18303979E+02  1.79866459E+01 -2.03201041E+00  7.88621010E+00
  42   42   42     Cl   17  --   2.05180355E+02  2.07599551E+01  5.89677792E+00  7.80163125E+00
  43   43   43     Cu   29  --   1.00090323E+02  3.37238777E+01 -1.07664433E+01  1.04035518E+01
  44   44   44     Cu   29  --   9.95982010E+01  2.72546120E+01 -1.67777938E+00  1.03825950E+01
  45   45   45     Cu   29  --   1.06254568E+02  3.31491271E+01 -4.95239472E+00  1.03842128E+01
  46   46   46     Cu   29  --   1.07915516E+02  2.75356978E+01  7.64181542E+00  1.04109055E+01
  47   47   47     Ag   47  --   1.28113048E+02  5.00344194E+01  5.02981520E+00  1.84306467E+01
  48   48   48     Ag   47  --   1.29238174E+02  4.49235740E+01  9.14174882E-01  1.84159429E+01
------------------------------------------------------------------------------------------------
  Sum                            6.55690570E+03  7.94514161E+02 -1.02007292E-12  3.56000002E+02
```

critic2 took 10.1 s, reading the grids included, with 16 threads (AMD EPYC).

Then they were found with those settings in the hybrid HSE06.

```
       N       E                     dE             d eps       ncg     rms          rms(c)
DAV:   1    -0.188280450525E+03   -0.18828E+03   -0.41387E+00  1230   0.127E+01    0.408E+00
DAV:   2    -0.188326816843E+03   -0.46366E-01   -0.72177E-01  1200   0.442E+00    0.376E+00
DAV:   3    -0.188314090114E+03    0.12727E-01   -0.90213E-02  1440   0.178E+00    0.324E+00
DAV:   4    -0.188312924141E+03    0.11660E-02   -0.18747E-02  1200   0.559E-01    0.252E+00
DAV:   5    -0.188311270390E+03    0.16538E-02   -0.21142E-03   750   0.359E-01    0.188E+00
DAV:   6    -0.188310458921E+03    0.81147E-03   -0.10465E-03   600   0.179E-01    0.139E+00
DAV:   7    -0.188310115933E+03    0.34299E-03   -0.81577E-04   600   0.115E-01    0.104E+00
DAV:   8    -0.188309936786E+03    0.17915E-03   -0.44682E-04   600   0.989E-02    0.783E-01
DAV:   9    -0.188309842784E+03    0.94002E-04   -0.25462E-04   600   0.838E-02    0.584E-01
DAV:  10    -0.188309799603E+03    0.43181E-04   -0.21498E-04   600   0.591E-02    0.439E-01
DAV:  11    -0.188309777076E+03    0.22528E-04   -0.11320E-04   600   0.598E-02    0.327E-01
DAV:  12    -0.188309768113E+03    0.89626E-05   -0.94182E-05   600   0.369E-02    0.244E-01
DAV:  13    -0.188309763510E+03    0.46036E-05   -0.48744E-05   600   0.365E-02    0.182E-01
DAV:  14    -0.188309761883E+03    0.16271E-05   -0.37421E-05   600   0.243E-02
   1 F= -.18830976E+03 E0= -.18830976E+03  d E =-.167197E-20
```

```
* Integrated atomic properties
# Integrable properties 1 to 4
# Id   cp   ncp   Name  Z   mult     Volume            Pop             Lap          electrons
  1    1    1      Li   3   --   2.64388009E+01  2.09080107E+00 -5.75048942E-01  2.09119159E+00
  2    2    2      Li   3   --   2.65509509E+01  2.08930614E+00  1.28209254E+00  2.08915317E+00
  3    3    3      Li   3   --   2.68729909E+01  2.08886171E+00  1.42523710E-01  2.08896585E+00
  4    4    4      Li   3   --   2.67165097E+01  2.08917759E+00 -1.85840541E+00  2.08894966E+00
  5    5    5      Li   3   --   2.64297044E+01  2.09033630E+00 -2.41004027E-02  2.09023044E+00
  6    6    6      Na   11  --   5.99402417E+01  1.01356461E+01  7.63294040E-01  6.13240345E+00
  7    7    7      Na   11  --   5.97778902E+01  1.02544363E+01  2.49957863E+00  6.13169927E+00
  8    8    8      Na   11  --   5.93015051E+01  1.00386767E+01  7.24136876E-02  6.13401252E+00
  9    9    9      Na   11  --   5.97243941E+01  1.01103173E+01 -1.93985402E+00  6.13287957E+00
  10   10   10     Na   11  --   5.94475825E+01  1.00456059E+01  1.77153892E+00  6.13298414E+00
  11   11   11     Na   11  --   5.97448205E+01  1.00383485E+01 -1.48843967E-02  6.13236071E+00
  12   12   12     Na   11  --   6.11890872E+01  1.00419658E+01  1.78659686E+00  6.12849402E+00
  13   13   13     Na   11  --   5.97689019E+01  1.01576518E+01  1.89395893E+00  6.13163349E+00
  14   14   14     Na   11  --   5.93867460E+01  1.00219006E+01  7.92706681E-01  6.13274062E+00
  15   15   15     Na   11  --   5.90525181E+01  1.05553605E+01  1.57328024E+00  6.13412338E+00
  16   16   16     Na   11  --   5.94685054E+01  1.00384809E+01 -1.22932180E+00  6.13261527E+00
  17   17   17     Na   11  --   5.91064141E+01  1.02440443E+01  5.40231783E-01  6.13294090E+00
  18   18   18     Na   11  --   6.07925461E+01  1.00268267E+01  1.89200711E-01  6.12960164E+00
  19   19   19     Cl   17  --   2.21598225E+02  1.74718903E+01 -6.00976390E-02  7.86093420E+00
  20   20   20     Cl   17  --   2.19002506E+02  1.75035090E+01  6.90366228E-01  7.87320860E+00
  21   21   21     Cl   17  --   2.17927939E+02  1.85409834E+01 -6.36344037E+00  7.88252306E+00
  22   22   22     Cl   17  --   2.28142615E+02  1.75245805E+01 -1.07518959E+00  7.87045510E+00
  23   23   23     Cl   17  --   2.24347920E+02  2.04112565E+01  4.75608402E+00  7.86862535E+00
  24   24   24     Cl   17  --   2.10096857E+02  1.84178034E+01 -5.17794054E-01  7.82230487E+00
  25   25   25     Cl   17  --   1.96318535E+02  1.82487572E+01 -1.70047515E+00  7.76681585E+00
  26   26   26     Cl   17  --   2.21537662E+02  1.76534977E+01 -8.44672218E+00  7.87488285E+00
  27   27   27     Cl   17  --   2.22923681E+02  1.74923345E+01 -8.24387182E+00  7.87396598E+00
  28   28   28     Cl   17  --   1.99628283E+02  1.77073607E+01 -7.05035043E-01  7.75827235E+00
  29   29   29     Cl   17  --   2.07986873E+02  1.73784924E+01  1.40028623E+00  7.78964772E+00
  30   30   30     Cl   17  --   2.07269684E+02  2.04783619E+01  9.16971522E-01  7.81461527E+00
  31   31   31     Cl   17  --   2.05371947E+02  1.74980247E+01  6.12385222E-01  7.84140922E+00
  32   32   32     Cl   17  --   1.96096953E+02  1.76092430E+01  7.44837749E+00  7.72392654E+00
  33   33   33     Cl   17  --   2.01437515E+02  1.74492180E+01 -2.49550838E+00  7.76170049E+00
  34   34   34     Cl   17  --   2.07265560E+02  1.75459404E+01 -1.52504811E+00  7.83906286E+00
  35   35   35     Cl   17  --   1.89372965E+02  1.78745467E+01 -2.23210049E+00  7.70561186E+00
  36   36   36     Cl   17  --   1.97770193E+02  1.90980446E+01  8.02309905E+00  7.71393891E+00
  37   37   37     Cl   17  --   1.97935101E+02  1.73442531E+01 -1.41366588E+00  7.72827875E+00
  38   38   38     Cl   17  --   1.62323984E+02  1.81548509E+01 -1.39568925E+00  7.63853044E+00
  39   39   39     Cl   17  --   2.04917660E+02  1.79022746E+01  6.54797193E+00  7.78973495E+00
  40   40   40     Cl   17  --   2.19002213E+02  1.76528518E+01  6.22075106E-03  7.88978764E+00
  41   41   41     Cl   17  --   2.17930674E+02  1.79827851E+01 -2.26713493E+00  7.88152254E+00
  42   42   42     Cl   17  --   2.05183051E+02  2.07538035E+01  4.65884994E+00  7.79479379E+00
  43   43   43     Cu   29  --   9.90646718E+01  3.37352580E+01 -1.00171061E+01  1.04148202E+01
  44   44   44     Cu   29  --   9.87325601E+01  2.72723245E+01 -1.23100334E+00  1.04000866E+01
  45   45   45     Cu   29  --   1.05074133E+02  3.31629158E+01 -4.87040126E+00  1.03980146E+01
  46   46   46     Cu   29  --   1.06594314E+02  2.75437762E+01  5.59966593E+00  1.04189416E+01
  47   47   47     Ag   47  --   1.27602123E+02  5.00283243E+01  5.31741567E+00  1.84252585E+01
  48   48   48     Ag   47  --   1.28739192E+02  4.49188033E+01  9.16787893E-01  1.84113519E+01
------------------------------------------------------------------------------------------------
  Sum                            6.55690570E+03  7.94513811E+02 -6.61870558E-12  3.56000002E+02
```

The error bar is the root of the sum of the squares of the two changes in each element's mean. It covers the settings and the choice between these two functionals, and not the choice of how to divide space.

| Element | First run (e) | Lighter settings (e) | HSE06 (e) | ± |
| --- | --- | --- | --- | --- |
| Na | +0.870 | +0.871 | +0.868 | 0.003 |
| Li | +0.917 | +0.916 | +0.910 | 0.006 |
| Cu | +0.606 | +0.605 | +0.592 | 0.013 |
| Ag | +0.576 | +0.577 | +0.582 | 0.005 |
| Cl | -0.811 | -0.811 | -0.807 | 0.004 |

Hirshfeld's rule divides space otherwise. It shares the density at each point among the atoms in proportion to their free, neutral densities, and usually gives smaller charges. Here it was applied to the smooth valence density of the first run.

```
* Integrated atomic properties
# Integrable properties 1 to 4
# Id   cp   ncp   Name  Z   mult     Volume            Pop             Lap          electrons
  1    1    1      Li   3   --   9.58217501E+01  2.89745873E+00  1.90354543E+00  2.88018771E+00
  2    2    2      Li   3   --   9.60105302E+01  2.90757833E+00  1.96267202E+00  2.89217002E+00
  3    3    3      Li   3   --   9.90570473E+01  2.88556943E+00  1.84964628E+00  2.87108249E+00
  4    4    4      Li   3   --   9.74266879E+01  2.89170797E+00  1.88286268E+00  2.87666375E+00
  5    5    5      Li   3   --   9.70809385E+01  2.89115164E+00  1.88297507E+00  2.87453948E+00
  6    6    6      Na   11  --   1.31349473E+02  1.08341069E+01  1.40354421E+00  6.82045034E+00
  7    7    7      Na   11  --   1.31198464E+02  1.07913742E+01  1.43817261E+00  6.82674357E+00
  8    8    8      Na   11  --   1.25965024E+02  1.07804928E+01  1.37293308E+00  6.81735651E+00
  9    9    9      Na   11  --   1.30410174E+02  1.08658314E+01  1.39745918E+00  6.82031057E+00
  10   10   10     Na   11  --   1.27369720E+02  1.09511316E+01  1.38976677E+00  6.81827247E+00
  11   11   11     Na   11  --   1.32541629E+02  1.08157046E+01  1.40938110E+00  6.82072636E+00
  12   12   12     Na   11  --   1.33266938E+02  1.08102184E+01  1.52387503E+00  6.83194966E+00
  13   13   13     Na   11  --   1.27304808E+02  1.07868552E+01  1.41718347E+00  6.81986719E+00
  14   14   14     Na   11  --   1.31418930E+02  1.09825848E+01  1.43558372E+00  6.82687209E+00
  15   15   15     Na   11  --   1.26716766E+02  1.08483903E+01  1.38598814E+00  6.82041518E+00
  16   16   16     Na   11  --   1.27361174E+02  1.08200405E+01  1.38605533E+00  6.82084536E+00
  17   17   17     Na   11  --   1.28755806E+02  1.09070591E+01  1.38995564E+00  6.81987002E+00
  18   18   18     Na   11  --   1.33270777E+02  1.07927010E+01  1.43223307E+00  6.81785168E+00
  19   19   19     Cl   17  --   1.56027337E+02  1.72379452E+01 -1.26641580E+00  7.22668034E+00
  20   20   20     Cl   17  --   1.51848473E+02  1.71401516E+01 -1.40951976E+00  7.18851671E+00
  21   21   21     Cl   17  --   1.50514590E+02  1.69696627E+01 -1.47865562E+00  7.17599393E+00
  22   22   22     Cl   17  --   1.59225313E+02  1.81808289E+01 -1.29669813E+00  7.22246902E+00
  23   23   23     Cl   17  --   1.54624326E+02  1.72658006E+01 -1.36438335E+00  7.19882568E+00
  24   24   24     Cl   17  --   1.48976218E+02  1.70059382E+01 -1.29033197E+00  7.18260613E+00
  25   25   25     Cl   17  --   1.43279586E+02  1.70415707E+01 -1.11658660E+00  7.17507772E+00
  26   26   26     Cl   17  --   1.52648211E+02  1.69885239E+01 -1.42459774E+00  7.18612314E+00
  27   27   27     Cl   17  --   1.54086419E+02  1.70674956E+01 -1.40437139E+00  7.19631830E+00
  28   28   28     Cl   17  --   1.44591901E+02  1.69960960E+01 -1.07565877E+00  7.14984706E+00
  29   29   29     Cl   17  --   1.49906155E+02  1.71484308E+01 -1.19838109E+00  7.18667782E+00
  30   30   30     Cl   17  --   1.47708914E+02  1.79736855E+01 -1.21629918E+00  7.18574395E+00
  31   31   31     Cl   17  --   1.46430273E+02  1.73667283E+01 -1.35740582E+00  7.17952143E+00
  32   32   32     Cl   17  --   1.44729854E+02  1.70669853E+01 -9.46103926E-01  7.14711901E+00
  33   33   33     Cl   17  --   1.46136423E+02  1.69635742E+01 -1.06417387E+00  7.13960198E+00
  34   34   34     Cl   17  --   1.46885033E+02  1.69832850E+01 -1.40921862E+00  7.16957503E+00
  35   35   35     Cl   17  --   1.43273402E+02  1.74360041E+01 -8.38907198E-01  7.16675921E+00
  36   36   36     Cl   17  --   1.44757783E+02  1.76851660E+01 -8.76110199E-01  7.12978381E+00
  37   37   37     Cl   17  --   1.45975310E+02  1.69860477E+01 -9.29516320E-01  7.14720062E+00
  38   38   38     Cl   17  --   1.27209247E+02  1.69128122E+01 -6.49575889E-01  7.10367921E+00
  39   39   39     Cl   17  --   1.48193930E+02  1.69582764E+01 -1.13987813E+00  7.16015302E+00
  40   40   40     Cl   17  --   1.50717737E+02  1.76668760E+01 -1.53733217E+00  7.17059345E+00
  41   41   41     Cl   17  --   1.50942405E+02  1.71796191E+01 -1.47346993E+00  7.17946541E+00
  42   42   42     Cl   17  --   1.47997190E+02  1.70817639E+01 -1.15514485E+00  7.15837169E+00
  43   43   43     Cu   29  --   1.26490621E+02  2.79858728E+01  1.61842139E-01  1.08304927E+01
  44   44   44     Cu   29  --   1.27124389E+02  2.79354288E+01  1.56828310E-01  1.08267054E+01
  45   45   45     Cu   29  --   1.35002486E+02  2.81803531E+01  1.68249333E-01  1.08296480E+01
  46   46   46     Cu   29  --   1.33261277E+02  2.81251069E+01  8.56247969E-02  1.08173473E+01
  47   47   47     Ag   47  --   1.51906702E+02  4.55669733E+01  2.20700730E-01  1.87477014E+01
  48   48   48     Ag   47  --   1.54107555E+02  4.74628565E+01  2.61658177E-01  1.87452288E+01
------------------------------------------------------------------------------------------------
  Sum                            6.55690570E+03  7.74019816E+02 -7.14628134E-10  3.56000002E+02
```

critic2 took 33.8 s, reading the grids included, with 16 threads (AMD EPYC).

| Element | Valence | Mean N | Hirshfeld charge (e) | Bader charge (e) |
| --- | --- | --- | --- | --- |
| Na | 7 | 6.822 | +0.178 | +0.870 |
| Li | 3 | 2.879 | +0.121 | +0.917 |
| Cu | 11 | 10.826 | +0.174 | +0.606 |
| Ag | 19 | 18.746 | +0.254 | +0.576 |
| Cl | 7 | 7.172 | -0.172 | -0.811 |

The nominal charges are oxidation states that were assumed with the composition, and not calculated, so they need not be this structure's. Against them the mean Bader charges are Na +0.87 for +1 (87%), Li +0.92 for +1 (92%), Cu +0.61 for +1 (61%), Ag +0.58 for +1 (58%) and Cl -0.81 for -1 (81%).

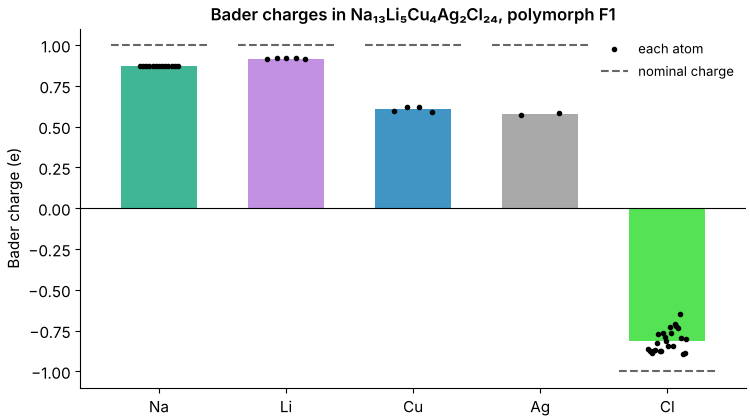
Ordering F1-1 (P1). The Bader charge of each atom (dots) and each element's mean (bars), with the assumed nominal charges (dashed).

Neighbours are pairs with no third atom in the sphere that they span, and within 1.2 times either atom's nearest distance, with each distance scaled by the two covalent radii. A contact with under a fifth of the density of the densest one between the same elements is left out, as is one whose line dips twice. Along each pair's straight line the density of all electrons was interpolated, and its least value found. That lies close to the bond critical point of an unbent bond. It is low where closed shells touch, and higher where electrons are shared. Its place divides the distance into two radii.

| Pair | Distance (Å) | In the cell | Least density (e/Å³) | First radius (Å) | Second radius (Å) |
| --- | --- | --- | --- | --- | --- |
| Cu4–Cl19 | 2.165 | 1 | 0.604 | 1.00 | 1.17 |
| Cu4–Cl15 | 2.177 | 1 | 0.586 | 1.00 | 1.18 |
| Cu3–Cl17 | 2.205 | 1 | 0.550 | 1.01 | 1.19 |
| Cu1–Cl14 | 2.219 | 1 | 0.536 | 1.02 | 1.20 |
| Cu2–Cl20 | 2.223 | 1 | 0.530 | 1.02 | 1.20 |
| Cu1–Cl18 | 2.231 | 1 | 0.521 | 1.03 | 1.20 |
| Cu2–Cl21 | 2.260 | 1 | 0.487 | 1.04 | 1.22 |
| Cu3–Cl24 | 2.261 | 1 | 0.487 | 1.04 | 1.22 |
| Cu2–Cl10 | 2.295 | 1 | 0.455 | 1.06 | 1.24 |
| Cu1–Cl20 | 2.304 | 1 | 0.448 | 1.06 | 1.24 |
| Cu3–Cl18 | 2.363 | 1 | 0.392 | 1.09 | 1.28 |
| Cu4–Cl20 | 2.545 | 1 | 0.274 | 1.17 | 1.37 |
| Cu2–Cl11 | 2.817 | 1 | 0.165 | 1.30 | 1.52 |
| Ag2–Cl17 | 2.676 | 1 | 0.274 | 1.31 | 1.36 |
| Ag1–Cl11 | 2.683 | 1 | 0.269 | 1.31 | 1.37 |
| Ag1–Cl12 | 2.697 | 1 | 0.259 | 1.32 | 1.38 |
| Ag1–Cl7 | 2.703 | 1 | 0.256 | 1.32 | 1.38 |
| Ag2–Cl7 | 2.704 | 1 | 0.256 | 1.32 | 1.38 |
| Ag1–Cl6 | 2.706 | 1 | 0.255 | 1.33 | 1.38 |
| Ag2–Cl16 | 2.756 | 1 | 0.232 | 1.35 | 1.41 |
| Ag2–Cl14 | 2.761 | 1 | 0.231 | 1.35 | 1.41 |
| Ag2–Cl13 | 2.814 | 1 | 0.205 | 1.38 | 1.44 |
| Ag1–Cl10 | 2.861 | 1 | 0.193 | 1.40 | 1.46 |
| Ag2–Cl20 | 2.937 | 1 | 0.164 | 1.44 | 1.50 |
| Cu2–Ag1 | 2.733 | 1 | 0.206 | 1.31 | 1.42 |
| Cu1–Ag2 | 2.893 | 1 | 0.152 | 1.39 | 1.50 |
| Cu1–Cu4 | 2.864 | 1 | 0.139 | 1.43 | 1.43 |
| Na12–Cl13 | 2.690 | 1 | 0.105 | 1.10 | 1.59 |
| Na1–Cl4 | 2.692 | 1 | 0.105 | 1.10 | 1.59 |
| Na9–Cl4 | 2.693 | 1 | 0.105 | 1.10 | 1.59 |
| Na2–Cl1 | 2.694 | 1 | 0.105 | 1.10 | 1.59 |
| Na2–Cl4 | 2.698 | 1 | 0.104 | 1.11 | 1.59 |
| Na6–Cl4 | 2.700 | 1 | 0.103 | 1.11 | 1.59 |
| Na1–Cl1 | 2.702 | 1 | 0.103 | 1.11 | 1.59 |
| Na6–Cl1 | 2.702 | 1 | 0.103 | 1.11 | 1.59 |
| Na11–Cl2 | 2.703 | 1 | 0.103 | 1.11 | 1.59 |
| Na3–Cl3 | 2.705 | 1 | 0.102 | 1.11 | 1.60 |
| Na13–Cl19 | 2.705 | 1 | 0.101 | 1.11 | 1.60 |
| Na9–Cl1 | 2.708 | 1 | 0.102 | 1.11 | 1.60 |
| Na12–Cl12 | 2.711 | 1 | 0.100 | 1.11 | 1.60 |
| Na12–Cl15 | 2.712 | 1 | 0.098 | 1.11 | 1.60 |
| Na4–Cl3 | 2.714 | 1 | 0.099 | 1.11 | 1.60 |
| Na7–Cl17 | 2.714 | 1 | 0.101 | 1.11 | 1.60 |
| Na9–Cl14 | 2.714 | 1 | 0.097 | 1.11 | 1.60 |
| Na4–Cl10 | 2.717 | 1 | 0.097 | 1.11 | 1.60 |
| Na11–Cl21 | 2.720 | 1 | 0.099 | 1.12 | 1.60 |
| Na11–Cl23 | 2.720 | 1 | 0.098 | 1.12 | 1.60 |
| Na3–Cl2 | 2.724 | 1 | 0.098 | 1.12 | 1.61 |
| Na10–Cl9 | 2.724 | 1 | 0.098 | 1.12 | 1.61 |
| Na5–Cl12 | 2.725 | 1 | 0.097 | 1.12 | 1.61 |
| Na10–Cl8 | 2.725 | 1 | 0.098 | 1.12 | 1.61 |
| Na12–Cl14 | 2.728 | 1 | 0.094 | 1.12 | 1.61 |
| Na5–Cl9 | 2.729 | 1 | 0.097 | 1.12 | 1.61 |
| Na13–Cl21 | 2.729 | 1 | 0.096 | 1.12 | 1.61 |
| Na3–Cl7 | 2.730 | 1 | 0.095 | 1.12 | 1.61 |
| Na5–Cl8 | 2.733 | 1 | 0.096 | 1.12 | 1.61 |
| Na10–Cl12 | 2.738 | 1 | 0.095 | 1.12 | 1.62 |
| Na10–Cl5 | 2.739 | 1 | 0.095 | 1.12 | 1.62 |
| Na3–Cl13 | 2.740 | 1 | 0.093 | 1.12 | 1.62 |
| Na13–Cl18 | 2.740 | 1 | 0.093 | 1.12 | 1.62 |
| Na8–Cl3 | 2.742 | 1 | 0.093 | 1.12 | 1.62 |
| Na6–Cl18 | 2.748 | 1 | 0.090 | 1.13 | 1.62 |
| Na11–Cl24 | 2.748 | 1 | 0.091 | 1.13 | 1.62 |
| Na8–Cl7 | 2.749 | 1 | 0.091 | 1.13 | 1.62 |
| Na1–Cl19 | 2.752 | 1 | 0.092 | 1.13 | 1.62 |
| Na5–Cl5 | 2.753 | 1 | 0.092 | 1.13 | 1.62 |
| Na5–Cl23 | 2.753 | 1 | 0.090 | 1.13 | 1.62 |
| Na4–Cl11 | 2.755 | 1 | 0.090 | 1.13 | 1.63 |
| Na8–Cl2 | 2.759 | 1 | 0.090 | 1.13 | 1.63 |
| Na10–Cl22 | 2.761 | 1 | 0.089 | 1.13 | 1.63 |
| Na8–Cl16 | 2.762 | 1 | 0.089 | 1.13 | 1.63 |
| Na2–Cl12 | 2.763 | 1 | 0.088 | 1.13 | 1.63 |
| Na8–Cl5 | 2.764 | 1 | 0.089 | 1.13 | 1.63 |
| Na2–Cl9 | 2.765 | 1 | 0.088 | 1.13 | 1.63 |
| Na3–Cl6 | 2.766 | 1 | 0.088 | 1.13 | 1.63 |
| Na4–Cl1 | 2.766 | 1 | 0.092 | 1.13 | 1.63 |
| Na7–Cl10 | 2.766 | 1 | 0.088 | 1.13 | 1.63 |
| Na12–Cl23 | 2.766 | 1 | 0.088 | 1.13 | 1.63 |
| Na8–Cl6 | 2.767 | 1 | 0.088 | 1.13 | 1.63 |
| Na4–Cl24 | 2.769 | 1 | 0.086 | 1.14 | 1.63 |
| Na1–Cl8 | 2.771 | 1 | 0.087 | 1.14 | 1.63 |
| Na1–Cl5 | 2.771 | 1 | 0.087 | 1.14 | 1.63 |
| Na6–Cl8 | 2.772 | 1 | 0.087 | 1.14 | 1.64 |
| Na10–Cl7 | 2.772 | 1 | 0.086 | 1.14 | 1.64 |
| Na6–Cl2 | 2.774 | 1 | 0.086 | 1.14 | 1.64 |
| Na4–Cl2 | 2.775 | 1 | 0.086 | 1.14 | 1.64 |
| Na7–Cl11 | 2.775 | 1 | 0.087 | 1.14 | 1.64 |
| Na7–Cl7 | 2.777 | 1 | 0.085 | 1.14 | 1.64 |
| Na9–Cl10 | 2.778 | 1 | 0.085 | 1.14 | 1.64 |
| Na9–Cl9 | 2.779 | 1 | 0.086 | 1.14 | 1.64 |
| Na9–Cl12 | 2.779 | 1 | 0.085 | 1.14 | 1.64 |
| Na11–Cl16 | 2.787 | 1 | 0.084 | 1.14 | 1.64 |
| Na13–Cl5 | 2.788 | 1 | 0.085 | 1.14 | 1.64 |
| Na6–Cl5 | 2.793 | 1 | 0.083 | 1.15 | 1.65 |
| Na13–Cl22 | 2.796 | 1 | 0.083 | 1.15 | 1.65 |
| Na3–Cl8 | 2.797 | 1 | 0.083 | 1.15 | 1.65 |
| Na12–Cl22 | 2.803 | 1 | 0.081 | 1.15 | 1.65 |
| Na2–Cl15 | 2.806 | 1 | 0.079 | 1.15 | 1.66 |
| Na5–Cl6 | 2.806 | 1 | 0.081 | 1.15 | 1.66 |
| Na11–Cl13 | 2.807 | 1 | 0.080 | 1.15 | 1.66 |
| Na2–Cl11 | 2.808 | 1 | 0.082 | 1.15 | 1.66 |
| Na7–Cl6 | 2.816 | 1 | 0.078 | 1.15 | 1.66 |
| Na7–Cl9 | 2.821 | 1 | 0.079 | 1.16 | 1.66 |
| Na13–Cl23 | 2.845 | 1 | 0.074 | 1.17 | 1.68 |
| Na1–Cl3 | 2.860 | 1 | 0.071 | 1.17 | 1.69 |
| Li1–Cl4 | 2.434 | 1 | 0.109 | 0.80 | 1.63 |
| Li5–Cl23 | 2.486 | 1 | 0.092 | 0.82 | 1.67 |
| Li5–Cl22 | 2.512 | 1 | 0.087 | 0.83 | 1.68 |
| Li2–Cl13 | 2.517 | 1 | 0.086 | 0.83 | 1.69 |
| Li1–Cl3 | 2.523 | 1 | 0.084 | 0.83 | 1.69 |
| Li4–Cl14 | 2.528 | 1 | 0.084 | 0.83 | 1.69 |
| Li4–Cl15 | 2.535 | 1 | 0.080 | 0.84 | 1.70 |
| Li3–Cl24 | 2.536 | 1 | 0.082 | 0.84 | 1.70 |
| Li3–Cl21 | 2.554 | 1 | 0.076 | 0.84 | 1.71 |
| Li2–Cl16 | 2.563 | 1 | 0.077 | 0.85 | 1.72 |
| Li5–Cl24 | 2.582 | 1 | 0.074 | 0.85 | 1.73 |
| Li2–Cl6 | 2.588 | 1 | 0.072 | 0.85 | 1.73 |
| Li5–Cl8 | 2.590 | 1 | 0.072 | 0.85 | 1.74 |
| Li1–Cl2 | 2.616 | 1 | 0.067 | 0.86 | 1.75 |
| Li3–Cl22 | 2.618 | 1 | 0.067 | 0.86 | 1.75 |
| Li3–Cl3 | 2.622 | 1 | 0.067 | 0.87 | 1.76 |
| Li4–Cl16 | 2.627 | 1 | 0.065 | 0.87 | 1.76 |
| Li4–Cl23 | 2.630 | 1 | 0.065 | 0.87 | 1.76 |
| Li2–Cl17 | 2.636 | 1 | 0.062 | 0.87 | 1.77 |
| Li2–Cl15 | 2.642 | 1 | 0.064 | 0.87 | 1.77 |
| Li3–Cl13 | 2.648 | 1 | 0.062 | 0.87 | 1.77 |
| Li4–Cl22 | 2.650 | 1 | 0.062 | 0.87 | 1.78 |
| Li1–Cl21 | 2.663 | 1 | 0.062 | 0.88 | 1.78 |
| Li5–Cl19 | 2.675 | 1 | 0.056 | 0.91 | 1.77 |
| Li1–Cl11 | 2.712 | 1 | 0.055 | 0.89 | 1.82 |
| Li2–Cl20 | 2.723 | 1 | 0.051 | 0.90 | 1.82 |
| Li4–Cl9 | 2.723 | 1 | 0.053 | 0.90 | 1.82 |
| Li3–Cl16 | 2.746 | 1 | 0.050 | 0.91 | 1.84 |
| Li1–Cl10 | 2.838 | 1 | 0.042 | 0.94 | 1.90 |
| Li5–Cl18 | 2.887 | 1 | 0.036 | 0.95 | 1.93 |
| Li1–Cu2 | 2.934 | 1 | 0.042 | 0.97 | 1.97 |
| Li5–Cu3 | 2.986 | 1 | 0.043 | 0.99 | 2.00 |
| Li2–Cu4 | 3.190 | 1 | 0.038 | 1.02 | 2.17 |
| Na12–Ag2 | 3.743 | 1 | 0.033 | 1.42 | 2.32 |
| Na5–Ag1 | 3.769 | 1 | 0.033 | 1.39 | 2.37 |
| Na11–Ag2 | 3.786 | 1 | 0.029 | 1.44 | 2.35 |
| Na10–Ag1 | 3.788 | 1 | 0.034 | 1.40 | 2.39 |
| Na8–Ag2 | 3.822 | 1 | 0.033 | 1.41 | 2.41 |
| Na4–Na7 | 3.765 | 1 | 0.029 | 2.26 | 1.51 |
| Na11–Na13 | 3.779 | 1 | 0.030 | 2.31 | 1.47 |
| Na11–Na4 | 3.781 | 1 | 0.030 | 2.31 | 1.47 |
| Na1–Na3 | 3.852 | 1 | 0.028 | 1.46 | 2.39 |

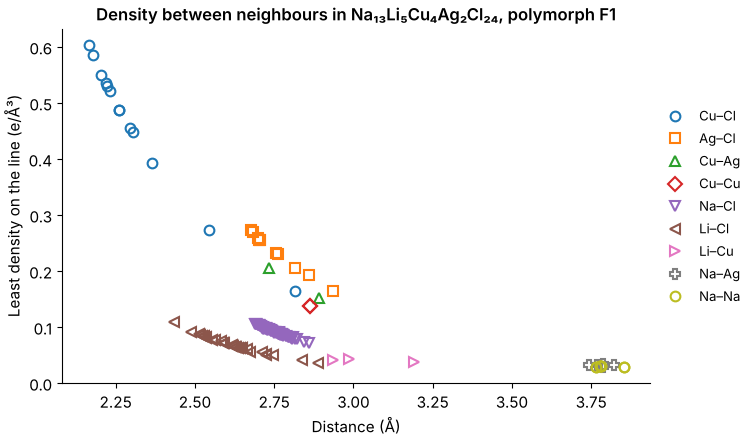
Ordering F1-1 (P1). The least electron density on the straight line between each pair of neighbours, against their distance.

This is the density in e/Å³ along the densest contact of each pair of elements, against the share of the way from the first atom to the second.

| Share | Cu–Cl, 2.16 Å | Ag–Cl, 2.68 Å | Cu–Ag, 2.73 Å | Cu–Cu, 2.86 Å | Na–Cl, 2.69 Å | Li–Cl, 2.43 Å | Li–Cu, 2.99 Å | Na–Ag, 3.79 Å | Na–Na, 3.78 Å |
| --- | --- | --- | --- | --- | --- | --- | --- | --- | --- |
| 0.15 | 32.4 | 16.9 | 16.9 | 14.5 | 7.47 | 1.98 | 0.901 | 2.05 | 2.07 |
| 0.20 | 14.1 | 9.41 | 5.46 | 4.45 | 2.6 | 0.635 | 0.234 | 0.474 | 0.479 |
| 0.25 | 5.55 | 4.2 | 1.92 | 1.53 | 0.911 | 0.233 | 0.0772 | 0.125 | 0.126 |
| 0.30 | 2.31 | 1.82 | 0.816 | 0.647 | 0.341 | 0.122 | 0.0455 | 0.0483 | 0.047 |
| 0.35 | 1.12 | 0.837 | 0.424 | 0.331 | 0.154 | 0.111 | 0.0435 | 0.0344 | 0.0318 |
| 0.40 | 0.711 | 0.441 | 0.268 | 0.205 | 0.106 | 0.14 | 0.0505 | 0.0346 | 0.0302 |
| 0.45 | 0.605 | 0.298 | 0.213 | 0.154 | 0.12 | 0.198 | 0.0621 | 0.0388 | 0.0312 |
| 0.50 | 0.648 | 0.277 | 0.211 | 0.139 | 0.175 | 0.292 | 0.0797 | 0.0456 | 0.0321 |
| 0.55 | 0.797 | 0.337 | 0.263 | 0.154 | 0.274 | 0.437 | 0.109 | 0.0573 | 0.0319 |
| 0.60 | 1.03 | 0.482 | 0.41 | 0.204 | 0.44 | 0.658 | 0.159 | 0.0814 | 0.0313 |
| 0.65 | 1.35 | 0.733 | 0.769 | 0.33 | 0.706 | 0.974 | 0.259 | 0.141 | 0.0332 |
| 0.70 | 1.72 | 1.11 | 1.64 | 0.649 | 1.1 | 1.39 | 0.509 | 0.296 | 0.0483 |
| 0.75 | 2.07 | 1.6 | 3.79 | 1.54 | 1.59 | 1.83 | 1.21 | 0.775 | 0.127 |
| 0.80 | 3.08 | 2.09 | 8.66 | 4.45 | 2.08 | 2.37 | 3.61 | 2.38 | 0.479 |
| 0.85 | 10.5 | 3.98 | 16.2 | 14.4 | 3.89 | 5.97 | 12.4 | 7.69 | 2.07 |

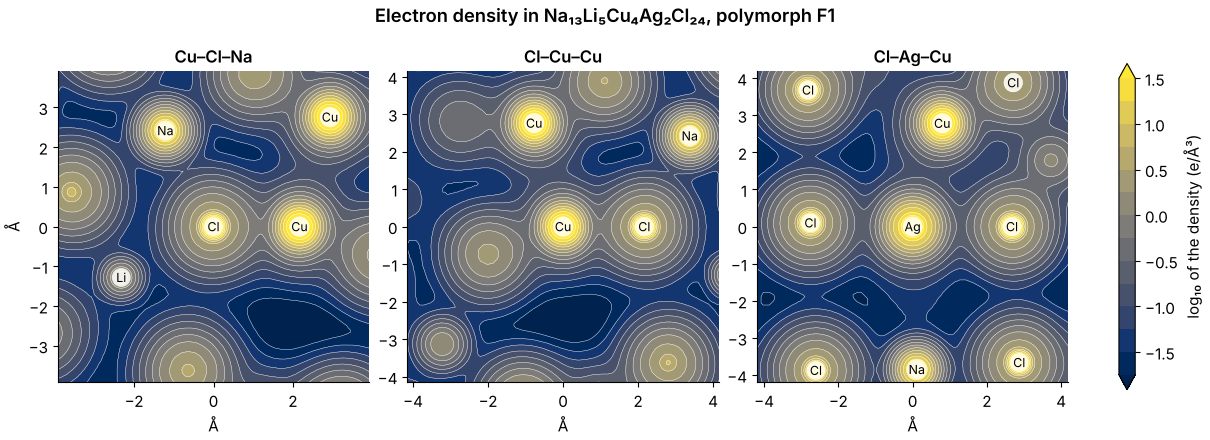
Ordering F1-1 (P1). The density of all electrons in planes through Cu–Cl–Na, Cl–Cu–Cu and Cl–Ag–Cu, with contours a quarter of a decade apart. Atoms within 0.35 Å of a plane are labelled.

The electron localisation function, ELF, is near 1 where electrons pair, 0.5 in a uniform gas, and near 0 between closed shells. It was found from the smooth valence orbitals on a grid of 48×80×80 points, so it is only qualitative near a nucleus, and means nothing inside the cores. These are its values along the same lines.

| Share | Cu–Cl | Ag–Cl | Cu–Ag | Cu–Cu | Na–Cl | Li–Cl | Li–Cu | Na–Ag | Na–Na |
| --- | --- | --- | --- | --- | --- | --- | --- | --- | --- |
| 0.25 | 0.07 | 0.58 | 0.21 | 0.22 | 0.34 | 0.15 | 0.01 | 0.06 | 0.07 |
| 0.30 | 0.13 | 0.46 | 0.23 | 0.21 | 0.17 | 0.01 | 0.01 | 0.01 | 0.01 |
| 0.35 | 0.14 | 0.29 | 0.19 | 0.17 | 0.04 | 0.04 | 0.02 | 0.01 | 0.01 |
| 0.40 | 0.14 | 0.16 | 0.17 | 0.15 | 0.02 | 0.25 | 0.06 | 0.02 | 0.02 |
| 0.45 | 0.23 | 0.10 | 0.14 | 0.13 | 0.12 | 0.64 | 0.09 | 0.03 | 0.02 |
| 0.50 | 0.46 | 0.15 | 0.12 | 0.12 | 0.46 | 0.80 | 0.11 | 0.04 | 0.02 |
| 0.55 | 0.72 | 0.38 | 0.15 | 0.13 | 0.74 | 0.85 | 0.13 | 0.05 | 0.02 |
| 0.60 | 0.83 | 0.69 | 0.20 | 0.15 | 0.83 | 0.87 | 0.15 | 0.06 | 0.02 |
| 0.65 | 0.85 | 0.83 | 0.30 | 0.18 | 0.87 | 0.88 | 0.15 | 0.10 | 0.01 |
| 0.70 | 0.84 | 0.87 | 0.44 | 0.21 | 0.88 | 0.88 | 0.18 | 0.18 | 0.01 |
| 0.75 | 0.79 | 0.87 | 0.56 | 0.22 | 0.87 | 0.85 | 0.20 | 0.33 | 0.07 |

| Pair | Mean ELF where the density is least |
| --- | --- |
| Cu–Cl | 0.21 |
| Ag–Cl | 0.11 |
| Cu–Ag | 0.11 |
| Cu–Cu | 0.12 |
| Na–Cl | 0.02 |
| Li–Cl | 0.01 |
| Li–Cu | 0.01 |
| Na–Ag | 0.01 |
| Na–Na | 0.02 |

Its maxima above 0.6 that lie over 0.45 Å from every nucleus mark bonding pairs, lone pairs, or the closed outer shell of an anion or a cation. One this close to a heavy atom can lie inside its core. In a void with almost no density the function is unreliable. Those over 0.5 Å beyond the nearest atom's covalent radius aren't listed. This is the highest beside each site.

| Nearest site | ELF | Fractional position | Distance (Å) | Next nearest | Its distance (Å) |
| --- | --- | --- | --- | --- | --- |
| Cl20 | 0.90 | 0.396 0.125 0.725 | 0.81 | Li2 | 1.92 |
| Cl18 | 0.90 | 0.417 0.350 0.075 | 0.80 | Na13 | 1.96 |
| Cl14 | 0.90 | 0.250 0.375 0.650 | 0.80 | Li4 | 1.75 |
| Cl19 | 0.90 | 0.792 0.350 0.088 | 0.79 | Na13 | 1.93 |
| Cl15 | 0.90 | 0.542 0.375 0.650 | 0.82 | Li4 | 1.75 |
| Cl17 | 0.90 | 0.750 0.062 0.750 | 0.75 | Na7 | 2.02 |
| Cl21 | 0.90 | 0.604 0.125 0.162 | 0.80 | Na11 | 1.96 |
| Cl24 | 0.90 | 0.125 0.125 0.162 | 0.79 | Li3 | 1.77 |
| Cl10 | 0.89 | 0.438 0.812 0.862 | 0.78 | Na9 | 2.06 |
| Cl16 | 0.89 | 0.229 0.200 0.475 | 0.79 | Li4 | 1.83 |
| Cl11 | 0.89 | 0.000 0.938 0.875 | 0.78 | Na7 | 2.41 |
| Cl7 | 0.89 | 0.771 0.862 0.575 | 0.81 | Na7 | 1.99 |
| Cl13 | 0.89 | 0.625 0.050 0.412 | 0.79 | Na3 | 2.00 |
| Cl6 | 0.89 | 0.438 0.875 0.575 | 0.78 | Na7 | 2.06 |
| Cl22 | 0.89 | 0.438 0.288 0.338 | 0.81 | Li3 | 1.81 |
| Cl4 | 0.89 | 0.229 0.712 0.988 | 0.80 | Li1 | 1.64 |
| Cl12 | 0.88 | 0.979 0.612 0.675 | 0.79 | Na2 | 2.02 |
| Cl23 | 0.88 | 0.021 0.438 0.388 | 0.79 | Na5 | 2.04 |
| Cl3 | 0.88 | 0.208 0.950 0.225 | 0.78 | Li3 | 1.85 |
| Cl2 | 0.88 | 0.646 0.800 0.175 | 0.80 | Na6 | 2.02 |
| Cl8 | 0.88 | 0.250 0.612 0.225 | 0.79 | Na1 | 2.01 |
| Cl1 | 0.88 | 0.708 0.600 0.900 | 0.80 | Na2 | 1.95 |
| Cl9 | 0.88 | 0.604 0.638 0.675 | 0.79 | Na2 | 2.01 |
| Cl5 | 0.88 | 0.854 0.600 0.225 | 0.78 | Na1 | 2.03 |
| Ag1 | 0.63 | 0.188 0.862 0.662 | 0.52 | Cl6 | 2.19 |
| Ag2 | 0.63 | 0.979 0.125 0.650 | 0.53 | Cl17 | 2.17 |

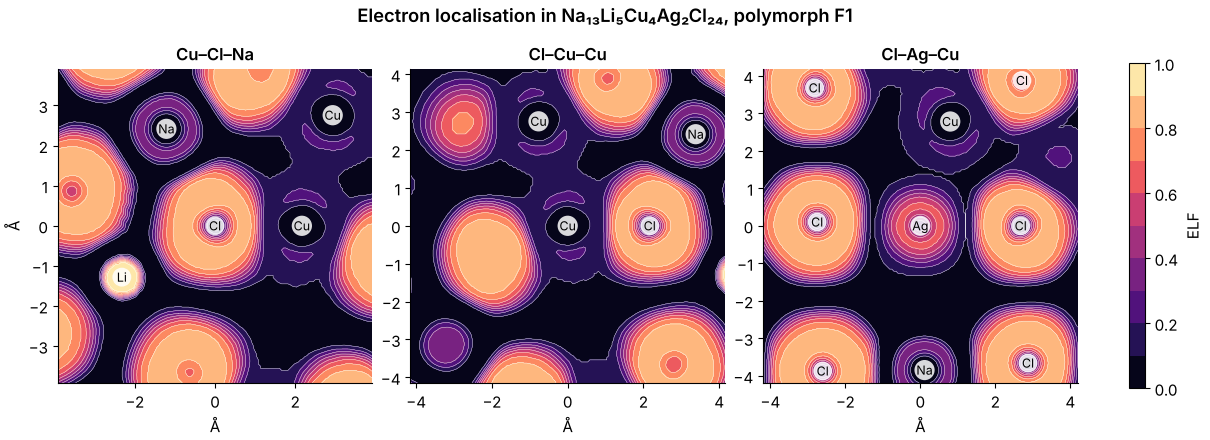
Ordering F1-1 (P1). The electron localisation function of the valence electrons in planes through Cu–Cl–Na, Cl–Cu–Cu and Cl–Ag–Cu. Atoms within 0.35 Å of a plane are labelled, and values inside their cores mean nothing. Any specks or ragged edges where the density is low are numerical noise.

VASP averages an electron's electrostatic energy in the smooth density over a small sphere round each nucleus. Between atoms of one element, a lower energy tends to bind the core electrons more tightly. It isn't a core level, which also feels exchange and correlation, and the true shape of the atom's own shells inside its sphere. So calculated core levels can split by more or less. These are VASP's values in eV, with the atoms in order of atomic number.

```
 average (electrostatic) potential at core
       1 -43.3959       2 -43.6394       3 -43.5520       4 -43.5591       5 -43.6259
       6 -50.9296       7 -50.9097       8 -51.1335       9 -50.9729      10 -51.1033
      11 -50.9144      12 -51.1325      13 -51.1548      14 -50.9255      15 -51.0897
      16 -51.0747      17 -51.1642      18 -51.1476      19-150.6050      20-150.9623
      21-151.0328      22-150.6364      23-150.9795      24-151.2364      25-151.3625
      26-151.0389      27-150.9276      28-151.3746      29-150.9803      30-151.1666
      31-151.1526      32-151.4587      33-151.4847      34-151.1783      35-151.3617
      36-151.5906      37-151.4024      38-152.1239      39-151.2116      40-151.1321
      41-151.1279      42-151.2296      43 -60.9641      44 -60.8303      45 -60.5036
      46 -60.9007      47 -95.8805      48 -95.8500
```

| Site | Energy at the core (eV) | Below the element's mean (eV) | Madelung potential of the Bader charges (V) | Of the nominal charges (V) |
| --- | --- | --- | --- | --- |
| Na1 | -50.930 | -0.12 | -7.74 | -9.10 |
| Na2 | -50.910 | -0.14 | -7.80 | -9.11 |
| Na3 | -51.133 | +0.08 | -7.53 | -9.03 |
| Na4 | -50.973 | -0.08 | -7.73 | -9.28 |
| Na5 | -51.103 | +0.05 | -7.64 | -9.10 |
| Na6 | -50.914 | -0.14 | -7.92 | -9.37 |
| Na7 | -51.133 | +0.08 | -7.59 | -8.71 |
| Na8 | -51.155 | +0.10 | -7.53 | -8.86 |
| Na9 | -50.925 | -0.12 | -7.93 | -9.37 |
| Na10 | -51.090 | +0.04 | -7.62 | -9.13 |
| Na11 | -51.075 | +0.02 | -7.69 | -9.31 |
| Na12 | -51.164 | +0.11 | -7.78 | -9.51 |
| Na13 | -51.148 | +0.10 | -7.73 | -9.34 |
| Li1 | -43.396 | -0.16 | -8.52 | -9.62 |
| Li2 | -43.639 | +0.08 | -8.66 | -9.84 |
| Li3 | -43.552 | 0.00 | -8.75 | -10.42 |
| Li4 | -43.559 | 0.00 | -8.75 | -10.32 |
| Li5 | -43.626 | +0.07 | -8.67 | -10.11 |
| Cu1 | -60.964 | +0.16 | -6.23 | -8.65 |
| Cu2 | -60.830 | +0.03 | -6.63 | -9.17 |
| Cu3 | -60.504 | -0.30 | -6.97 | -9.79 |
| Cu4 | -60.901 | +0.10 | -6.30 | -9.13 |
| Ag1 | -95.880 | +0.02 | -5.42 | -7.91 |
| Ag2 | -95.850 | -0.02 | -5.54 | -8.11 |
| Cl1 | -150.605 | -0.59 | +7.77 | +9.02 |
| Cl2 | -150.962 | -0.24 | +8.37 | +9.20 |
| Cl3 | -151.033 | -0.17 | +8.61 | +9.26 |
| Cl4 | -150.636 | -0.56 | +8.00 | +9.04 |
| Cl5 | -150.980 | -0.22 | +8.18 | +9.07 |
| Cl6 | -151.236 | +0.04 | +7.78 | +9.45 |
| Cl7 | -151.363 | +0.16 | +7.24 | +9.73 |
| Cl8 | -151.039 | -0.16 | +8.36 | +9.09 |
| Cl9 | -150.928 | -0.27 | +8.16 | +8.96 |
| Cl10 | -151.375 | +0.18 | +7.24 | +9.78 |
| Cl11 | -150.980 | -0.22 | +7.14 | +9.41 |
| Cl12 | -151.167 | -0.03 | +7.65 | +9.29 |
| Cl13 | -151.153 | -0.05 | +8.00 | +9.13 |
| Cl14 | -151.459 | +0.26 | +6.77 | +9.54 |
| Cl15 | -151.485 | +0.29 | +7.30 | +9.47 |
| Cl16 | -151.178 | -0.02 | +7.95 | +9.14 |
| Cl17 | -151.362 | +0.16 | +6.31 | +9.73 |
| Cl18 | -151.591 | +0.39 | +6.65 | +9.70 |
| Cl19 | -151.402 | +0.20 | +6.67 | +9.46 |
| Cl20 | -152.124 | +0.93 | +6.31 | +11.03 |
| Cl21 | -151.212 | +0.01 | +7.34 | +9.13 |
| Cl22 | -151.132 | -0.07 | +8.56 | +8.88 |
| Cl23 | -151.128 | -0.07 | +8.49 | +8.99 |
| Cl24 | -151.230 | +0.03 | +7.38 | +9.04 |

The Madelung potentials are Ewald sums over point charges at the other nuclei. A higher one binds electrons more tightly, but it leaves out the atom's own charge and the shapes of its neighbours, so it need not follow small shifts. Their energy, E = ½ Σ qV, is -3.10 eV per atom with the Bader charges and -4.65 with the nominal ones.

### Ordering F1-172 (P1)

The cell has 48 atoms, and these vectors in Å, which fix the axes x, y and z and all fractional coordinates: a₁ = (7.7540, -0.0036, -0.0105); a₂ = (-3.7755, 11.4993, 0.0374); a₃ = (-3.8808, -3.8584, 10.9193). The density is that of r²SCAN+rVV10 in VASP at 600 eV, on a 4×2×2 mesh of k-points, and is tabulated on a grid of 144×216×216 points.

```
       N       E                     dE             d eps       ncg     rms          rms(c)
DAV:   1    -0.363526455867E+03   -0.36353E+03   -0.10621E+01  7545   0.150E+01    0.643E+00
DAV:   2    -0.363375836249E+03    0.15062E+00   -0.32509E+00  8190   0.144E+01    0.413E+00
DAV:   3    -0.363327384302E+03    0.48452E-01   -0.63794E-01  8685   0.514E+00    0.230E+00
DAV:   4    -0.363322109297E+03    0.52750E-02   -0.15631E-01  8535   0.208E+00    0.109E+00
DAV:   5    -0.363317816416E+03    0.42929E-02   -0.63564E-02  8670   0.139E+00    0.377E-01
DAV:   6    -0.363315796458E+03    0.20200E-02   -0.10545E-02  9180   0.564E-01    0.253E-01
DAV:   7    -0.363314536189E+03    0.12603E-02   -0.25216E-03  7830   0.233E-01    0.150E-01
DAV:   8    -0.363313670826E+03    0.86536E-03   -0.91442E-04  7905   0.196E-01    0.632E-02
DAV:   9    -0.363313446355E+03    0.22447E-03   -0.40878E-04  8370   0.120E-01    0.524E-02
DAV:  10    -0.363313414725E+03    0.31629E-04   -0.21730E-04  8025   0.710E-02    0.274E-02
DAV:  11    -0.363313371108E+03    0.43617E-04   -0.17872E-04  7995   0.734E-02    0.224E-02
DAV:  12    -0.363313349449E+03    0.21659E-04   -0.27812E-05  4725   0.294E-02    0.145E-02
DAV:  13    -0.363313361270E+03   -0.11821E-04   -0.11495E-05  3870   0.254E-02
   1 F= -.36331336E+03 E0= -.36331336E+03  d E =-.626476E-24
```

This is critic2's table, with the atoms in order of atomic number. Volumes are in bohr³, each of 0.14818 Å³. The last column has the valence electrons in each basin, and the columns cp, ncp and mult, which label the sites, aren't used. Nor are Pop and Lap, the sums of the whole density and its Laplacian, which the cusps spoil.

```
* Integrated atomic properties
# Integrable properties 1 to 4
# Id   cp   ncp   Name  Z   mult     Volume            Pop             Lap          electrons
  1    1    1      Li   3   --   2.61883378E+01  2.08278733E+00  2.80803939E-01  2.08254972E+00
  2    2    2      Li   3   --   2.55123300E+01  2.08312632E+00  1.48995016E-01  2.08321320E+00
  3    3    3      Li   3   --   2.63451662E+01  2.08104342E+00  1.19919189E-01  2.08096964E+00
  4    4    4      Li   3   --   2.63002985E+01  2.08102994E+00 -4.65818847E-01  2.08122037E+00
  5    5    5      Li   3   --   2.67687445E+01  2.07870121E+00 -8.45662802E-02  2.07894665E+00
  6    6    6      Na   11  --   6.01637245E+01  1.02419164E+01  1.27211255E+00  6.12801903E+00
  7    7    7      Na   11  --   5.96961883E+01  1.01381480E+01  2.52867437E-01  6.13035422E+00
  8    8    8      Na   11  --   6.00868363E+01  1.01381383E+01  2.86738453E-01  6.12819797E+00
  9    9    9      Na   11  --   5.89444415E+01  1.00754083E+01  1.01777503E+00  6.13042523E+00
  10   10   10     Na   11  --   5.82152818E+01  1.01380264E+01  4.03296118E-01  6.13326107E+00
  11   11   11     Na   11  --   5.87038796E+01  1.00884369E+01  6.94923436E-01  6.13125098E+00
  12   12   12     Na   11  --   5.99154403E+01  1.01141210E+01  5.64146584E-01  6.12808976E+00
  13   13   13     Na   11  --   5.97118884E+01  1.01616531E+01 -4.37130151E-01  6.12855247E+00
  14   14   14     Na   11  --   5.99398278E+01  1.01844045E+01  9.49896613E-02  6.12819937E+00
  15   15   15     Na   11  --   5.90633832E+01  1.00936596E+01  4.27960500E-01  6.13102611E+00
  16   16   16     Na   11  --   5.73684435E+01  1.00847808E+01  2.33713721E-01  6.13530181E+00
  17   17   17     Na   11  --   5.92883170E+01  1.01177372E+01  3.35911112E-03  6.13116184E+00
  18   18   18     Na   11  --   5.85667596E+01  1.01191746E+01  1.70663242E-01  6.13095473E+00
  19   19   19     Cl   17  --   2.15291271E+02  1.76371668E+01 -1.42639185E+00  7.78533670E+00
  20   20   20     Cl   17  --   2.04745858E+02  1.76479632E+01  4.31075208E-01  7.84366323E+00
  21   21   21     Cl   17  --   2.08409086E+02  1.80874983E+01  9.33478475E-01  7.86059141E+00
  22   22   22     Cl   17  --   2.21464385E+02  1.76943648E+01  1.25470925E+00  7.87244342E+00
  23   23   23     Cl   17  --   2.22112547E+02  1.79156726E+01 -9.73454024E-01  7.87649538E+00
  24   24   24     Cl   17  --   2.08528063E+02  1.77360722E+01 -2.17073302E+00  7.82816218E+00
  25   25   25     Cl   17  --   2.22231811E+02  1.77661171E+01  1.90752439E+00  7.87758760E+00
  26   26   26     Cl   17  --   2.20744304E+02  1.77242613E+01  2.21375299E-01  7.87791353E+00
  27   27   27     Cl   17  --   2.24425257E+02  1.77077747E+01  7.25770366E-01  7.87017771E+00
  28   28   28     Cl   17  --   2.02785786E+02  1.77754660E+01 -2.12070194E+00  7.78616839E+00
  29   29   29     Cl   17  --   1.90753341E+02  1.86136122E+01 -1.07996975E+00  7.75796109E+00
  30   30   30     Cl   17  --   2.21580578E+02  1.77014005E+01 -9.85998448E-01  7.87621809E+00
  31   31   31     Cl   17  --   2.06240324E+02  1.79128185E+01 -9.01732962E-01  7.83635999E+00
  32   32   32     Cl   17  --   2.02787535E+02  1.77035221E+01  1.66286610E+00  7.74371017E+00
  33   33   33     Cl   17  --   2.01062607E+02  1.77004808E+01 -1.56444953E+00  7.73740163E+00
  34   34   34     Cl   17  --   2.06385892E+02  1.78477909E+01 -1.89131142E-01  7.83436692E+00
  35   35   35     Cl   17  --   1.76878517E+02  1.75945677E+01 -5.30249013E-01  7.69835074E+00
  36   36   36     Cl   17  --   2.01398922E+02  1.76226760E+01 -7.49964925E-01  7.72847817E+00
  37   37   37     Cl   17  --   2.16770508E+02  1.76623403E+01 -1.38681902E+00  7.77531175E+00
  38   38   38     Cl   17  --   1.83887493E+02  1.75618251E+01 -2.51934694E-01  7.68684516E+00
  39   39   39     Cl   17  --   1.97209758E+02  1.75988022E+01  1.78457095E+00  7.77891126E+00
  40   40   40     Cl   17  --   2.21378781E+02  1.77061473E+01  1.71160029E+00  7.89116975E+00
  41   41   41     Cl   17  --   2.22034453E+02  1.79569344E+01 -1.39567577E+00  7.88490328E+00
  42   42   42     Cl   17  --   1.89013180E+02  1.76313804E+01 -7.75933603E-01  7.72077970E+00
  43   43   43     Cu   29  --   1.18288438E+02  2.81297462E+01 -1.55614482E+00  1.04279169E+01
  44   44   44     Cu   29  --   1.05718071E+02  2.75046389E+01 -7.03770081E-01  1.03998638E+01
  45   45   45     Cu   29  --   9.90692270E+01  2.90271133E+01  1.01529516E+00  1.03935414E+01
  46   46   46     Cu   29  --   1.02607286E+02  2.79997236E+01  1.96954769E+00  1.03865821E+01
  47   47   47     Ag   47  --   1.27348336E+02  4.53248997E+01  2.24499937E-01  1.84285783E+01
  48   48   48     Ag   47  --   1.30788305E+02  4.50558344E+01 -6.40072206E-02  1.84325173E+01
------------------------------------------------------------------------------------------------
  Sum                            6.57271921E+03  7.71650905E+02 -1.31225447E-11  3.56000001E+02
```

critic2 took 15.4 s, reading the grids included, with 16 threads (Intel(R) Xeon(R) Processor).

The basins hold 356.000 of the cell's 356 valence electrons, and fill 973.98 of its 973.98 Å³. An atom's charge is the valence count that the calculation gives it, less the electrons N in its basin. Its radius is that of a sphere of the basin's volume.

| Site | Atoms | Fractional position | Valence | N | Charge (e) | Volume (Å³) | Radius (Å) |
| --- | --- | --- | --- | --- | --- | --- | --- |
| Na1 | 1 | 0.341 0.370 0.533 | 7 | 6.128 | +0.872 | 8.92 | 1.29 |
| Na2 | 1 | 0.166 0.374 0.202 | 7 | 6.130 | +0.870 | 8.85 | 1.28 |
| Na3 | 1 | 0.994 0.617 0.108 | 7 | 6.128 | +0.872 | 8.90 | 1.29 |
| Na4 | 1 | 0.839 0.623 0.789 | 7 | 6.130 | +0.870 | 8.73 | 1.28 |
| Na5 | 1 | 0.164 0.619 0.448 | 7 | 6.133 | +0.867 | 8.63 | 1.27 |
| Na6 | 1 | 0.496 0.618 0.112 | 7 | 6.131 | +0.869 | 8.70 | 1.28 |
| Na7 | 1 | 0.663 0.875 0.700 | 7 | 6.128 | +0.872 | 8.88 | 1.28 |
| Na8 | 1 | 0.994 0.867 0.357 | 7 | 6.129 | +0.871 | 8.85 | 1.28 |
| Na9 | 1 | 0.335 0.630 0.788 | 7 | 6.128 | +0.872 | 8.88 | 1.28 |
| Na10 | 1 | 0.663 0.618 0.446 | 7 | 6.131 | +0.869 | 8.75 | 1.28 |
| Na11 | 1 | 0.831 0.122 0.284 | 7 | 6.135 | +0.865 | 8.50 | 1.27 |
| Na12 | 1 | 0.161 0.873 0.686 | 7 | 6.131 | +0.869 | 8.79 | 1.28 |
| Na13 | 1 | 0.991 0.121 0.607 | 7 | 6.131 | +0.869 | 8.68 | 1.27 |
| Li1 | 1 | 0.338 0.871 0.050 | 3 | 2.083 | +0.917 | 3.88 | 0.97 |
| Li2 | 1 | 0.338 0.119 0.290 | 3 | 2.083 | +0.917 | 3.78 | 0.97 |
| Li3 | 1 | 0.492 0.869 0.361 | 3 | 2.081 | +0.919 | 3.90 | 0.98 |
| Li4 | 1 | 0.821 0.371 0.526 | 3 | 2.081 | +0.919 | 3.90 | 0.98 |
| Li5 | 1 | 0.669 0.365 0.192 | 3 | 2.079 | +0.921 | 3.97 | 0.98 |
| Cu1 | 1 | 0.225 0.352 0.863 | 11 | 10.428 | +0.572 | 17.53 | 1.61 |
| Cu2 | 1 | 0.445 0.085 0.938 | 11 | 10.400 | +0.600 | 15.67 | 1.55 |
| Cu3 | 1 | 0.007 0.056 0.953 | 11 | 10.393 | +0.607 | 14.68 | 1.52 |
| Cu4 | 1 | 0.783 0.294 0.842 | 11 | 10.387 | +0.613 | 15.20 | 1.54 |
| Ag1 | 1 | 0.504 0.121 0.616 | 19 | 18.429 | +0.571 | 18.87 | 1.65 |
| Ag2 | 1 | 0.824 0.875 0.038 | 19 | 18.433 | +0.567 | 19.38 | 1.67 |
| Cl1 | 1 | 0.672 0.635 0.952 | 7 | 7.785 | -0.785 | 31.90 | 1.97 |
| Cl2 | 1 | 0.650 0.873 0.205 | 7 | 7.844 | -0.844 | 30.34 | 1.93 |
| Cl3 | 1 | 0.189 0.881 0.204 | 7 | 7.861 | -0.861 | 30.88 | 1.95 |
| Cl4 | 1 | 0.184 0.646 0.958 | 7 | 7.872 | -0.872 | 32.82 | 1.99 |
| Cl5 | 1 | 0.828 0.613 0.278 | 7 | 7.877 | -0.877 | 32.91 | 1.99 |
| Cl6 | 1 | 0.338 0.871 0.524 | 7 | 7.828 | -0.828 | 30.90 | 1.95 |
| Cl7 | 1 | 0.818 0.872 0.524 | 7 | 7.878 | -0.878 | 32.93 | 1.99 |
| Cl8 | 1 | 0.337 0.629 0.285 | 7 | 7.878 | -0.878 | 32.71 | 1.98 |
| Cl9 | 1 | 0.503 0.624 0.619 | 7 | 7.870 | -0.870 | 33.26 | 1.99 |
| Cl10 | 1 | 0.500 0.896 0.875 | 7 | 7.786 | -0.786 | 30.05 | 1.93 |
| Cl11 | 1 | 0.020 0.880 0.865 | 7 | 7.758 | -0.758 | 28.27 | 1.89 |
| Cl12 | 1 | 0.996 0.619 0.614 | 7 | 7.876 | -0.876 | 32.83 | 1.99 |
| Cl13 | 1 | 0.654 0.121 0.446 | 7 | 7.836 | -0.836 | 30.56 | 1.94 |
| Cl14 | 1 | 0.147 0.373 0.686 | 7 | 7.744 | -0.744 | 30.05 | 1.93 |
| Cl15 | 1 | 0.691 0.375 0.695 | 7 | 7.737 | -0.737 | 29.79 | 1.92 |
| Cl16 | 1 | 0.168 0.120 0.443 | 7 | 7.834 | -0.834 | 30.58 | 1.94 |
| Cl17 | 1 | 0.873 0.130 0.802 | 7 | 7.698 | -0.698 | 26.21 | 1.84 |
| Cl18 | 1 | 0.353 0.368 0.050 | 7 | 7.729 | -0.729 | 29.84 | 1.92 |
| Cl19 | 1 | 0.827 0.364 0.038 | 7 | 7.775 | -0.775 | 32.12 | 1.97 |
| Cl20 | 1 | 0.336 0.132 0.774 | 7 | 7.687 | -0.687 | 27.25 | 1.87 |
| Cl21 | 1 | 0.498 0.123 0.130 | 7 | 7.779 | -0.779 | 29.22 | 1.91 |
| Cl22 | 1 | 0.512 0.364 0.367 | 7 | 7.891 | -0.891 | 32.80 | 1.99 |
| Cl23 | 1 | 0.986 0.371 0.369 | 7 | 7.885 | -0.885 | 32.90 | 1.99 |
| Cl24 | 1 | 0.035 0.126 0.141 | 7 | 7.721 | -0.721 | 28.01 | 1.88 |

For an error bar the charges were found again in r²SCAN with lighter settings: 500 eV, a 2×1×1 mesh, a grid of 108×180×180 points and no rVV10.

```
* Integrated atomic properties
# Integrable properties 1 to 4
# Id   cp   ncp   Name  Z   mult     Volume            Pop             Lap          electrons
  1    1    1      Li   3   --   2.65359031E+01  2.08323212E+00  2.11035294E+00  2.08349096E+00
  2    2    2      Li   3   --   2.57796793E+01  2.08340902E+00 -5.19625848E-01  2.08397070E+00
  3    3    3      Li   3   --   2.66613481E+01  2.08249371E+00  1.75998197E-01  2.08191273E+00
  4    4    4      Li   3   --   2.66059273E+01  2.08242511E+00  2.41623440E-02  2.08206989E+00
  5    5    5      Li   3   --   2.70933927E+01  2.07908398E+00  4.01495998E-01  2.07977467E+00
  6    6    6      Na   11  --   6.02629795E+01  1.02125215E+01  1.62793399E+00  6.12729725E+00
  7    7    7      Na   11  --   5.98185476E+01  1.00668968E+01  6.60586211E-01  6.12976094E+00
  8    8    8      Na   11  --   6.02425969E+01  1.00493483E+01 -6.98971949E-02  6.12771492E+00
  9    9    9      Na   11  --   5.90920318E+01  1.00989294E+01  8.56548462E-01  6.12977394E+00
  10   10   10     Na   11  --   5.83675366E+01  1.00418726E+01  1.11643422E+00  6.13285569E+00
  11   11   11     Na   11  --   5.88864399E+01  1.00493560E+01  7.70254514E-02  6.13086444E+00
  12   12   12     Na   11  --   6.00859045E+01  1.00405144E+01  2.75317741E-01  6.12748920E+00
  13   13   13     Na   11  --   5.98431886E+01  1.01223776E+01 -1.90828694E-01  6.12800337E+00
  14   14   14     Na   11  --   6.00901285E+01  1.01324605E+01  2.77596247E-01  6.12746382E+00
  15   15   15     Na   11  --   5.92254612E+01  1.00651552E+01 -4.38903843E-01  6.13053742E+00
  16   16   16     Na   11  --   5.74570037E+01  1.02548206E+01 -9.07262179E-01  6.13472303E+00
  17   17   17     Na   11  --   5.94680506E+01  1.00829012E+01  7.10150534E-01  6.13066875E+00
  18   18   18     Na   11  --   5.87334757E+01  1.00940291E+01  2.24782042E-01  6.13029562E+00
  19   19   19     Cl   17  --   2.15100346E+02  1.74374915E+01 -3.28930283E-01  7.78619773E+00
  20   20   20     Cl   17  --   2.04550290E+02  1.81036297E+01  1.12481939E+00  7.84386439E+00
  21   21   21     Cl   17  --   2.08212513E+02  1.74639631E+01 -2.53231499E+00  7.86071566E+00
  22   22   22     Cl   17  --   2.21289897E+02  1.75867039E+01 -1.51671448E+00  7.87290458E+00
  23   23   23     Cl   17  --   2.21955158E+02  1.76233406E+01  7.83062236E-01  7.87730617E+00
  24   24   24     Cl   17  --   2.08406640E+02  1.74387410E+01 -1.05089345E+00  7.82845218E+00
  25   25   25     Cl   17  --   2.22043753E+02  1.77824309E+01 -4.69416123E-01  7.87797826E+00
  26   26   26     Cl   17  --   2.20574938E+02  1.78355652E+01  5.25216814E-01  7.87864598E+00
  27   27   27     Cl   17  --   2.24241166E+02  1.77899628E+01  1.51432660E+00  7.87057936E+00
  28   28   28     Cl   17  --   2.02408939E+02  1.74589187E+01 -3.30756634E-01  7.78626695E+00
  29   29   29     Cl   17  --   1.90481637E+02  1.74359342E+01 -7.52765648E-01  7.75670331E+00
  30   30   30     Cl   17  --   2.21434719E+02  1.74929515E+01 -2.07627644E+00  7.87659337E+00
  31   31   31     Cl   17  --   2.06032468E+02  1.75249865E+01 -1.89221486E-01  7.83660130E+00
  32   32   32     Cl   17  --   2.02707824E+02  1.75949980E+01 -1.15117624E+00  7.74225234E+00
  33   33   33     Cl   17  --   2.01082831E+02  1.73665616E+01 -7.34755191E-01  7.73679619E+00
  34   34   34     Cl   17  --   2.06154347E+02  1.75508693E+01 -5.32387964E-01  7.83431432E+00
  35   35   35     Cl   17  --   1.76661752E+02  1.74508172E+01 -2.61023485E-01  7.69732030E+00
  36   36   36     Cl   17  --   2.01158773E+02  1.92006635E+01 -1.08542072E+01  7.72688534E+00
  37   37   37     Cl   17  --   2.16741098E+02  1.73887574E+01  6.23962048E+00  7.77518103E+00
  38   38   38     Cl   17  --   1.83575322E+02  1.74081262E+01 -1.53521478E+00  7.68526320E+00
  39   39   39     Cl   17  --   1.97122176E+02  1.75450250E+01  4.24410075E-01  7.77798768E+00
  40   40   40     Cl   17  --   2.21203886E+02  1.76566726E+01 -2.67966783E-01  7.89168034E+00
  41   41   41     Cl   17  --   2.21836539E+02  1.74847268E+01  2.51368736E-01  7.88542511E+00
  42   42   42     Cl   17  --   1.88964412E+02  1.74875296E+01  8.92998798E-01  7.72053361E+00
  43   43   43     Cu   29  --   1.18470146E+02  2.82269124E+01  2.19980676E+00  1.04304072E+01
  44   44   44     Cu   29  --   1.06089419E+02  2.81234055E+01  6.70812502E-02  1.04031924E+01
  45   45   45     Cu   29  --   9.90771814E+01  2.72174667E+01  1.16796319E+00  1.03938976E+01
  46   46   46     Cu   29  --   1.02631761E+02  2.77530534E+01  4.89063254E-01  1.03871110E+01
  47   47   47     Ag   47  --   1.27474021E+02  4.47936513E+01  6.10533326E-01  1.84279260E+01
  48   48   48     Ag   47  --   1.30785660E+02  4.50315735E+01  1.88188366E+00  1.84323489E+01
------------------------------------------------------------------------------------------------
  Sum                            6.57271921E+03  7.65977257E+02  5.45563594E-12  3.55999999E+02
```

critic2 took 8.5 s, reading the grids included, with 16 threads (Intel(R) Xeon(R) Processor).

Then they were found with those settings in the hybrid HSE06.

```
       N       E                     dE             d eps       ncg     rms          rms(c)
DAV:   1    -0.188119442955E+03   -0.18812E+03   -0.40724E+00  1110   0.126E+01    0.381E+00
DAV:   2    -0.188170536701E+03   -0.51094E-01   -0.79094E-01  1230   0.474E+00    0.376E+00
DAV:   3    -0.188159965309E+03    0.10571E-01   -0.95906E-02  1470   0.176E+00    0.332E+00
DAV:   4    -0.188158823318E+03    0.11420E-02   -0.17391E-02  1200   0.541E-01    0.257E+00
DAV:   5    -0.188157157959E+03    0.16654E-02   -0.20176E-03   720   0.373E-01    0.192E+00
DAV:   6    -0.188156378478E+03    0.77948E-03   -0.12217E-03   630   0.186E-01    0.142E+00
DAV:   7    -0.188156060821E+03    0.31766E-03   -0.82468E-04   600   0.122E-01    0.106E+00
DAV:   8    -0.188155894000E+03    0.16682E-03   -0.46225E-04   600   0.104E-01    0.797E-01
DAV:   9    -0.188155809964E+03    0.84036E-04   -0.26605E-04   600   0.821E-02    0.596E-01
DAV:  10    -0.188155771164E+03    0.38800E-04   -0.20649E-04   600   0.610E-02    0.447E-01
DAV:  11    -0.188155750292E+03    0.20873E-04   -0.11004E-04   600   0.617E-02    0.333E-01
DAV:  12    -0.188155742964E+03    0.73283E-05   -0.93467E-05   600   0.346E-02    0.248E-01
DAV:  13    -0.188155738825E+03    0.41386E-05   -0.46308E-05   600   0.380E-02    0.184E-01
DAV:  14    -0.188155737651E+03    0.11737E-05   -0.34030E-05   600   0.216E-02
   1 F= -.18815574E+03 E0= -.18815574E+03  d E =-.199811E-20
```

```
* Integrated atomic properties
# Integrable properties 1 to 4
# Id   cp   ncp   Name  Z   mult     Volume            Pop             Lap          electrons
  1    1    1      Li   3   --   2.69702416E+01  2.08894088E+00  2.23122081E+00  2.08908287E+00
  2    2    2      Li   3   --   2.61940343E+01  2.08954099E+00 -5.94514500E-01  2.08986882E+00
  3    3    3      Li   3   --   2.71134526E+01  2.08857861E+00  2.39420206E-01  2.08781212E+00
  4    4    4      Li   3   --   2.70438960E+01  2.08841635E+00  2.07101728E-03  2.08787764E+00
  5    5    5      Li   3   --   2.75464012E+01  2.08495981E+00  2.62357971E-01  2.08542650E+00
  6    6    6      Na   11  --   6.05381315E+01  1.02152808E+01  1.50048692E+00  6.12991277E+00
  7    7    7      Na   11  --   6.00878598E+01  1.00697797E+01  5.44194742E-01  6.13236578E+00
  8    8    8      Na   11  --   6.05238833E+01  1.00522502E+01 -1.08505607E-01  6.13052514E+00
  9    9    9      Na   11  --   5.93547298E+01  1.01017523E+01  7.43511518E-01  6.13271680E+00
  10   10   10     Na   11  --   5.86281639E+01  1.00449294E+01  9.13171358E-01  6.13572576E+00
  11   11   11     Na   11  --   5.91651236E+01  1.00522385E+01  4.81723700E-02  6.13366033E+00
  12   12   12     Na   11  --   6.03938609E+01  1.00430336E+01  1.81359686E-01  6.13010699E+00
  13   13   13     Na   11  --   6.01331378E+01  1.01252465E+01 -8.05368393E-02  6.13064910E+00
  14   14   14     Na   11  --   6.03803394E+01  1.01352714E+01  3.76809452E-01  6.13042404E+00
  15   15   15     Na   11  --   5.94969236E+01  1.00681914E+01 -4.93189012E-01  6.13338464E+00
  16   16   16     Na   11  --   5.77016406E+01  1.02576851E+01 -8.31302934E-01  6.13727314E+00
  17   17   17     Na   11  --   5.97541528E+01  1.00855328E+01  5.70224096E-01  6.13334396E+00
  18   18   18     Na   11  --   5.90075523E+01  1.00968590E+01  1.75641336E-01  6.13305152E+00
  19   19   19     Cl   17  --   2.15352253E+02  1.74348727E+01 -2.57310249E-01  7.78444108E+00
  20   20   20     Cl   17  --   2.04289198E+02  1.80998930E+01  1.08261129E+00  7.83969412E+00
  21   21   21     Cl   17  --   2.07971906E+02  1.74606596E+01 -2.77719453E+00  7.85682308E+00
  22   22   22     Cl   17  --   2.21500141E+02  1.75831208E+01 -1.39250310E+00  7.87025844E+00
  23   23   23     Cl   17  --   2.21638619E+02  1.76200940E+01  8.42694513E-01  7.87348170E+00
  24   24   24     Cl   17  --   2.08190333E+02  1.74352489E+01 -1.05255557E+00  7.82504436E+00
  25   25   25     Cl   17  --   2.21774650E+02  1.77790454E+01 -4.22963166E-01  7.87477027E+00
  26   26   26     Cl   17  --   2.20237538E+02  1.78319673E+01  6.44767443E-01  7.87453334E+00
  27   27   27     Cl   17  --   2.23997441E+02  1.77866725E+01  1.46723389E+00  7.86793960E+00
  28   28   28     Cl   17  --   2.02693656E+02  1.74560371E+01 -2.92929960E-01  7.78386857E+00
  29   29   29     Cl   17  --   1.90660115E+02  1.74304850E+01 -7.32220347E-01  7.75168358E+00
  30   30   30     Cl   17  --   2.21131311E+02  1.74894398E+01 -1.89352724E+00  7.87346431E+00
  31   31   31     Cl   17  --   2.05747195E+02  1.75212855E+01 -1.00586946E-01  7.83231022E+00
  32   32   32     Cl   17  --   2.02837478E+02  1.75899803E+01 -1.14277534E+00  7.73782180E+00
  33   33   33     Cl   17  --   2.01267890E+02  1.73611050E+01 -8.56617200E-01  7.73186322E+00
  34   34   34     Cl   17  --   2.05950821E+02  1.75478446E+01 -5.43723583E-01  7.83091935E+00
  35   35   35     Cl   17  --   1.77186746E+02  1.74432006E+01 -3.01599227E-01  7.69023025E+00
  36   36   36     Cl   17  --   2.01667401E+02  1.91976021E+01 -1.01661072E+01  7.72408579E+00
  37   37   37     Cl   17  --   2.17260587E+02  1.73855833E+01  6.36971177E+00  7.77227359E+00
  38   38   38     Cl   17  --   1.84173914E+02  1.74037651E+01 -1.49083908E+00  7.68133568E+00
  39   39   39     Cl   17  --   1.97169537E+02  1.75391501E+01 -8.40327415E-02  7.77162036E+00
  40   40   40     Cl   17  --   2.20801284E+02  1.76530017E+01 -1.84964349E-01  7.88698685E+00
  41   41   41     Cl   17  --   2.21472324E+02  1.74811852E+01  2.25256034E-01  7.88101581E+00
  42   42   42     Cl   17  --   1.89077188E+02  1.74816929E+01  8.81383912E-01  7.71446929E+00
  43   43   43     Cu   29  --   1.16806267E+02  2.82301041E+01  2.03652605E+00  1.04339289E+01
  44   44   44     Cu   29  --   1.04936570E+02  2.81344379E+01  3.50561476E-01  1.04145580E+01
  45   45   45     Cu   29  --   9.80748567E+01  2.72307126E+01  1.16478627E+00  1.04070632E+01
  46   46   46     Cu   29  --   1.01625203E+02  2.77674332E+01  4.01705425E-01  1.04015149E+01
  47   47   47     Ag   47  --   1.26950333E+02  4.47880968E+01  5.31064982E-01  1.84226371E+01
  48   48   48     Ag   47  --   1.30242925E+02  4.50251244E+01  2.01355418E+00  1.84261545E+01
------------------------------------------------------------------------------------------------
  Sum                            6.57271921E+03  7.65977329E+02  2.33413289E-12  3.55999999E+02
```

The error bar is the root of the sum of the squares of the two changes in each element's mean. It covers the settings and the choice between these two functionals, and not the choice of how to divide space.

| Element | First run (e) | Lighter settings (e) | HSE06 (e) | ± |
| --- | --- | --- | --- | --- |
| Na | +0.870 | +0.870 | +0.867 | 0.003 |
| Li | +0.919 | +0.918 | +0.912 | 0.006 |
| Cu | +0.598 | +0.596 | +0.586 | 0.011 |
| Ag | +0.569 | +0.570 | +0.576 | 0.006 |
| Cl | -0.810 | -0.809 | -0.805 | 0.004 |

Hirshfeld's rule divides space otherwise. It shares the density at each point among the atoms in proportion to their free, neutral densities, and usually gives smaller charges. Here it was applied to the smooth valence density of the first run.

```
* Integrated atomic properties
# Integrable properties 1 to 4
# Id   cp   ncp   Name  Z   mult     Volume            Pop             Lap          electrons
  1    1    1      Li   3   --   9.67895204E+01  2.89894939E+00  1.91464349E+00  2.88292679E+00
  2    2    2      Li   3   --   9.48124040E+01  2.90098485E+00  1.90385779E+00  2.88605429E+00
  3    3    3      Li   3   --   9.88062963E+01  2.88537080E+00  1.86787761E+00  2.87032928E+00
  4    4    4      Li   3   --   9.99856676E+01  2.88857509E+00  1.88719068E+00  2.87374224E+00
  5    5    5      Li   3   --   1.04683286E+02  2.88539621E+00  1.89675074E+00  2.87098513E+00
  6    6    6      Na   11  --   1.32083174E+02  1.09322311E+01  1.41264895E+00  6.81476100E+00
  7    7    7      Na   11  --   1.32238659E+02  1.08340570E+01  1.42428234E+00  6.82228778E+00
  8    8    8      Na   11  --   1.33895490E+02  1.08346750E+01  1.42300885E+00  6.82114056E+00
  9    9    9      Na   11  --   1.32681859E+02  1.07762173E+01  1.43877608E+00  6.82698735E+00
  10   10   10     Na   11  --   1.26416817E+02  1.08256943E+01  1.34854092E+00  6.81714767E+00
  11   11   11     Na   11  --   1.28433171E+02  1.07905215E+01  1.42519128E+00  6.82929456E+00
  12   12   12     Na   11  --   1.28017115E+02  1.08173602E+01  1.48311601E+00  6.82621276E+00
  13   13   13     Na   11  --   1.26754286E+02  1.08535986E+01  1.40859664E+00  6.81701365E+00
  14   14   14     Na   11  --   1.32012477E+02  1.08843318E+01  1.44593771E+00  6.82375601E+00
  15   15   15     Na   11  --   1.27810891E+02  1.07791087E+01  1.35478829E+00  6.81286551E+00
  16   16   16     Na   11  --   1.23921752E+02  1.07839301E+01  1.37462027E+00  6.83163274E+00
  17   17   17     Na   11  --   1.26679010E+02  1.08185357E+01  1.45632737E+00  6.82658333E+00
  18   18   18     Na   11  --   1.25404845E+02  1.08295153E+01  1.48661296E+00  6.83643271E+00
  19   19   19     Cl   17  --   1.54814400E+02  1.70466970E+01 -1.11343806E+00  7.19893848E+00
  20   20   20     Cl   17  --   1.45610435E+02  1.69710740E+01 -1.36158340E+00  7.17415451E+00
  21   21   21     Cl   17  --   1.47390229E+02  1.73962422E+01 -1.43490592E+00  7.17782407E+00
  22   22   22     Cl   17  --   1.56076078E+02  1.70387257E+01 -1.30426319E+00  7.22293678E+00
  23   23   23     Cl   17  --   1.53034775E+02  1.72242766E+01 -1.41068411E+00  7.19062556E+00
  24   24   24     Cl   17  --   1.47177025E+02  1.70783584E+01 -1.29751374E+00  7.17615262E+00
  25   25   25     Cl   17  --   1.53249001E+02  1.70750907E+01 -1.40953921E+00  7.19219843E+00
  26   26   26     Cl   17  --   1.52080223E+02  1.70264935E+01 -1.42438784E+00  7.18606835E+00
  27   27   27     Cl   17  --   1.54382218E+02  1.70310837E+01 -1.36082545E+00  7.19811292E+00
  28   28   28     Cl   17  --   1.46032843E+02  1.71586108E+01 -1.17239224E+00  7.17256944E+00
  29   29   29     Cl   17  --   1.39913665E+02  1.79927455E+01 -1.05270393E+00  7.13941344E+00
  30   30   30     Cl   17  --   1.52918659E+02  1.70111052E+01 -1.40826866E+00  7.19149363E+00
  31   31   31     Cl   17  --   1.45825061E+02  1.72335697E+01 -1.38421150E+00  7.16456673E+00
  32   32   32     Cl   17  --   1.47568361E+02  1.70926158E+01 -9.74036434E-01  7.13497102E+00
  33   33   33     Cl   17  --   1.47245636E+02  1.71147315E+01 -9.70402321E-01  7.15444802E+00
  34   34   34     Cl   17  --   1.47055912E+02  1.71973951E+01 -1.28893737E+00  7.18962191E+00
  35   35   35     Cl   17  --   1.35366918E+02  1.70353167E+01 -7.84311692E-01  7.13825079E+00
  36   36   36     Cl   17  --   1.49846745E+02  1.70491129E+01 -8.84603691E-01  7.15694308E+00
  37   37   37     Cl   17  --   1.56385947E+02  1.70754456E+01 -1.01114776E+00  7.19076187E+00
  38   38   38     Cl   17  --   1.41049097E+02  1.70297120E+01 -7.62695604E-01  7.15519159E+00
  39   39   39     Cl   17  --   1.43670296E+02  1.69529093E+01 -1.10714514E+00  7.13725776E+00
  40   40   40     Cl   17  --   1.52193845E+02  1.69874283E+01 -1.51977809E+00  7.18021508E+00
  41   41   41     Cl   17  --   1.52357217E+02  1.72468979E+01 -1.47193581E+00  7.18156038E+00
  42   42   42     Cl   17  --   1.42067566E+02  1.70516172E+01 -9.05875270E-01  7.14396613E+00
  43   43   43     Cu   29  --   1.43558892E+02  2.85026779E+01  4.27212373E-02  1.08070238E+01
  44   44   44     Cu   29  --   1.32519219E+02  2.79202127E+01  8.88444243E-02  1.08228734E+01
  45   45   45     Cu   29  --   1.24720555E+02  2.94473110E+01  1.25420082E-01  1.08214353E+01
  46   46   46     Cu   29  --   1.31970292E+02  2.84353145E+01  2.23555652E-01  1.08289636E+01
  47   47   47     Ag   47  --   1.51525537E+02  4.56476041E+01  2.03713047E-01  1.87470736E+01
  48   48   48     Ag   47  --   1.53685842E+02  4.53614765E+01  1.78564021E-01  1.87342355E+01
------------------------------------------------------------------------------------------------
  Sum                            6.57271921E+03  7.71650905E+02  2.34066766E-10  3.56000001E+02
```

critic2 took 39.9 s, reading the grids included, with 16 threads (Intel(R) Xeon(R) Processor).

| Element | Valence | Mean N | Hirshfeld charge (e) | Bader charge (e) |
| --- | --- | --- | --- | --- |
| Na | 7 | 6.824 | +0.176 | +0.870 |
| Li | 3 | 2.877 | +0.123 | +0.919 |
| Cu | 11 | 10.820 | +0.180 | +0.598 |
| Ag | 19 | 18.741 | +0.259 | +0.569 |
| Cl | 7 | 7.173 | -0.173 | -0.810 |

The nominal charges are oxidation states that were assumed with the composition, and not calculated, so they need not be this structure's. Against them the mean Bader charges are Na +0.87 for +1 (87%), Li +0.92 for +1 (92%), Cu +0.60 for +1 (60%), Ag +0.57 for +1 (57%) and Cl -0.81 for -1 (81%).

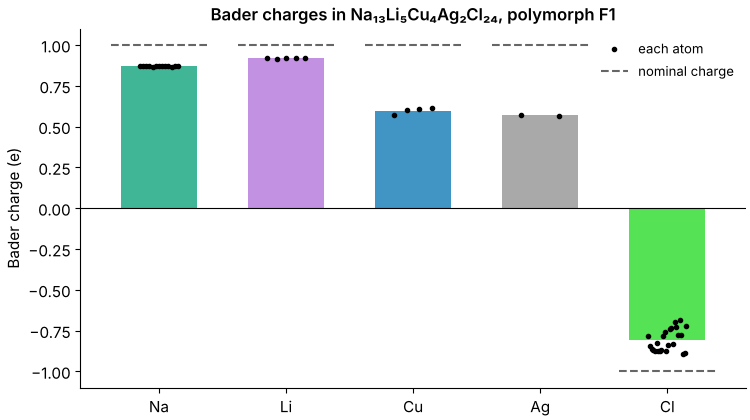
Ordering F1-172 (P1). The Bader charge of each atom (dots) and each element's mean (bars), with the assumed nominal charges (dashed).

Neighbours are pairs with no third atom in the sphere that they span, and within 1.2 times either atom's nearest distance, with each distance scaled by the two covalent radii. A contact with under a fifth of the density of the densest one between the same elements is left out, as is one whose line dips twice. Along each pair's straight line the density of all electrons was interpolated, and its least value found. That lies close to the bond critical point of an unbent bond. It is low where closed shells touch, and higher where electrons are shared. Its place divides the distance into two radii.

| Pair | Distance (Å) | In the cell | Least density (e/Å³) | First radius (Å) | Second radius (Å) |
| --- | --- | --- | --- | --- | --- |
| Cu1–Cl18 | 2.128 | 1 | 0.656 | 0.96 | 1.17 |
| Cu1–Cl14 | 2.141 | 1 | 0.636 | 0.98 | 1.16 |
| Cu2–Cl20 | 2.172 | 1 | 0.594 | 1.00 | 1.17 |
| Cu2–Cl21 | 2.174 | 1 | 0.591 | 1.00 | 1.17 |
| Cu3–Cl24 | 2.199 | 1 | 0.562 | 1.01 | 1.19 |
| Cu3–Cl11 | 2.239 | 1 | 0.514 | 1.03 | 1.21 |
| Cu4–Cl15 | 2.242 | 1 | 0.509 | 1.03 | 1.21 |
| Cu4–Cl19 | 2.244 | 1 | 0.505 | 1.03 | 1.21 |
| Cu3–Cl17 | 2.297 | 1 | 0.453 | 1.06 | 1.24 |
| Cu4–Cl17 | 2.311 | 1 | 0.438 | 1.06 | 1.25 |
| Cu2–Cl10 | 2.478 | 1 | 0.312 | 1.12 | 1.36 |
| Ag2–Cl1 | 2.609 | 1 | 0.315 | 1.28 | 1.33 |
| Ag1–Cl20 | 2.655 | 1 | 0.285 | 1.30 | 1.35 |
| Ag1–Cl13 | 2.687 | 1 | 0.265 | 1.32 | 1.37 |
| Ag1–Cl6 | 2.709 | 1 | 0.253 | 1.33 | 1.38 |
| Ag2–Cl24 | 2.751 | 1 | 0.236 | 1.35 | 1.40 |
| Ag1–Cl15 | 2.768 | 1 | 0.229 | 1.36 | 1.41 |
| Ag1–Cl16 | 2.772 | 1 | 0.223 | 1.36 | 1.41 |
| Ag2–Cl2 | 2.774 | 1 | 0.222 | 1.36 | 1.41 |
| Ag2–Cl10 | 2.786 | 1 | 0.217 | 1.37 | 1.42 |
| Ag2–Cl3 | 2.874 | 1 | 0.182 | 1.41 | 1.47 |
| Ag2–Cl11 | 2.973 | 1 | 0.157 | 1.46 | 1.52 |
| Cu4–Ag1 | 2.790 | 1 | 0.185 | 1.34 | 1.45 |
| Cu3–Ag2 | 2.797 | 1 | 0.184 | 1.34 | 1.45 |
| Na11–Cl21 | 2.670 | 1 | 0.110 | 1.09 | 1.58 |
| Na9–Cl4 | 2.686 | 1 | 0.107 | 1.10 | 1.58 |
| Na2–Cl18 | 2.694 | 1 | 0.103 | 1.10 | 1.59 |
| Na4–Cl4 | 2.695 | 1 | 0.105 | 1.10 | 1.59 |
| Na2–Cl19 | 2.696 | 1 | 0.106 | 1.11 | 1.59 |
| Na4–Cl15 | 2.698 | 1 | 0.102 | 1.11 | 1.59 |
| Na5–Cl23 | 2.698 | 1 | 0.103 | 1.11 | 1.59 |
| Na13–Cl7 | 2.698 | 1 | 0.104 | 1.11 | 1.59 |
| Na2–Cl24 | 2.700 | 1 | 0.101 | 1.11 | 1.59 |
| Na11–Cl2 | 2.700 | 1 | 0.103 | 1.11 | 1.59 |
| Na11–Cl23 | 2.702 | 1 | 0.103 | 1.11 | 1.59 |
| Na4–Cl1 | 2.704 | 1 | 0.102 | 1.11 | 1.60 |
| Na11–Cl24 | 2.704 | 1 | 0.098 | 1.11 | 1.60 |
| Na3–Cl4 | 2.707 | 1 | 0.101 | 1.11 | 1.60 |
| Na9–Cl1 | 2.709 | 1 | 0.101 | 1.11 | 1.60 |
| Na6–Cl4 | 2.712 | 1 | 0.100 | 1.11 | 1.60 |
| Na1–Cl16 | 2.717 | 1 | 0.099 | 1.11 | 1.60 |
| Na7–Cl6 | 2.722 | 1 | 0.098 | 1.12 | 1.61 |
| Na7–Cl9 | 2.722 | 1 | 0.099 | 1.12 | 1.61 |
| Na3–Cl1 | 2.723 | 1 | 0.097 | 1.12 | 1.61 |
| Na6–Cl1 | 2.724 | 1 | 0.097 | 1.12 | 1.61 |
| Na13–Cl13 | 2.724 | 1 | 0.097 | 1.12 | 1.61 |
| Na11–Cl16 | 2.725 | 1 | 0.097 | 1.12 | 1.61 |
| Na10–Cl8 | 2.729 | 1 | 0.097 | 1.12 | 1.61 |
| Na6–Cl18 | 2.730 | 1 | 0.098 | 1.12 | 1.61 |
| Na10–Cl12 | 2.730 | 1 | 0.096 | 1.12 | 1.61 |
| Na5–Cl8 | 2.731 | 1 | 0.096 | 1.12 | 1.61 |
| Na5–Cl5 | 2.733 | 1 | 0.096 | 1.12 | 1.61 |
| Na13–Cl14 | 2.734 | 1 | 0.095 | 1.12 | 1.61 |
| Na5–Cl12 | 2.736 | 1 | 0.095 | 1.12 | 1.61 |
| Na12–Cl11 | 2.738 | 1 | 0.094 | 1.12 | 1.62 |
| Na5–Cl6 | 2.740 | 1 | 0.093 | 1.12 | 1.62 |
| Na10–Cl5 | 2.741 | 1 | 0.094 | 1.12 | 1.62 |
| Na13–Cl20 | 2.741 | 1 | 0.091 | 1.12 | 1.62 |
| Na12–Cl6 | 2.743 | 1 | 0.094 | 1.12 | 1.62 |
| Na1–Cl14 | 2.744 | 1 | 0.091 | 1.13 | 1.62 |
| Na8–Cl16 | 2.744 | 1 | 0.093 | 1.13 | 1.62 |
| Na11–Cl13 | 2.746 | 1 | 0.092 | 1.13 | 1.62 |
| Na3–Cl19 | 2.747 | 1 | 0.094 | 1.13 | 1.62 |
| Na1–Cl9 | 2.750 | 1 | 0.092 | 1.13 | 1.62 |
| Na8–Cl3 | 2.750 | 1 | 0.091 | 1.13 | 1.62 |
| Na9–Cl12 | 2.751 | 1 | 0.092 | 1.13 | 1.62 |
| Na10–Cl22 | 2.752 | 1 | 0.092 | 1.13 | 1.62 |
| Na12–Cl7 | 2.753 | 1 | 0.092 | 1.13 | 1.62 |
| Na6–Cl5 | 2.755 | 1 | 0.091 | 1.13 | 1.63 |
| Na1–Cl22 | 2.757 | 1 | 0.091 | 1.13 | 1.63 |
| Na8–Cl2 | 2.759 | 1 | 0.089 | 1.13 | 1.63 |
| Na5–Cl9 | 2.761 | 1 | 0.090 | 1.13 | 1.63 |
| Na3–Cl5 | 2.762 | 1 | 0.089 | 1.13 | 1.63 |
| Na12–Cl12 | 2.762 | 1 | 0.090 | 1.13 | 1.63 |
| Na8–Cl5 | 2.764 | 1 | 0.090 | 1.13 | 1.63 |
| Na10–Cl7 | 2.764 | 1 | 0.088 | 1.13 | 1.63 |
| Na6–Cl8 | 2.769 | 1 | 0.087 | 1.14 | 1.63 |
| Na6–Cl2 | 2.770 | 1 | 0.087 | 1.14 | 1.63 |
| Na8–Cl6 | 2.771 | 1 | 0.087 | 1.14 | 1.63 |
| Na13–Cl16 | 2.771 | 1 | 0.088 | 1.14 | 1.63 |
| Na9–Cl9 | 2.772 | 1 | 0.088 | 1.14 | 1.64 |
| Na2–Cl8 | 2.773 | 1 | 0.087 | 1.14 | 1.64 |
| Na4–Cl9 | 2.773 | 1 | 0.087 | 1.14 | 1.64 |
| Na1–Cl15 | 2.775 | 1 | 0.085 | 1.14 | 1.64 |
| Na3–Cl8 | 2.775 | 1 | 0.086 | 1.14 | 1.64 |
| Na4–Cl12 | 2.776 | 1 | 0.086 | 1.14 | 1.64 |
| Na7–Cl7 | 2.776 | 1 | 0.087 | 1.14 | 1.64 |
| Na10–Cl9 | 2.782 | 1 | 0.086 | 1.14 | 1.64 |
| Na12–Cl10 | 2.786 | 1 | 0.085 | 1.14 | 1.64 |
| Na8–Cl7 | 2.787 | 1 | 0.085 | 1.14 | 1.64 |
| Na4–Cl11 | 2.791 | 1 | 0.080 | 1.14 | 1.65 |
| Na7–Cl17 | 2.796 | 1 | 0.082 | 1.15 | 1.65 |
| Na13–Cl17 | 2.800 | 1 | 0.082 | 1.15 | 1.65 |
| Na9–Cl14 | 2.801 | 1 | 0.080 | 1.15 | 1.65 |
| Na12–Cl20 | 2.806 | 1 | 0.084 | 1.15 | 1.66 |
| Na2–Cl23 | 2.810 | 1 | 0.080 | 1.15 | 1.66 |
| Na7–Cl10 | 2.825 | 1 | 0.078 | 1.16 | 1.67 |
| Na7–Cl11 | 2.833 | 1 | 0.077 | 1.16 | 1.67 |
| Na1–Cl23 | 2.846 | 1 | 0.074 | 1.17 | 1.68 |
| Na2–Cl22 | 2.850 | 1 | 0.073 | 1.17 | 1.68 |
| Na3–Cl3 | 2.875 | 1 | 0.068 | 1.18 | 1.70 |
| Na9–Cl10 | 2.892 | 1 | 0.066 | 1.19 | 1.71 |
| Li1–Cl4 | 2.447 | 1 | 0.105 | 0.81 | 1.64 |
| Li2–Cl24 | 2.513 | 1 | 0.086 | 0.83 | 1.68 |
| Li1–Cl3 | 2.515 | 1 | 0.086 | 0.83 | 1.69 |
| Li4–Cl22 | 2.523 | 1 | 0.085 | 0.83 | 1.69 |
| Li5–Cl18 | 2.530 | 1 | 0.080 | 0.86 | 1.67 |
| Li1–Cl2 | 2.535 | 1 | 0.081 | 0.84 | 1.70 |
| Li5–Cl19 | 2.554 | 1 | 0.076 | 0.84 | 1.71 |
| Li2–Cl13 | 2.572 | 1 | 0.074 | 0.85 | 1.72 |
| Li4–Cl15 | 2.574 | 1 | 0.075 | 0.85 | 1.72 |
| Li3–Cl2 | 2.577 | 1 | 0.074 | 0.85 | 1.73 |
| Li2–Cl3 | 2.585 | 1 | 0.073 | 0.85 | 1.73 |
| Li3–Cl3 | 2.588 | 1 | 0.073 | 0.85 | 1.73 |
| Li3–Cl8 | 2.594 | 1 | 0.071 | 0.86 | 1.74 |
| Li2–Cl16 | 2.614 | 1 | 0.067 | 0.86 | 1.75 |
| Li2–Cl21 | 2.620 | 1 | 0.063 | 0.89 | 1.73 |
| Li4–Cl23 | 2.624 | 1 | 0.067 | 0.87 | 1.76 |
| Li3–Cl6 | 2.628 | 1 | 0.065 | 0.87 | 1.76 |
| Li5–Cl21 | 2.640 | 1 | 0.062 | 0.87 | 1.77 |
| Li4–Cl14 | 2.647 | 1 | 0.060 | 0.87 | 1.77 |
| Li3–Cl7 | 2.653 | 1 | 0.061 | 0.88 | 1.78 |
| Li2–Cl22 | 2.660 | 1 | 0.061 | 0.88 | 1.78 |
| Li5–Cl23 | 2.674 | 1 | 0.059 | 0.88 | 1.79 |
| Li5–Cl5 | 2.689 | 1 | 0.057 | 0.89 | 1.80 |
| Li4–Cl12 | 2.690 | 1 | 0.057 | 0.89 | 1.80 |
| Li4–Cl13 | 2.714 | 1 | 0.053 | 0.90 | 1.82 |
| Li1–Cl21 | 2.737 | 1 | 0.051 | 0.90 | 1.83 |
| Li3–Cl13 | 2.744 | 1 | 0.050 | 0.91 | 1.84 |
| Li5–Cl22 | 2.775 | 1 | 0.046 | 0.92 | 1.86 |
| Li1–Cl11 | 2.813 | 1 | 0.042 | 0.93 | 1.88 |
| Li1–Cl10 | 2.816 | 1 | 0.043 | 0.93 | 1.89 |
| Na7–Cu3 | 3.141 | 1 | 0.047 | 1.29 | 1.85 |
| Na12–Cu2 | 3.154 | 1 | 0.047 | 1.29 | 1.86 |
| Na13–Cu1 | 3.260 | 1 | 0.044 | 1.30 | 1.96 |
| Na6–Cu1 | 3.444 | 1 | 0.041 | 1.31 | 2.14 |
| Li1–Cu2 | 3.175 | 1 | 0.033 | 1.02 | 2.16 |
| Na8–Ag2 | 3.725 | 1 | 0.029 | 1.45 | 2.27 |
| Na7–Ag1 | 3.762 | 1 | 0.030 | 1.43 | 2.33 |
| Na11–Ag2 | 3.762 | 1 | 0.034 | 1.43 | 2.33 |
| Na12–Ag1 | 3.772 | 1 | 0.034 | 1.40 | 2.38 |
| Na12–Na8 | 3.779 | 1 | 0.029 | 2.31 | 1.47 |
| Na2–Na5 | 3.787 | 1 | 0.030 | 1.48 | 2.31 |
| Na10–Na2 | 3.812 | 1 | 0.029 | 2.33 | 1.49 |
| Na7–Na9 | 3.840 | 1 | 0.027 | 2.34 | 1.50 |
| Na3–Na8 | 3.847 | 1 | 0.028 | 1.50 | 2.35 |
| Na1–Na2 | 3.851 | 1 | 0.026 | 2.35 | 1.50 |

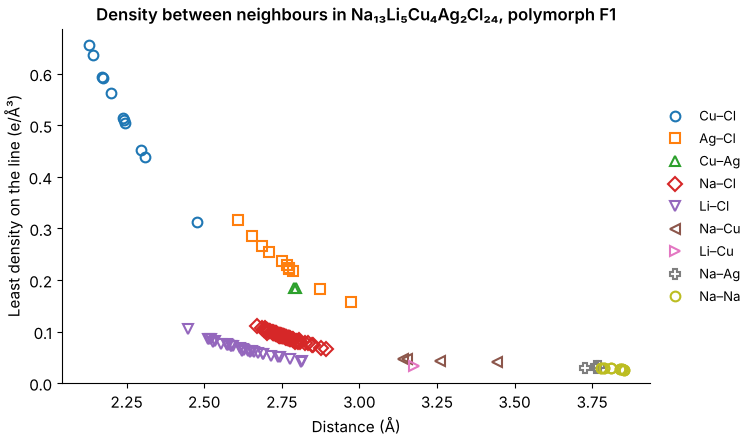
Ordering F1-172 (P1). The least electron density on the straight line between each pair of neighbours, against their distance.

This is the density in e/Å³ along the densest contact of each pair of elements, against the share of the way from the first atom to the second.

| Share | Cu–Cl, 2.13 Å | Ag–Cl, 2.61 Å | Cu–Ag, 2.79 Å | Na–Cl, 2.67 Å | Li–Cl, 2.45 Å | Na–Cu, 3.15 Å | Li–Cu, 3.17 Å | Na–Ag, 3.76 Å | Na–Na, 3.79 Å |
| --- | --- | --- | --- | --- | --- | --- | --- | --- | --- |
| 0.15 | 33.2 | 17.6 | 15.8 | 7.64 | 1.94 | 4.34 | 0.694 | 2.12 | 2.06 |
| 0.20 | 14.8 | 10.1 | 5 | 2.69 | 0.62 | 1.25 | 0.167 | 0.493 | 0.475 |
| 0.25 | 5.91 | 4.66 | 1.74 | 0.947 | 0.226 | 0.378 | 0.0543 | 0.131 | 0.125 |
| 0.30 | 2.46 | 2.04 | 0.736 | 0.356 | 0.118 | 0.13 | 0.034 | 0.0503 | 0.0466 |
| 0.35 | 1.21 | 0.947 | 0.383 | 0.162 | 0.107 | 0.0609 | 0.034 | 0.0351 | 0.0316 |
| 0.40 | 0.767 | 0.502 | 0.242 | 0.112 | 0.136 | 0.0474 | 0.0404 | 0.0346 | 0.0302 |
| 0.45 | 0.656 | 0.341 | 0.192 | 0.126 | 0.193 | 0.0518 | 0.0507 | 0.0381 | 0.0314 |
| 0.50 | 0.702 | 0.319 | 0.189 | 0.182 | 0.284 | 0.0649 | 0.0651 | 0.0445 | 0.0325 |
| 0.55 | 0.857 | 0.385 | 0.236 | 0.285 | 0.427 | 0.0887 | 0.0881 | 0.0558 | 0.0324 |
| 0.60 | 1.1 | 0.538 | 0.367 | 0.458 | 0.645 | 0.131 | 0.128 | 0.0806 | 0.0319 |
| 0.65 | 1.42 | 0.796 | 0.69 | 0.732 | 0.959 | 0.209 | 0.203 | 0.142 | 0.0338 |
| 0.70 | 1.77 | 1.18 | 1.48 | 1.13 | 1.38 | 0.402 | 0.385 | 0.304 | 0.0486 |
| 0.75 | 2.12 | 1.64 | 3.47 | 1.64 | 1.82 | 0.939 | 0.902 | 0.803 | 0.126 |
| 0.80 | 3.25 | 2.11 | 8.13 | 2.13 | 2.35 | 2.8 | 2.7 | 2.46 | 0.474 |
| 0.85 | 11.4 | 4.38 | 15.7 | 4.03 | 5.83 | 10.2 | 9.88 | 7.88 | 2.05 |

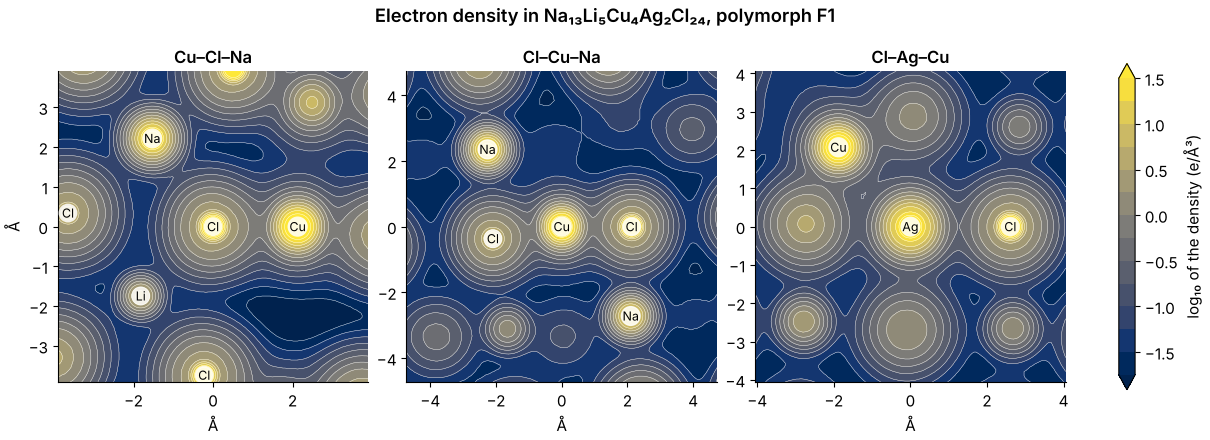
Ordering F1-172 (P1). The density of all electrons in planes through Cu–Cl–Na, Cl–Cu–Na and Cl–Ag–Cu, with contours a quarter of a decade apart. Atoms within 0.35 Å of a plane are labelled.

The electron localisation function, ELF, is near 1 where electrons pair, 0.5 in a uniform gas, and near 0 between closed shells. It was found from the smooth valence orbitals on a grid of 48×80×80 points, so it is only qualitative near a nucleus, and means nothing inside the cores. These are its values along the same lines.

| Share | Cu–Cl | Ag–Cl | Cu–Ag | Na–Cl | Li–Cl | Na–Cu | Li–Cu | Na–Ag | Na–Na |
| --- | --- | --- | --- | --- | --- | --- | --- | --- | --- |
| 0.25 | 0.06 | 0.59 | 0.22 | 0.34 | 0.14 | 0.26 | 0.01 | 0.07 | 0.07 |
| 0.30 | 0.12 | 0.47 | 0.22 | 0.18 | 0.00 | 0.05 | 0.01 | 0.01 | 0.01 |
| 0.35 | 0.14 | 0.30 | 0.18 | 0.04 | 0.03 | 0.01 | 0.02 | 0.01 | 0.01 |
| 0.40 | 0.15 | 0.16 | 0.16 | 0.02 | 0.27 | 0.02 | 0.05 | 0.02 | 0.02 |
| 0.45 | 0.24 | 0.11 | 0.14 | 0.12 | 0.62 | 0.04 | 0.07 | 0.03 | 0.02 |
| 0.50 | 0.49 | 0.17 | 0.12 | 0.49 | 0.80 | 0.08 | 0.09 | 0.03 | 0.02 |
| 0.55 | 0.73 | 0.41 | 0.14 | 0.76 | 0.85 | 0.11 | 0.11 | 0.05 | 0.02 |
| 0.60 | 0.83 | 0.69 | 0.19 | 0.85 | 0.87 | 0.14 | 0.13 | 0.06 | 0.02 |
| 0.65 | 0.86 | 0.83 | 0.29 | 0.89 | 0.88 | 0.15 | 0.14 | 0.11 | 0.01 |
| 0.70 | 0.84 | 0.86 | 0.42 | 0.90 | 0.88 | 0.17 | 0.16 | 0.19 | 0.01 |
| 0.75 | 0.78 | 0.85 | 0.55 | 0.89 | 0.85 | 0.21 | 0.20 | 0.33 | 0.06 |

| Pair | Mean ELF where the density is least |
| --- | --- |
| Cu–Cl | 0.22 |
| Ag–Cl | 0.11 |
| Cu–Ag | 0.12 |
| Na–Cl | 0.02 |
| Li–Cl | 0.01 |
| Na–Cu | 0.02 |
| Li–Cu | 0.01 |
| Na–Ag | 0.01 |
| Na–Na | 0.02 |

Its maxima above 0.6 that lie over 0.45 Å from every nucleus mark bonding pairs, lone pairs, or the closed outer shell of an anion or a cation. One this close to a heavy atom can lie inside its core. In a void with almost no density the function is unreliable. Those over 0.5 Å beyond the nearest atom's covalent radius aren't listed. This is the highest beside each site.

| Nearest site | ELF | Fractional position | Distance (Å) | Next nearest | Its distance (Å) |
| --- | --- | --- | --- | --- | --- |
| Cl17 | 0.90 | 0.917 0.125 0.750 | 0.81 | Na13 | 2.00 |
| Cl18 | 0.90 | 0.271 0.350 0.075 | 0.78 | Na2 | 1.98 |
| Cl24 | 0.90 | 0.125 0.112 0.188 | 0.84 | Li2 | 1.69 |
| Cl14 | 0.90 | 0.229 0.375 0.662 | 0.77 | Na1 | 2.03 |
| Cl15 | 0.90 | 0.750 0.375 0.650 | 0.82 | Li4 | 1.77 |
| Cl21 | 0.90 | 0.604 0.125 0.175 | 0.82 | Na11 | 1.86 |
| Cl20 | 0.90 | 0.312 0.188 0.788 | 0.75 | Cu1 | 2.41 |
| Cl19 | 0.90 | 0.917 0.350 0.075 | 0.79 | Na2 | 1.94 |
| Cl11 | 0.89 | 0.062 0.850 0.912 | 0.78 | Li1 | 2.16 |
| Cl1 | 0.89 | 0.708 0.612 0.900 | 0.80 | Na4 | 1.94 |
| Cl3 | 0.89 | 0.229 0.875 0.150 | 0.82 | Li1 | 1.70 |
| Cl13 | 0.89 | 0.562 0.125 0.400 | 0.77 | Li2 | 1.80 |
| Cl10 | 0.89 | 0.562 0.912 0.838 | 0.78 | Na7 | 2.10 |
| Cl2 | 0.89 | 0.625 0.800 0.188 | 0.81 | Na6 | 1.98 |
| Cl6 | 0.89 | 0.354 0.862 0.462 | 0.79 | Li3 | 1.88 |
| Cl4 | 0.89 | 0.083 0.625 0.900 | 0.79 | Na4 | 1.93 |
| Cl22 | 0.88 | 0.458 0.288 0.338 | 0.83 | Li2 | 1.83 |
| Cl16 | 0.88 | 0.229 0.125 0.400 | 0.81 | Li2 | 1.81 |
| Cl23 | 0.88 | 0.958 0.300 0.350 | 0.78 | Na11 | 1.94 |
| Cl7 | 0.88 | 0.729 0.875 0.475 | 0.77 | Li3 | 1.89 |
| Cl12 | 0.88 | 0.979 0.625 0.675 | 0.79 | Na4 | 2.02 |
| Cl8 | 0.88 | 0.354 0.612 0.225 | 0.79 | Na6 | 2.02 |
| Cl5 | 0.88 | 0.938 0.625 0.325 | 0.81 | Na5 | 1.95 |
| Cl9 | 0.88 | 0.604 0.625 0.662 | 0.79 | Na4 | 1.99 |
| Ag2 | 0.63 | 0.792 0.825 0.025 | 0.55 | Cl1 | 2.07 |
| Ag1 | 0.63 | 0.479 0.125 0.650 | 0.51 | Cl20 | 2.15 |

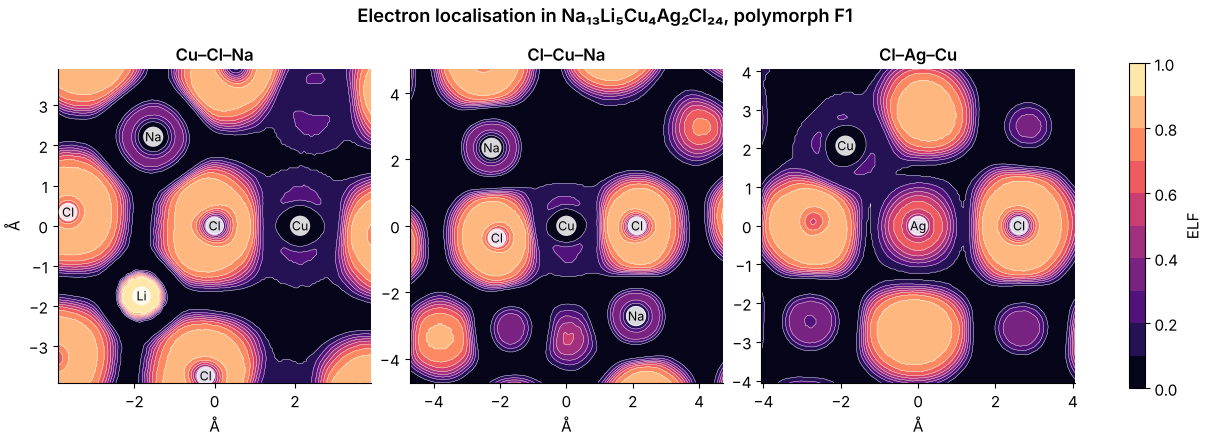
Ordering F1-172 (P1). The electron localisation function of the valence electrons in planes through Cu–Cl–Na, Cl–Cu–Na and Cl–Ag–Cu. Atoms within 0.35 Å of a plane are labelled, and values inside their cores mean nothing. Any specks or ragged edges where the density is low are numerical noise.

VASP averages an electron's electrostatic energy in the smooth density over a small sphere round each nucleus. Between atoms of one element, a lower energy tends to bind the core electrons more tightly. It isn't a core level, which also feels exchange and correlation, and the true shape of the atom's own shells inside its sphere. So calculated core levels can split by more or less. These are VASP's values in eV, with the atoms in order of atomic number.

```
 average (electrostatic) potential at core
       1 -43.5144       2 -43.4585       3 -43.6120       4 -43.5932       5 -43.5877
       6 -51.1916       7 -51.0184       8 -50.9168       9 -50.9921      10 -51.0201
      11 -50.9031      12 -51.3538      13 -51.1809      14 -51.0758      15 -51.0518
      16 -50.9965      17 -51.2791      18 -51.2330      19-150.9378      20-151.1524
      21-151.0672      22-150.7375      23-150.9237      24-151.2726      25-151.1009
      26-150.9647      27-151.0466      28-151.3044      29-151.6190      30-150.9960
      31-151.1835      32-151.6046      33-151.3772      34-151.1127      35-151.8440
      36-151.2801      37-150.9530      38-151.5320      39-151.4139      40-150.9758
      41-151.0204      42-151.5069      43 -60.9902      44 -60.7520      45 -61.0065
      46 -60.7647      47 -95.8628      48 -95.8390
```

| Site | Energy at the core (eV) | Below the element's mean (eV) | Madelung potential of the Bader charges (V) | Of the nominal charges (V) |
| --- | --- | --- | --- | --- |
| Na1 | -51.192 | +0.10 | -7.75 | -9.49 |
| Na2 | -51.018 | -0.07 | -7.93 | -9.71 |
| Na3 | -50.917 | -0.18 | -7.89 | -9.28 |
| Na4 | -50.992 | -0.10 | -7.86 | -9.35 |
| Na5 | -51.020 | -0.07 | -7.70 | -9.34 |
| Na6 | -50.903 | -0.19 | -7.78 | -9.14 |
| Na7 | -51.354 | +0.26 | -7.04 | -7.92 |
| Na8 | -51.181 | +0.09 | -7.55 | -8.82 |
| Na9 | -51.076 | -0.02 | -7.61 | -8.91 |
| Na10 | -51.052 | -0.04 | -7.69 | -9.30 |
| Na11 | -50.996 | -0.10 | -7.89 | -9.70 |
| Na12 | -51.279 | +0.19 | -7.04 | -8.11 |
| Na13 | -51.233 | +0.14 | -7.44 | -8.69 |
| Li1 | -43.514 | -0.04 | -8.49 | -9.38 |
| Li2 | -43.459 | -0.09 | -9.04 | -10.60 |
| Li3 | -43.612 | +0.06 | -8.63 | -9.93 |
| Li4 | -43.593 | +0.04 | -8.83 | -10.48 |
| Li5 | -43.588 | +0.03 | -9.10 | -10.77 |
| Cu1 | -60.990 | +0.11 | -6.32 | -9.48 |
| Cu2 | -60.752 | -0.13 | -6.52 | -9.36 |
| Cu3 | -61.007 | +0.13 | -6.28 | -8.80 |
| Cu4 | -60.765 | -0.11 | -6.85 | -9.28 |
| Ag1 | -95.863 | +0.01 | -5.49 | -8.19 |
| Ag2 | -95.839 | -0.01 | -5.23 | -7.78 |
| Cl1 | -150.938 | -0.27 | +7.02 | +9.11 |
| Cl2 | -151.152 | -0.05 | +8.11 | +9.52 |
| Cl3 | -151.067 | -0.14 | +8.14 | +9.36 |
| Cl4 | -150.738 | -0.47 | +8.12 | +9.29 |
| Cl5 | -150.924 | -0.28 | +8.15 | +8.85 |
| Cl6 | -151.273 | +0.07 | +8.07 | +9.74 |
| Cl7 | -151.101 | -0.10 | +8.55 | +9.53 |
| Cl8 | -150.965 | -0.24 | +8.30 | +9.01 |
| Cl9 | -151.047 | -0.16 | +8.29 | +9.16 |
| Cl10 | -151.304 | +0.10 | +7.44 | +10.11 |
| Cl11 | -151.619 | +0.41 | +7.63 | +10.54 |
| Cl12 | -150.996 | -0.21 | +8.29 | +9.00 |
| Cl13 | -151.184 | -0.02 | +7.80 | +9.01 |
| Cl14 | -151.605 | +0.40 | +7.02 | +9.39 |
| Cl15 | -151.377 | +0.17 | +6.66 | +9.25 |
| Cl16 | -151.113 | -0.09 | +7.73 | +9.06 |
| Cl17 | -151.844 | +0.64 | +6.69 | +10.72 |
| Cl18 | -151.280 | +0.07 | +6.37 | +8.95 |
| Cl19 | -150.953 | -0.25 | +6.52 | +8.70 |
| Cl20 | -151.532 | +0.33 | +6.19 | +9.95 |
| Cl21 | -151.414 | +0.21 | +7.25 | +9.26 |
| Cl22 | -150.976 | -0.23 | +8.14 | +8.36 |
| Cl23 | -151.020 | -0.18 | +8.17 | +8.50 |
| Cl24 | -151.507 | +0.30 | +6.68 | +9.46 |

The Madelung potentials are Ewald sums over point charges at the other nuclei. A higher one binds electrons more tightly, but it leaves out the atom's own charge and the shapes of its neighbours, so it need not follow small shifts. Their energy, E = ½ Σ qV, is -3.09 eV per atom with the Bader charges and -4.64 with the nominal ones.

### Means over the orderings

The weights are scaled to add to one: 0.589 and 0.411. The spread is the weighted standard deviation.

| Element | Bader charge (e) | Spread between orderings (e) | Volume (Å³) |
| --- | --- | --- | --- |
| Na | +0.870 | 0.000 | 8.78 |
| Li | +0.918 | 0.001 | 3.85 |
| Cu | +0.603 | 0.004 | 15.49 |
| Ag | +0.573 | 0.003 | 19.09 |
| Cl | -0.811 | 0.001 | 30.79 |

| Pair | Distance (Å) | Least density (e/Å³) | Orderings that have it |
| --- | --- | --- | --- |
| Cu–Cl | 2.282 | 0.489 | F1-1 (P1) and F1-172 (P1) |
| Ag–Cl | 2.757 | 0.235 | F1-1 (P1) and F1-172 (P1) |
| Cu–Ag | 2.805 | 0.181 | F1-1 (P1) and F1-172 (P1) |
| Cu–Cu | 2.864 | 0.139 | F1-1 (P1) |
| Na–Cl | 2.752 | 0.092 | F1-1 (P1) and F1-172 (P1) |
| Li–Cl | 2.623 | 0.068 | F1-1 (P1) and F1-172 (P1) |
| Li–Cu | 3.094 | 0.038 | F1-1 (P1) and F1-172 (P1) |
| Na–Ag | 3.771 | 0.032 | F1-1 (P1) and F1-172 (P1) |
| Na–Na | 3.804 | 0.029 | F1-1 (P1) and F1-172 (P1) |
| Na–Cu | 3.250 | 0.045 | F1-172 (P1) |

## Thermal expansion and heat capacity of polymorph F1

The phonons here are calculated in the learned interatomic potential that was used for the structure search.

A harmonic crystal doesn't expand. A real one does because its frequencies change with strain, so that straining it can lower the phonons' free energy at the cost of some elastic energy. Two routes are taken. The first expands to first order about the static structure, which gives every direction. The second finds the least of the free energy over several volumes, which also gives the bulk modulus against temperature, but it keeps the static shape of the cell at each volume. Neither includes the change of frequency that the phonons' own amplitudes bring.

Polymorph F1 is an ensemble of orderings. The values are for ordering F1-1 (P1, 48 atoms) and ordering F1-172 (P1, 48 atoms), which stand for 55% and 38% of its weight at 300 K, each for itself and for any uncalculated orderings that are assigned to it. Its values are their averages with those weights, scaled to add up to one, at every temperature, and a spread is their weighted standard deviation. Each is a periodic ordering, so disorder within a crystal isn't included.

### Ordering F1-1

The ordering (P1, 48 atoms) was taken from DFT and relaxed again in the learned potential, since phonons need a structure at rest in the forces that are used. Its volume went from 20.242 to 20.495 Å³ per atom, a change of 1.2%, and the furthest that an atom moved within the cell was 0.360 Å. The conventional cell is then a = 7.774, b = 12.152 and c = 12.275 Å, with α = 101.8°, β = 108.4° and γ = 108.3°.

The force constants come from moving each of the 48 atoms of the primitive cell by ±0.02 Å along three axes, in a supercell of 336 atoms whose shortest repeat is 19.0 Å. On a mesh of 10×6×6 wave vectors, which avoids Γ, the frequencies reach 10.57 THz and average 4.55 THz. The lowest is 0.18 THz, so none is imaginary.

The mesh's modes are spread as follows, per atom of the crystal. Each mode is divided among the elements by their shares of its kinetic energy.

| Frequency (THz) | All | Li | Na | Cl | Cu | Ag |
| --- | --- | --- | --- | --- | --- | --- |
| 0.00 to 0.35 | 0.0010 | 0.0000 | 0.0002 | 0.0005 | 0.0002 | 0.0001 |
| 0.35 to 0.71 | 0.0317 | 0.0004 | 0.0013 | 0.0049 | 0.0218 | 0.0033 |
| 0.71 to 1.06 | 0.0755 | 0.0007 | 0.0030 | 0.0117 | 0.0512 | 0.0089 |
| 1.06 to 1.41 | 0.1163 | 0.0009 | 0.0052 | 0.0217 | 0.0598 | 0.0288 |
| 1.41 to 1.76 | 0.0912 | 0.0014 | 0.0078 | 0.0284 | 0.0193 | 0.0343 |
| 1.76 to 2.12 | 0.1083 | 0.0025 | 0.0146 | 0.0509 | 0.0228 | 0.0176 |
| 2.12 to 2.47 | 0.1237 | 0.0036 | 0.0233 | 0.0740 | 0.0136 | 0.0093 |
| 2.47 to 2.82 | 0.1384 | 0.0047 | 0.0306 | 0.0932 | 0.0056 | 0.0043 |
| 2.82 to 3.17 | 0.1556 | 0.0053 | 0.0363 | 0.1081 | 0.0031 | 0.0028 |
| 3.17 to 3.53 | 0.1681 | 0.0060 | 0.0368 | 0.1201 | 0.0026 | 0.0026 |
| 3.53 to 3.88 | 0.1646 | 0.0063 | 0.0378 | 0.1161 | 0.0022 | 0.0023 |
| 3.88 to 4.23 | 0.1662 | 0.0086 | 0.0372 | 0.1156 | 0.0023 | 0.0025 |
| 4.23 to 4.58 | 0.1714 | 0.0109 | 0.0459 | 0.1101 | 0.0023 | 0.0023 |
| 4.58 to 4.94 | 0.1866 | 0.0169 | 0.0685 | 0.0984 | 0.0017 | 0.0011 |
| 4.94 to 5.29 | 0.1920 | 0.0195 | 0.0833 | 0.0868 | 0.0014 | 0.0010 |
| 5.29 to 5.64 | 0.2160 | 0.0200 | 0.0972 | 0.0959 | 0.0015 | 0.0014 |
| 5.64 to 5.99 | 0.1896 | 0.0178 | 0.0847 | 0.0849 | 0.0014 | 0.0009 |
| 5.99 to 6.35 | 0.1554 | 0.0192 | 0.0713 | 0.0632 | 0.0013 | 0.0004 |
| 6.35 to 6.70 | 0.1304 | 0.0241 | 0.0575 | 0.0476 | 0.0009 | 0.0003 |
| 6.70 to 7.05 | 0.0640 | 0.0226 | 0.0237 | 0.0170 | 0.0005 | 0.0002 |
| 7.05 to 7.40 | 0.0520 | 0.0180 | 0.0140 | 0.0193 | 0.0007 | 0.0001 |
| 7.40 to 7.76 | 0.0596 | 0.0166 | 0.0109 | 0.0309 | 0.0010 | 0.0002 |
| 7.76 to 8.11 | 0.0510 | 0.0168 | 0.0080 | 0.0246 | 0.0015 | 0.0001 |
| 8.11 to 8.46 | 0.0476 | 0.0195 | 0.0055 | 0.0193 | 0.0032 | 0.0001 |
| 8.46 to 8.81 | 0.0412 | 0.0173 | 0.0038 | 0.0156 | 0.0045 | 0.0001 |
| 8.81 to 9.17 | 0.0369 | 0.0135 | 0.0019 | 0.0143 | 0.0072 | 0.0000 |
| 9.17 to 9.52 | 0.0339 | 0.0123 | 0.0017 | 0.0133 | 0.0066 | 0.0000 |
| 9.52 to 9.87 | 0.0109 | 0.0069 | 0.0007 | 0.0025 | 0.0008 | 0.0000 |
| 10.22 to 10.58 | 0.0208 | 0.0005 | 0.0001 | 0.0111 | 0.0091 | 0.0000 |

#### Heat capacity and entropy

With x = hν/kT, a mode adds k·x²eˣ/(eˣ − 1)² to the heat capacity, k[x/(eˣ − 1) − ln(1 − e⁻ˣ)] to the entropy, and hν/2 + kT ln(1 − e⁻ˣ) to the free energy. These are averaged over the mesh, and given per atom. The mean square frequency is 25.20 THz², which corresponds to a Debye temperature of (h/k)·√(5⟨ν²⟩/3) = 311 K.

| T (K) | Free energy (meV) | Energy (meV) | Entropy (k) | Cv (k) | Cv (J/(g K)) |
| --- | --- | --- | --- | --- | --- |
| 0 | 28.24 | 28.24 | 0.0000 | 0.0000 | 0.0000 |
| 30 | 28.04 | 28.66 | 0.2414 | 0.4678 | 0.1129 |
| 40 | 27.76 | 29.18 | 0.4128 | 0.7399 | 0.1785 |
| 50 | 27.32 | 29.94 | 0.6078 | 1.0175 | 0.2455 |
| 75 | 25.45 | 32.81 | 1.1393 | 1.6139 | 0.3894 |
| 100 | 22.42 | 36.76 | 1.6639 | 2.0245 | 0.4884 |
| 125 | 18.31 | 41.43 | 2.1466 | 2.2930 | 0.5532 |
| 150 | 13.21 | 46.57 | 2.5815 | 2.4708 | 0.5961 |
| 200 | 0.43 | 57.72 | 3.3240 | 2.6771 | 0.6458 |
| 250 | −15.25 | 69.51 | 3.9341 | 2.7849 | 0.6718 |
| 300 | −33.34 | 81.65 | 4.4479 | 2.8472 | 0.6869 |
| 350 | −53.48 | 94.01 | 4.8899 | 2.8862 | 0.6963 |
| 400 | −75.40 | 106.50 | 5.2771 | 2.9120 | 0.7025 |
| 450 | −98.89 | 119.09 | 5.6212 | 2.9301 | 0.7069 |
| 500 | −123.79 | 131.74 | 5.9306 | 2.9431 | 0.7100 |
| 600 | −177.28 | 157.19 | 6.4688 | 2.9602 | 0.7142 |
| 700 | −235.04 | 182.74 | 6.9260 | 2.9707 | 0.7167 |
| 800 | −296.47 | 208.37 | 7.3232 | 2.9775 | 0.7183 |
| 900 | −361.12 | 234.05 | 7.6742 | 2.9822 | 0.7195 |
| 1000 | −428.63 | 259.77 | 7.9885 | 2.9856 | 0.7203 |

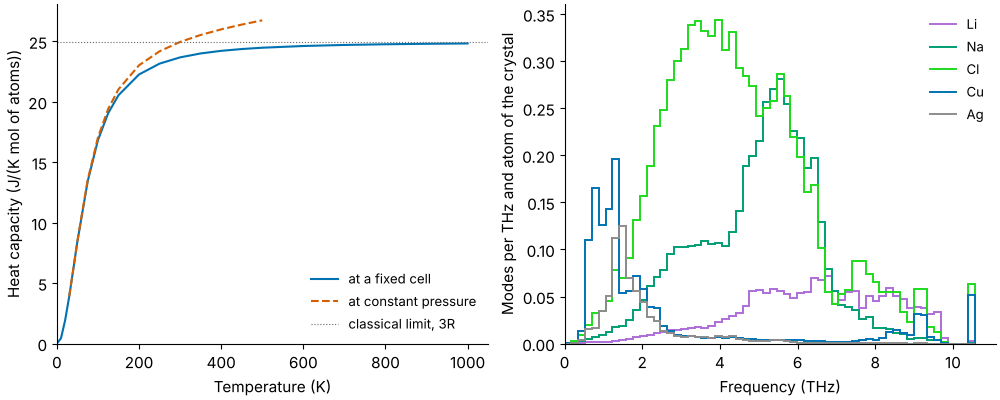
The lattice's heat capacity in ordering F1-1 (left), and the density of the phonons from which it comes, divided among the elements by their shares of each mode's kinetic energy (right). The curve at constant pressure ends before the strain from warming passes 1.7% in the mean or 3% in one direction.

#### Stiffness

The cell was strained by ±0.6% in each of the six Voigt directions, with shears as engineering strains, and its atoms were relaxed each time. x, y and z are the Cartesian axes in which the conventional cell's unit vectors are a = (1.000, 0.000, 0.000), b = (−0.314, 0.949, 0.000), c = (−0.315, −0.320, 0.894). Stresses are in GPa, and positive in tension.

| Strain | xx | yy | zz | yz | xz | xy | Energy (meV/atom) | Largest shift (Å) |
| --- | --- | --- | --- | --- | --- | --- | --- | --- |
| +xx | 0.275 | 0.105 | 0.133 | −0.013 | 0.000 | −0.003 | 0.105 | 0.039 |
| −xx | −0.288 | −0.107 | −0.143 | 0.015 | 0.001 | 0.004 | 0.110 | 0.046 |
| +yy | 0.103 | 0.279 | 0.124 | −0.008 | −0.001 | 0.002 | 0.108 | 0.021 |
| −yy | −0.108 | −0.296 | −0.127 | 0.004 | 0.001 | −0.002 | 0.112 | 0.022 |
| +zz | 0.134 | 0.123 | 0.316 | −0.015 | 0.001 | 0.001 | 0.122 | 0.034 |
| −zz | −0.142 | −0.128 | −0.330 | 0.019 | −0.001 | 0.000 | 0.126 | 0.027 |
| +yz | −0.015 | −0.007 | −0.017 | 0.082 | −0.001 | 0.002 | 0.032 | 0.016 |
| −yz | 0.014 | 0.006 | 0.016 | −0.084 | 0.001 | −0.002 | 0.032 | 0.015 |
| +xz | −0.002 | −0.002 | −0.001 | −0.001 | 0.088 | −0.006 | 0.034 | 0.016 |
| −xz | −0.001 | 0.000 | −0.003 | 0.001 | −0.088 | 0.006 | 0.034 | 0.015 |
| +xy | −0.003 | 0.001 | −0.001 | 0.002 | −0.006 | 0.079 | 0.030 | 0.015 |
| −xy | 0.004 | −0.003 | −0.001 | −0.002 | 0.006 | −0.079 | 0.030 | 0.019 |

Each column of the stiffness is the difference between two such stresses over 0.012. So C₁₁ = (0.275 − (−0.288))/0.012 = 47.0 GPa. Making the matrix symmetric and giving it the relaxed structure's symmetry changes no entry by more than 0.1 GPa.

| C (GPa) | xx | yy | zz | yz | xz | xy |
| --- | --- | --- | --- | --- | --- | --- |
| xx | 47.0 | 17.6 | 23.0 | −2.3 | −0.1 | −0.6 |
| yy | 17.6 | 47.9 | 20.9 | −1.1 | −0.1 | 0.3 |
| zz | 23.0 | 20.9 | 53.9 | −2.8 | 0.1 | 0.0 |
| yz | −2.3 | −1.1 | −2.8 | 13.9 | −0.2 | 0.4 |
| xz | −0.1 | −0.1 | 0.1 | −0.2 | 14.6 | −1.0 |
| xy | −0.6 | 0.3 | 0.0 | 0.4 | −1.0 | 13.1 |

Its least eigenvalue is 12.5 GPa, so it resists every strain. Its inverse is the compliance S, and one over the sum of S's upper left nine entries is the static bulk modulus under even pressure, 29.6 GPa.

#### Grüneisen parameters

The force constants were calculated again in each of the twelve strained cells. A mode with eigenvector e and angular frequency ω then has γᵢ = −⟨e|∂D/∂εᵢ|e⟩/(2ω²) = −∂ln ω/∂εᵢ, where D is the dynamical matrix, and its volume parameter is the mean of γ along x, y and z. The optical modes at Γ are these. Modes within 0.005 THz share their mean. No separate long-range electric term is added to the phonons, so the splitting of longitudinal from transverse optical modes is missing at Γ and rough near it.

| Mode | THz | Mostly | γ xx | γ yy | γ zz | γ volume |
| --- | --- | --- | --- | --- | --- | --- |
| 4 | 0.63 | Cu 76% | −22.65 | 4.38 | 23.56 | 1.76 |
| 5 | 0.78 | Cu 81% | −0.52 | 1.45 | 2.94 | 1.29 |
| 6 | 0.90 | Cu 86% | −2.01 | −2.17 | 2.49 | −0.56 |
| 7 | 0.99 | Cu 89% | −3.88 | −0.18 | 5.68 | 0.54 |
| 8 | 1.16 | Cu 53% | 0.59 | −0.88 | 0.93 | 0.21 |
| 9 | 1.27 | Cu 81% | −2.26 | −0.58 | 1.14 | −0.57 |
| 10 | 1.33 | Cu 52% | −0.42 | 0.68 | 1.25 | 0.50 |
| 11 | 1.34 | Ag 47% | 0.70 | 0.79 | 1.99 | 1.16 |
| 12 | 1.38 | Cu 43% | −0.93 | 0.63 | 0.18 | −0.04 |
| 13 | 1.46 | Ag 51% | 0.44 | −0.26 | 0.72 | 0.30 |
| 14 | 1.54 | Ag 37% | 0.48 | 2.54 | 0.01 | 1.01 |
| 15 | 1.64 | Ag 43% | 0.75 | −0.28 | 1.47 | 0.64 |
| 16 | 1.74 | Cu 39% | 0.74 | 0.57 | 1.28 | 0.86 |
| 17 | 1.85 | Ag 43% | −0.25 | 1.48 | 0.68 | 0.64 |
| 18 | 1.91 | Cl 44% | 0.84 | 1.47 | 2.40 | 1.57 |
| 19 | 1.97 | Cl 54% | 1.14 | 1.21 | 2.47 | 1.60 |
| 20 | 2.02 | Cl 43% | 1.24 | 0.38 | 0.55 | 0.72 |
| 21 | 2.04 | Cl 61% | 0.67 | 3.38 | 2.23 | 2.09 |
| 22 | 2.13 | Cl 66% | 0.41 | 1.14 | 1.09 | 0.88 |
| 23 | 2.19 | Cl 66% | 1.13 | 1.61 | 1.74 | 1.50 |
| 24 | 2.23 | Cl 65% | 1.13 | 1.93 | 2.02 | 1.69 |
| 25 | 2.32 | Cl 44% | 1.86 | 1.01 | 1.06 | 1.31 |
| 26 | 2.36 | Cl 63% | 1.17 | 3.10 | 1.35 | 1.87 |
| 27 | 2.44 | Cl 68% | 1.21 | 1.31 | 1.62 | 1.38 |
| 28 | 2.45 | Cl 67% | 1.33 | 1.45 | 1.53 | 1.44 |
| 29 | 2.51 | Cl 71% | 3.03 | 1.61 | 2.25 | 2.30 |
| 30 | 2.57 | Cl 64% | 0.41 | 3.77 | 1.86 | 2.01 |
| 31 | 2.64 | Cl 63% | 2.73 | 0.78 | 2.65 | 2.05 |
| 32 | 2.69 | Cl 74% | 1.17 | 3.04 | 1.65 | 1.95 |
| 33 | 2.73 | Cl 65% | 1.35 | 1.99 | 2.51 | 1.95 |
| 34 | 2.77 | Cl 67% | 0.75 | 1.51 | 1.04 | 1.10 |
| 35 | 2.85 | Cl 67% | 2.51 | 1.52 | 1.67 | 1.90 |
| 36 | 2.93 | Cl 73% | 1.63 | 3.16 | 2.13 | 2.31 |
| 37 | 2.98 | Cl 73% | 2.33 | 1.49 | 2.08 | 1.97 |
| 38 | 3.03 | Cl 67% | 1.57 | 1.76 | 1.34 | 1.56 |
| 39 | 3.06 | Cl 70% | 2.80 | 0.92 | 2.39 | 2.04 |
| 40 | 3.12 | Cl 70% | 1.54 | 1.55 | 1.78 | 1.62 |
| 41 | 3.18 | Cl 70% | 2.74 | 2.85 | 1.42 | 2.33 |
| 42 | 3.21 | Cl 70% | 1.08 | 1.59 | 1.48 | 1.38 |
| 43 | 3.28 | Cl 77% | 0.84 | 2.42 | 1.08 | 1.45 |
| 44 | 3.33 | Cl 78% | 1.43 | 2.14 | 1.49 | 1.68 |
| 45 | 3.38 | Cl 71% | 2.30 | 2.31 | 1.96 | 2.19 |
| 46 | 3.46 | Cl 75% | 1.65 | 1.34 | 1.64 | 1.54 |
| 47 | 3.47 | Cl 78% | 1.98 | 0.84 | 2.38 | 1.74 |
| 48 | 3.55 | Cl 73% | 1.53 | 1.69 | 1.43 | 1.55 |
| 49 | 3.56 | Cl 68% | 1.37 | 1.71 | 1.68 | 1.59 |
| 50 | 3.58 | Cl 68% | 2.53 | 1.35 | 1.97 | 1.95 |
| 51 | 3.62 | Cl 61% | 1.06 | 2.36 | 1.19 | 1.54 |
| 52 | 3.67 | Cl 65% | 1.08 | 1.78 | 1.23 | 1.36 |
| 53 | 3.72 | Cl 68% | 1.23 | 1.17 | 1.77 | 1.39 |
| 54 | 3.75 | Cl 70% | 1.38 | 2.22 | 1.10 | 1.57 |
| 55 | 3.82 | Cl 65% | 1.38 | 1.77 | 1.55 | 1.57 |
| 56 | 3.83 | Cl 73% | 1.52 | 1.39 | 1.80 | 1.57 |
| 57 | 3.90 | Cl 70% | 1.26 | 1.64 | 1.64 | 1.51 |
| 58 | 3.95 | Cl 66% | 1.40 | 1.29 | 1.78 | 1.49 |
| 59 | 4.00 | Cl 61% | 2.41 | 1.41 | 1.99 | 1.94 |
| 60 | 4.06 | Cl 75% | 1.48 | 1.91 | 1.75 | 1.71 |
| 61 | 4.08 | Cl 68% | 0.97 | 2.58 | 1.27 | 1.61 |
| 62 | 4.12 | Cl 67% | 1.47 | 1.40 | 1.62 | 1.50 |
| 63 | 4.18 | Cl 71% | 1.34 | 2.03 | 1.56 | 1.64 |
| 64 | 4.20 | Cl 68% | 1.39 | 0.94 | 2.15 | 1.49 |
| 65 | 4.21 | Cl 79% | 1.30 | 2.89 | 1.21 | 1.80 |
| 66 | 4.26 | Cl 77% | 1.01 | 2.45 | 1.38 | 1.61 |
| 67 | 4.31 | Cl 74% | 1.40 | 1.69 | 1.69 | 1.59 |
| 68 | 4.32 | Cl 62% | 1.56 | 1.20 | 1.73 | 1.50 |
| 69 | 4.40 | Cl 64% | 1.48 | 1.38 | 1.53 | 1.46 |
| 70 | 4.43 | Cl 63% | 1.62 | 2.14 | 1.97 | 1.91 |
| 71 | 4.47 | Cl 50% | 1.16 | 2.32 | 1.36 | 1.61 |
| 72 | 4.49 | Cl 64% | 1.33 | 0.99 | 2.02 | 1.45 |
| 73 | 4.54 | Cl 54% | 1.59 | 2.22 | 1.75 | 1.85 |
| 74 | 4.56 | Cl 51% | 1.49 | 1.79 | 1.58 | 1.62 |
| 75 | 4.60 | Cl 61% | 1.37 | 1.86 | 1.51 | 1.58 |
| 76 | 4.65 | Cl 49% | 0.78 | 3.28 | 2.36 | 2.14 |
| 77 | 4.69 | Cl 61% | 1.41 | 1.94 | 1.82 | 1.73 |
| 78 | 4.75 | Cl 48% | 1.10 | 2.37 | 1.38 | 1.61 |
| 79 | 4.84 | Cl 53% | 2.11 | 1.58 | 1.76 | 1.82 |
| 80 | 4.86 | Cl 47% | 1.90 | 2.33 | 1.81 | 2.01 |
| 81 | 4.87 | Cl 45% | 1.10 | 3.24 | 1.53 | 1.96 |
| 82 | 4.90 | Cl 47% | 1.63 | 2.27 | 1.45 | 1.78 |
| 83 | 4.94 | Cl 49% | 1.51 | 3.88 | 1.47 | 2.29 |
| 84 | 5.02 | Cl 47% | 2.05 | 2.51 | 1.86 | 2.14 |
| 85 | 5.06 | Na 57% | 2.79 | 1.33 | 3.05 | 2.39 |
| 86 | 5.07 | Na 44% | 1.34 | 3.17 | 1.59 | 2.03 |
| 87 | 5.12 | Na 52% | 2.13 | 2.05 | 2.39 | 2.19 |
| 88 | 5.15 | Cl 51% | 1.58 | 2.32 | 2.14 | 2.02 |
| 89 | 5.19 | Na 42% | 1.80 | 2.73 | 1.60 | 2.04 |
| 90 | 5.24 | Cl 43% | 2.00 | 2.70 | 2.02 | 2.24 |
| 91 | 5.29 | Na 54% | 2.33 | 2.14 | 2.03 | 2.17 |
| 92 | 5.30 | Cl 47% | 2.10 | 1.82 | 2.03 | 1.98 |
| 93 | 5.33 | Na 51% | 1.77 | 2.90 | 2.08 | 2.25 |
| 94 | 5.35 | Na 54% | 2.52 | 1.81 | 2.79 | 2.38 |
| 95 | 5.39 | Na 47% | 2.14 | 2.41 | 2.10 | 2.22 |
| 96 | 5.46 | Na 52% | 2.38 | 1.50 | 2.74 | 2.20 |
| 97 | 5.47 | Cl 46% | 2.28 | 2.38 | 2.04 | 2.24 |
| 98 | 5.48 | Cl 52% | 1.92 | 2.06 | 2.14 | 2.04 |
| 99 | 5.50 | Cl 47% | 2.25 | 1.94 | 2.42 | 2.20 |
| 100 | 5.54 | Na 57% | 2.54 | 1.51 | 2.83 | 2.29 |
| 101 | 5.58 | Cl 53% | 2.36 | 1.69 | 2.25 | 2.10 |
| 102 | 5.61 | Cl 48% | 1.75 | 2.42 | 1.80 | 1.99 |
| 103 | 5.64 | Na 43% | 2.18 | 3.17 | 2.22 | 2.53 |
| 104 | 5.70 | Cl 50% | 2.09 | 2.10 | 2.25 | 2.15 |
| 105 | 5.73 | Cl 54% | 2.25 | 1.86 | 2.27 | 2.13 |
| 106 | 5.74 | Cl 64% | 1.99 | 1.66 | 1.90 | 1.85 |
| 107 | 5.78 | Cl 44% | 2.08 | 1.95 | 2.39 | 2.14 |
| 108 | 5.88 | Cl 47% | 2.16 | 1.68 | 2.46 | 2.10 |
| 109 | 5.93 | Cl 47% | 2.63 | 1.39 | 2.38 | 2.13 |
| 110 | 5.94 | Cl 51% | 2.93 | 0.89 | 2.54 | 2.12 |
| 111 | 6.00 | Cl 54% | 1.67 | 2.01 | 1.95 | 1.88 |
| 112 | 6.07 | Na 42% | 2.75 | 1.22 | 2.76 | 2.24 |
| 113 | 6.09 | Na 56% | 3.30 | 0.60 | 2.74 | 2.21 |
| 114 | 6.13 | Cl 47% | 2.22 | 1.31 | 2.58 | 2.04 |
| 115 | 6.16 | Na 53% | 2.58 | 1.04 | 2.70 | 2.11 |
| 116 | 6.23 | Na 50% | 1.66 | 1.65 | 1.88 | 1.73 |
| 117 | 6.26 | Na 38% | 1.77 | 2.02 | 2.10 | 1.96 |
| 118 | 6.32 | Cl 36% | 1.89 | 1.55 | 2.36 | 1.93 |
| 119 | 6.37 | Na 45% | 2.33 | 1.31 | 2.40 | 2.01 |
| 120 | 6.41 | Na 50% | 1.73 | 1.65 | 1.98 | 1.78 |
| 121 | 6.49 | Na 50% | 3.06 | 0.70 | 3.00 | 2.26 |
| 122 | 6.53 | Na 50% | 3.23 | 0.72 | 2.63 | 2.20 |
| 123 | 6.59 | Na 45% | 1.34 | 1.05 | 1.77 | 1.39 |
| 124 | 6.70 | Cl 36% | 1.28 | 1.77 | 1.70 | 1.59 |
| 125 | 6.79 | Na 48% | 1.62 | 1.36 | 1.47 | 1.48 |
| 126 | 6.82 | Na 41% | 1.46 | 1.48 | 1.79 | 1.58 |
| 127 | 6.93 | Li 40% | 1.63 | 1.17 | 1.95 | 1.58 |
| 128 | 7.10 | Li 46% | 1.11 | 1.39 | 1.10 | 1.20 |
| 129 | 7.26 | Li 50% | 0.95 | 1.84 | 1.02 | 1.27 |
| 130 | 7.33 | Cl 42% | 0.99 | 1.11 | 1.17 | 1.09 |
| 131 | 7.46 | Cl 51% | 0.93 | 1.06 | 1.72 | 1.24 |
| 132 | 7.53 | Cl 41% | 1.13 | 1.43 | 0.97 | 1.18 |
| 133 | 7.63 | Cl 79% | 0.75 | 1.03 | 1.62 | 1.13 |
| 134 | 7.86 | Cl 41% | 1.07 | 1.41 | 1.19 | 1.22 |
| 135 | 7.96 | Cl 56% | 0.80 | 0.44 | 1.63 | 0.96 |
| 136 | 8.09 | Li 62% | 1.17 | 1.41 | 1.34 | 1.31 |
| 137 | 8.30 | Li 48% | 1.21 | 0.71 | 1.95 | 1.29 |
| 138 | 8.42 | Cl 58% | 0.31 | 1.42 | 1.49 | 1.07 |
| 139 | 8.67 | Li 65% | 0.67 | 1.15 | 1.10 | 0.97 |
| 140 | 9.03 | Li 43% | 1.12 | 1.15 | 1.01 | 1.09 |
| 141 | 9.09 | Cl 46% | 0.63 | 1.17 | 1.29 | 1.03 |
| 142 | 9.23 | Cl 42% | 0.66 | 1.51 | 0.77 | 0.98 |
| 143 | 9.38 | Li 50% | 0.61 | 1.26 | 0.79 | 0.89 |
| 144 | 10.51 | Cl 54% | 0.06 | −0.72 | 2.06 | 0.47 |

Over the whole mesh, with the branches numbered by frequency at each wave vector:

| Branch | Range (THz) | Mean γ | Its standard deviation | Heat capacity at 300 K (k) | Mostly |
| --- | --- | --- | --- | --- | --- |
| 1 | 0.18 to 0.59 | 2.32 | 0.64 | 0.999 | Cu 73% |
| 2 | 0.24 to 0.75 | 1.66 | 0.51 | 0.999 | Cu 71% |
| 3 | 0.44 to 0.88 | 0.59 | 0.81 | 0.999 | Cu 73% |
| 4 | 0.63 to 1.05 | 0.85 | 0.64 | 0.998 | Cu 61% |
| 5 | 0.78 to 1.11 | 0.75 | 0.39 | 0.998 | Cu 61% |
| 6 | 0.90 to 1.20 | 0.59 | 0.37 | 0.998 | Cu 61% |
| 7 | 0.98 to 1.27 | 0.61 | 0.41 | 0.997 | Cu 57% |
| 8 | 1.14 to 1.33 | 0.51 | 0.55 | 0.997 | Cu 51% |
| 9 | 1.22 to 1.36 | 0.30 | 0.58 | 0.996 | Cu 57% |
| 10 | 1.27 to 1.42 | 0.74 | 0.48 | 0.996 | Cu 43% |
| 11 | 1.31 to 1.49 | 0.89 | 0.50 | 0.996 | Ag 39% |
| 12 | 1.36 to 1.58 | 0.80 | 0.32 | 0.995 | Ag 47% |
| 13 | 1.44 to 1.66 | 1.07 | 0.29 | 0.995 | Ag 44% |
| 14 | 1.51 to 1.74 | 1.06 | 0.23 | 0.994 | Cl 34% |
| 15 | 1.60 to 1.81 | 1.26 | 0.28 | 0.994 | Cl 40% |
| 16 | 1.66 to 1.89 | 1.27 | 0.32 | 0.993 | Cl 44% |
| 17 | 1.75 to 1.97 | 1.38 | 0.26 | 0.993 | Cl 43% |
| 18 | 1.82 to 2.03 | 1.34 | 0.25 | 0.992 | Cl 43% |
| 19 | 1.89 to 2.09 | 1.36 | 0.27 | 0.992 | Cl 49% |
| 20 | 1.95 to 2.16 | 1.40 | 0.21 | 0.991 | Cl 53% |
| 21 | 2.03 to 2.23 | 1.40 | 0.23 | 0.990 | Cl 56% |
| 22 | 2.10 to 2.28 | 1.42 | 0.23 | 0.990 | Cl 57% |
| 23 | 2.14 to 2.31 | 1.52 | 0.24 | 0.989 | Cl 58% |
| 24 | 2.23 to 2.39 | 1.49 | 0.26 | 0.989 | Cl 59% |
| 25 | 2.30 to 2.46 | 1.42 | 0.24 | 0.988 | Cl 60% |
| 26 | 2.32 to 2.50 | 1.52 | 0.29 | 0.988 | Cl 62% |
| 27 | 2.38 to 2.56 | 1.61 | 0.34 | 0.987 | Cl 66% |
| 28 | 2.46 to 2.60 | 1.71 | 0.30 | 0.986 | Cl 67% |
| 29 | 2.52 to 2.67 | 1.64 | 0.30 | 0.986 | Cl 67% |
| 30 | 2.57 to 2.72 | 1.68 | 0.30 | 0.985 | Cl 68% |
| 31 | 2.62 to 2.78 | 1.57 | 0.27 | 0.985 | Cl 67% |
| 32 | 2.67 to 2.82 | 1.63 | 0.33 | 0.984 | Cl 68% |
| 33 | 2.70 to 2.85 | 1.66 | 0.30 | 0.983 | Cl 68% |
| 34 | 2.77 to 2.90 | 1.67 | 0.30 | 0.983 | Cl 69% |
| 35 | 2.82 to 2.95 | 1.65 | 0.28 | 0.982 | Cl 69% |
| 36 | 2.88 to 3.01 | 1.60 | 0.28 | 0.982 | Cl 69% |
| 37 | 2.94 to 3.06 | 1.63 | 0.25 | 0.981 | Cl 70% |
| 38 | 2.98 to 3.13 | 1.61 | 0.27 | 0.980 | Cl 70% |
| 39 | 3.02 to 3.18 | 1.66 | 0.25 | 0.980 | Cl 70% |
| 40 | 3.09 to 3.20 | 1.67 | 0.24 | 0.979 | Cl 70% |
| 41 | 3.13 to 3.25 | 1.67 | 0.26 | 0.979 | Cl 71% |
| 42 | 3.16 to 3.29 | 1.64 | 0.24 | 0.978 | Cl 71% |
| 43 | 3.19 to 3.34 | 1.65 | 0.24 | 0.978 | Cl 72% |
| 44 | 3.24 to 3.40 | 1.66 | 0.22 | 0.977 | Cl 72% |
| 45 | 3.27 to 3.43 | 1.63 | 0.21 | 0.976 | Cl 72% |
| 46 | 3.32 to 3.47 | 1.66 | 0.21 | 0.976 | Cl 72% |
| 47 | 3.36 to 3.52 | 1.63 | 0.21 | 0.975 | Cl 71% |
| 48 | 3.39 to 3.56 | 1.58 | 0.19 | 0.974 | Cl 71% |
| 49 | 3.44 to 3.62 | 1.61 | 0.19 | 0.974 | Cl 71% |
| 50 | 3.48 to 3.66 | 1.60 | 0.19 | 0.973 | Cl 71% |
| 51 | 3.53 to 3.71 | 1.57 | 0.16 | 0.973 | Cl 71% |
| 52 | 3.57 to 3.74 | 1.55 | 0.15 | 0.972 | Cl 71% |
| 53 | 3.60 to 3.78 | 1.54 | 0.17 | 0.971 | Cl 70% |
| 54 | 3.66 to 3.83 | 1.54 | 0.18 | 0.971 | Cl 70% |
| 55 | 3.69 to 3.86 | 1.55 | 0.16 | 0.970 | Cl 70% |
| 56 | 3.75 to 3.90 | 1.57 | 0.19 | 0.969 | Cl 70% |
| 57 | 3.80 to 3.96 | 1.61 | 0.14 | 0.968 | Cl 71% |
| 58 | 3.85 to 3.99 | 1.63 | 0.14 | 0.968 | Cl 70% |
| 59 | 3.90 to 4.03 | 1.61 | 0.14 | 0.967 | Cl 70% |
| 60 | 3.94 to 4.07 | 1.63 | 0.19 | 0.966 | Cl 70% |
| 61 | 3.98 to 4.14 | 1.65 | 0.15 | 0.966 | Cl 70% |
| 62 | 4.02 to 4.17 | 1.65 | 0.14 | 0.965 | Cl 70% |
| 63 | 4.08 to 4.23 | 1.63 | 0.14 | 0.964 | Cl 69% |
| 64 | 4.13 to 4.26 | 1.65 | 0.12 | 0.963 | Cl 68% |
| 65 | 4.18 to 4.30 | 1.62 | 0.14 | 0.963 | Cl 68% |
| 66 | 4.22 to 4.35 | 1.66 | 0.13 | 0.962 | Cl 67% |
| 67 | 4.26 to 4.38 | 1.66 | 0.15 | 0.961 | Cl 67% |
| 68 | 4.29 to 4.42 | 1.71 | 0.15 | 0.960 | Cl 67% |
| 69 | 4.33 to 4.47 | 1.66 | 0.16 | 0.960 | Cl 66% |
| 70 | 4.40 to 4.51 | 1.69 | 0.15 | 0.959 | Cl 63% |
| 71 | 4.44 to 4.54 | 1.72 | 0.16 | 0.958 | Cl 62% |
| 72 | 4.49 to 4.60 | 1.74 | 0.14 | 0.957 | Cl 59% |
| 73 | 4.53 to 4.64 | 1.78 | 0.13 | 0.956 | Cl 57% |
| 74 | 4.57 to 4.68 | 1.80 | 0.13 | 0.956 | Cl 56% |
| 75 | 4.61 to 4.72 | 1.83 | 0.12 | 0.955 | Cl 54% |
| 76 | 4.66 to 4.75 | 1.87 | 0.11 | 0.954 | Cl 54% |
| 77 | 4.69 to 4.81 | 1.88 | 0.14 | 0.953 | Cl 53% |
| 78 | 4.73 to 4.85 | 1.90 | 0.13 | 0.953 | Cl 52% |
| 79 | 4.77 to 4.87 | 1.93 | 0.13 | 0.952 | Cl 50% |
| 80 | 4.80 to 4.94 | 1.92 | 0.11 | 0.951 | Cl 51% |
| 81 | 4.85 to 4.99 | 1.94 | 0.12 | 0.950 | Cl 50% |
| 82 | 4.88 to 5.03 | 1.98 | 0.12 | 0.950 | Cl 49% |
| 83 | 4.91 to 5.07 | 2.01 | 0.12 | 0.949 | Cl 47% |
| 84 | 4.95 to 5.09 | 2.01 | 0.12 | 0.948 | Cl 48% |
| 85 | 5.00 to 5.13 | 2.05 | 0.11 | 0.947 | Cl 45% |
| 86 | 5.04 to 5.17 | 2.04 | 0.11 | 0.946 | Cl 45% |
| 87 | 5.08 to 5.21 | 2.05 | 0.10 | 0.946 | Cl 45% |
| 88 | 5.11 to 5.24 | 2.07 | 0.10 | 0.945 | Cl 46% |
| 89 | 5.15 to 5.27 | 2.09 | 0.10 | 0.944 | Na 45% |
| 90 | 5.17 to 5.30 | 2.10 | 0.10 | 0.943 | Na 46% |
| 91 | 5.22 to 5.35 | 2.11 | 0.10 | 0.943 | Na 46% |
| 92 | 5.27 to 5.37 | 2.13 | 0.10 | 0.942 | Na 46% |
| 93 | 5.28 to 5.40 | 2.16 | 0.10 | 0.941 | Na 46% |
| 94 | 5.35 to 5.44 | 2.16 | 0.11 | 0.940 | Na 46% |
| 95 | 5.38 to 5.49 | 2.15 | 0.10 | 0.940 | Na 45% |
| 96 | 5.40 to 5.50 | 2.12 | 0.11 | 0.939 | Na 45% |
| 97 | 5.45 to 5.53 | 2.13 | 0.10 | 0.938 | Na 46% |
| 98 | 5.47 to 5.55 | 2.12 | 0.08 | 0.937 | Na 46% |
| 99 | 5.51 to 5.59 | 2.12 | 0.08 | 0.937 | Cl 45% |
| 100 | 5.54 to 5.62 | 2.13 | 0.08 | 0.936 | Cl 46% |
| 101 | 5.56 to 5.66 | 2.11 | 0.08 | 0.935 | Cl 46% |
| 102 | 5.61 to 5.70 | 2.12 | 0.09 | 0.935 | Cl 45% |
| 103 | 5.64 to 5.73 | 2.13 | 0.09 | 0.934 | Cl 45% |
| 104 | 5.67 to 5.76 | 2.14 | 0.09 | 0.933 | Cl 45% |
| 105 | 5.72 to 5.81 | 2.11 | 0.08 | 0.932 | Cl 46% |
| 106 | 5.74 to 5.83 | 2.11 | 0.08 | 0.931 | Cl 46% |
| 107 | 5.78 to 5.88 | 2.09 | 0.10 | 0.930 | Cl 45% |
| 108 | 5.84 to 5.92 | 2.06 | 0.08 | 0.929 | Cl 46% |
| 109 | 5.87 to 5.96 | 2.07 | 0.09 | 0.929 | Na 47% |
| 110 | 5.91 to 6.00 | 2.06 | 0.08 | 0.928 | Na 46% |
| 111 | 5.97 to 6.05 | 2.02 | 0.08 | 0.927 | Na 46% |
| 112 | 6.01 to 6.09 | 2.05 | 0.10 | 0.926 | Na 46% |
| 113 | 6.03 to 6.13 | 2.05 | 0.08 | 0.925 | Na 47% |
| 114 | 6.09 to 6.19 | 2.05 | 0.09 | 0.923 | Na 45% |
| 115 | 6.13 to 6.24 | 2.03 | 0.09 | 0.922 | Na 46% |
| 116 | 6.18 to 6.28 | 2.04 | 0.11 | 0.921 | Na 46% |
| 117 | 6.25 to 6.35 | 2.02 | 0.10 | 0.920 | Na 47% |
| 118 | 6.27 to 6.41 | 2.01 | 0.11 | 0.918 | Na 43% |
| 119 | 6.33 to 6.44 | 2.01 | 0.10 | 0.918 | Na 46% |
| 120 | 6.37 to 6.50 | 2.00 | 0.09 | 0.916 | Na 43% |
| 121 | 6.42 to 6.52 | 1.95 | 0.12 | 0.915 | Na 47% |
| 122 | 6.45 to 6.61 | 1.83 | 0.13 | 0.914 | Na 44% |
| 123 | 6.53 to 6.65 | 1.72 | 0.10 | 0.912 | Na 44% |
| 124 | 6.56 to 6.74 | 1.69 | 0.10 | 0.911 | Na 42% |
| 125 | 6.64 to 6.86 | 1.60 | 0.11 | 0.908 | Na 38% |
| 126 | 6.71 to 6.97 | 1.50 | 0.10 | 0.906 | Na 37% |
| 127 | 6.88 to 7.04 | 1.46 | 0.08 | 0.903 | Li 36% |
| 128 | 7.02 to 7.24 | 1.29 | 0.07 | 0.898 | Cl 37% |
| 129 | 7.17 to 7.40 | 1.24 | 0.06 | 0.894 | Cl 37% |
| 130 | 7.30 to 7.51 | 1.26 | 0.06 | 0.891 | Cl 39% |
| 131 | 7.44 to 7.63 | 1.23 | 0.05 | 0.887 | Cl 53% |
| 132 | 7.50 to 7.74 | 1.19 | 0.06 | 0.884 | Cl 53% |
| 133 | 7.64 to 7.87 | 1.20 | 0.07 | 0.881 | Cl 53% |
| 134 | 7.75 to 8.00 | 1.16 | 0.06 | 0.877 | Cl 44% |
| 135 | 7.97 to 8.16 | 0.97 | 0.08 | 0.872 | Cl 56% |
| 136 | 8.09 to 8.34 | 1.12 | 0.11 | 0.867 | Li 46% |
| 137 | 8.20 to 8.52 | 1.16 | 0.07 | 0.863 | Li 42% |
| 138 | 8.41 to 8.62 | 1.10 | 0.07 | 0.859 | Cl 43% |
| 139 | 8.56 to 8.77 | 1.10 | 0.06 | 0.854 | Li 44% |
| 140 | 8.75 to 9.08 | 1.03 | 0.12 | 0.846 | Li 45% |
| 141 | 9.04 to 9.22 | 1.03 | 0.10 | 0.840 | Cl 43% |
| 142 | 9.19 to 9.42 | 0.98 | 0.10 | 0.836 | Cl 45% |
| 143 | 9.31 to 9.81 | 0.83 | 0.07 | 0.827 | Li 59% |
| 144 | 10.50 to 10.57 | 0.48 | 0.01 | 0.793 | Cl 53% |

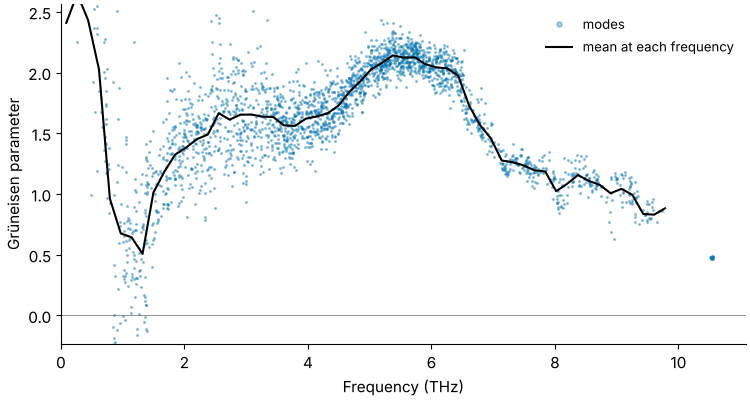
The volume Grüneisen parameters of 2,500 modes of ordering F1-1 picked at random from the mesh, of which 18 lie outside the plot. A positive one softens as the crystal swells. Modes with a negative one hold 0.9% of the heat capacity at 300 K.

#### Expansion to first order

Warming at a fixed cell builds up a thermal pressure, positive in compression, whose slope with temperature is Σ c·γᵢ/V over the modes, where c is a mode's heat capacity. Letting the cell yield turns that into α = S·Σ c·γ/V. At 300 K, Cv = 2.8472 k per atom and V = 20.495 Å³ per atom, so Cv/V = 1.9180 MPa/K.

| Direction | γ, weighted by heat capacity | Thermal pressure's slope (MPa/K) | α (10⁻⁶/K) |
| --- | --- | --- | --- |
| xx | 1.262 | 2.420 | 13.05 |
| yy | 1.622 | 3.110 | 38.70 |
| zz | 1.965 | 3.769 | 50.17 |
| yz | 0.003 | 0.006 | 16.08 |
| xz | 0.017 | 0.032 | 1.06 |
| xy | −0.115 | −0.221 | −17.64 |

The first three add up to a volume coefficient of 101.9×10⁻⁶/K, and the shears are engineering strains. The tensor's principal values are 10.1, 37.2, 54.6×10⁻⁶/K. Zero-point motion alone swells the static cell by 1.21% in volume. The heat capacity at constant pressure adds T·V·α·C·α, which is 0.1537 k per atom at 300 K.

| T (K) | γ = αBV/Cv | α along a (10⁻⁶/K) | along b | along c | α volume | Volume over the static one (%) | Cp (J/(K mol of atoms)) |
| --- | --- | --- | --- | --- | --- | --- | --- |
| 30 | 1.113 | −13.81 | 7.42 | 12.89 | 11.84 | 1.216 | 3.899 |
| 40 | 1.284 | −11.65 | 11.52 | 15.17 | 21.60 | 1.232 | 6.171 |
| 50 | 1.389 | −8.68 | 15.78 | 17.70 | 32.15 | 1.259 | 8.495 |
| 75 | 1.509 | −1.49 | 24.68 | 23.93 | 55.40 | 1.370 | 13.530 |
| 100 | 1.548 | 3.55 | 30.51 | 28.64 | 71.29 | 1.530 | 17.057 |
| 125 | 1.563 | 6.77 | 34.19 | 31.84 | 81.49 | 1.722 | 19.420 |
| 150 | 1.569 | 8.84 | 36.56 | 34.00 | 88.14 | 1.935 | 21.032 |
| 200 | 1.573 | 11.18 | 39.25 | 36.53 | 95.75 | 2.397 | 23.018 |
| 250 | 1.574 | 12.37 | 40.63 | 37.86 | 99.67 | 2.886 | 24.176 |
| 300 | 1.574 | 13.05 | 41.42 | 38.64 | 101.92 | 3.390 | 24.951 |
| 350 | 1.574 | 13.47 | 41.92 | 39.13 | 103.32 | 3.904 | 25.526 |
| 400 | 1.574 | 13.75 | 42.24 | 39.45 | 104.25 | 4.423 | 25.989 |
| 450 | 1.574 | 13.94 | 42.47 | 39.67 | 104.89 | 4.946 | 26.384 |
| 500 | 1.574 | 14.08 | 42.63 | 39.84 | 105.36 | 5.472 | 26.736 |

Under 30 K the mesh is too coarse for the few modes that count. By 600 K the strain from warming has passed 1.7% in the mean or 3% in one direction, and a theory of first order gives no value.

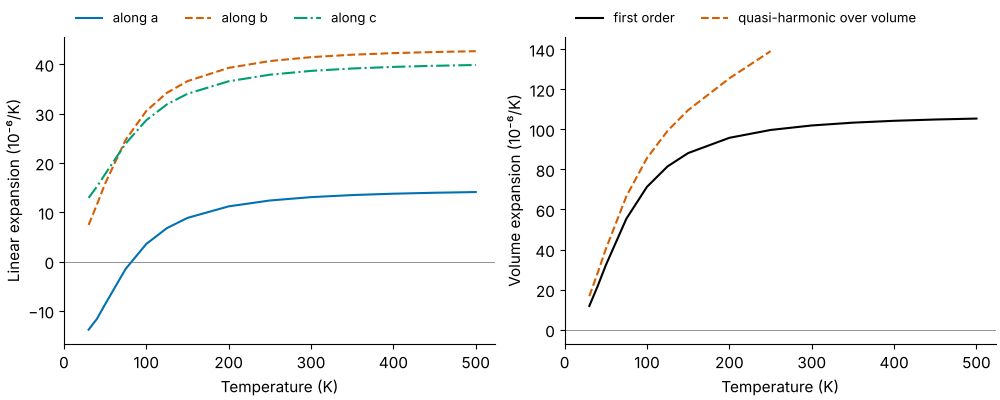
The coefficients of thermal expansion of ordering F1-1, along the conventional cell's axes to first order (left) and of its volume (right). The first-order curves end before the strain from warming passes 1.7% in the mean or 3% in one direction. The quasi-harmonic curve ends where its least free energy leaves the volumes in the fit, or at 1,000 K.

#### The quasi-harmonic approximation over volume

At each of these volumes the cell's shape and the atoms were relaxed in the static potential, and the phonons were calculated again. Energies are in meV per atom, the static one being measured from the static minimum.

| Change (%) | Volume (Å³/atom) | Static energy | Static pressure (GPa) | Lowest mode (THz) | Mean (THz) | Phonons' free energy at 0 K | 300 K | 600 K | 900 K | In the fit |
| --- | --- | --- | --- | --- | --- | --- | --- | --- | --- | --- |
| −3.5 | 19.778 | 2.49 | 1.152 | 0.19 | 4.819 | 29.89 | −28.89 | −168.75 | −348.43 | yes |
| −2.0 | 20.085 | 0.79 | 0.629 | 0.18 | 4.702 | 29.17 | −30.80 | −172.41 | −353.88 | yes |
| −1.0 | 20.290 | 0.19 | 0.305 | 0.18 | 4.626 | 28.70 | −32.07 | −174.83 | −357.48 | yes |
| 0.0 | 20.495 | 0.00 | 0.000 | 0.18 | 4.552 | 28.24 | −33.34 | −177.28 | −361.12 | yes |
| 1.0 | 20.700 | 0.19 | −0.287 | 0.17 | 4.479 | 27.79 | −34.63 | −179.76 | −364.82 | yes |
| 2.0 | 20.905 | 0.73 | −0.557 | 0.17 | 4.407 | 27.34 | −35.95 | −182.33 | −368.65 | yes |
| 3.5 | 21.212 | 2.16 | −0.925 | 0.15 | 4.303 | 26.70 | −38.04 | −186.37 | −374.68 | yes |
| 5.0 | 21.520 | 4.25 | −1.250 | 0.14 | 4.215 | 26.15 | −39.63 | −189.45 | −379.26 | no |
| 7.0 | 21.930 | 7.94 | −1.625 | 0.13 | 4.110 | 25.50 | −41.85 | −193.77 | −385.72 | no |
| 9.5 | 22.442 | 13.77 | −2.007 | 0.14i | 3.999 | 24.81 | −44.45 | −198.86 | −393.31 | no |

Modes that are imaginary or under 0.1 THz are left out of the sums, and take their entropy with them. So the fit uses the longest run of volumes round the static one in which a real lowest mode keeps a third of its frequency, the share that is left out changes by under 0.05%, the cell relaxed, and the results lie on smooth curves.

The static energy is fitted by a third-order Birch–Murnaghan curve, which gives the calculated pressures within 0.01 GPa, and the phonons' free energy by a parabola, which misses it at 300 K by at most 0.026 meV per atom. Their sum F is least at the equilibrium volume. There B = V·∂²F/∂V², α = (∂s/∂V)/B with s the entropy, and Cp = Cv + T·V·B·α².

| T (K) | Volume (Å³/atom) | B (GPa) | α volume (10⁻⁶/K) | The same to first order | Cp (J/(K mol of atoms)) |
| --- | --- | --- | --- | --- | --- |
| 0 | 20.7455 | 28.4 | 0.0 | 0.0 | 0.000 |
| 50 | 20.7609 | 28.1 | 40.2 | 32.2 | 8.742 |
| 75 | 20.7889 | 27.6 | 66.6 | 55.4 | 13.839 |
| 100 | 20.8287 | 27.1 | 85.6 | 71.3 | 17.377 |
| 125 | 20.8771 | 26.5 | 99.2 | 81.5 | 19.744 |
| 150 | 20.9316 | 25.9 | 109.6 | 88.1 | 21.373 |
| 200 | 21.0554 | 24.6 | 125.4 | 95.7 | 23.440 |
| 250 | 21.1953 | 23.3 | 139.0 | 99.7 | 24.760 |

By 300 K the least free energy has left the volumes in the fit, and no value is given.

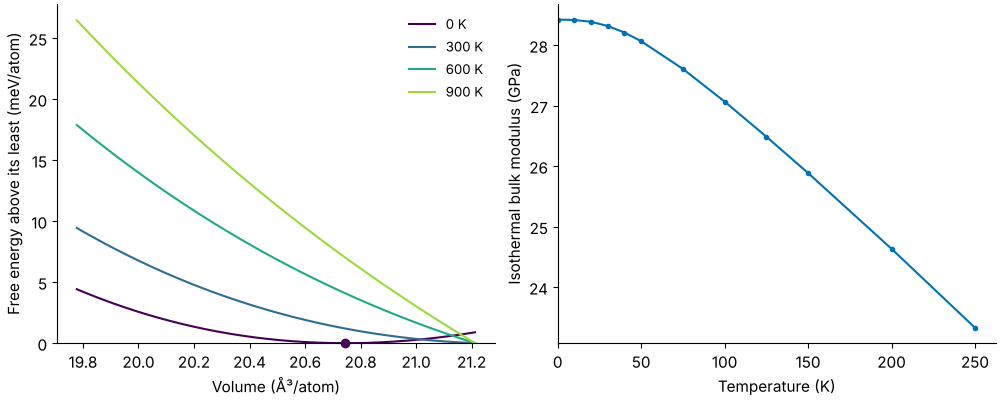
The fitted quasi-harmonic free energy of ordering F1-1 against volume, each curve measured from its own lowest value, with a dot on each minimum that lies inside the range (left). The bulk modulus is the curvature at the minimum (right).

#### Error bars

A repeat of ordering F1-1 in a supercell of 192 atoms had atoms that moved by 0.46 Å under one sign of the xx strain and 0.07 Å under the other, and so fell into another minimum, so it gives no value, and the results are sensitive to those settings.

The route over volume ends at 250 K, so the two theories' difference there is carried to 300 K in proportion to the temperature.

The potential was tested against r²SCAN+rVV10 in a cell of 48 atoms of ordering F1-1, at rest and with every atom moved at random by about 0.06 Å along each axis, one way and then the opposite way. The part of the forces that changes sign is harmonic, and the part that keeps its sign is anharmonic.

| Part | DFT's rms force (eV/Å) | The potential's over DFT's, by least squares | Rms miss |
| --- | --- | --- | --- |
| Harmonic | 0.2389 | 1.04 | 7% |
| Anharmonic | 0.0545 | 1.01 | 7% |

Scaling each set of constants to match DFT gives a further row. The expansion goes as the cubic constants over the square of the harmonic ones, γ as their plain ratio, B as the harmonic ones, and the entropy as −1.5R times their logarithm.

| Value | Source | Arithmetic | Change |
| --- | --- | --- | --- |
| Volume expansion, first order (10⁻⁶/K) | the two theories | (138.98 − 99.67) × 300/250 | 47.17 |
| Volume expansion, first order (10⁻⁶/K) | the potential against DFT | 101.92 × (1.04²/1.01 − 1) | 7.23 |
| Grüneisen parameter, αBV/Cv | the two theories | 47.17 × 0.0154, which is BV/Cv in 10⁶ K | 0.73 |
| Grüneisen parameter, αBV/Cv | the potential against DFT | 1.57 × (1.04/1.01 − 1) | 0.05 |
| Cp (J/(K mol of atoms)) | the expansion's bar | 2 × 47.72/101.92 × 1.28, which is Cp − Cv | 1.20 |
| Vibrational entropy (J/(K mol of atoms)) | the potential against DFT | 1.5R × ln 1.04 | 0.49 |
| Static bulk modulus (GPa) | the potential against DFT | 29.62 × (1/1.04 − 1) | −1.14 |

A value's bar is the root of the sum of the squares of its changes, and at least one in the last place that is printed.

### Ordering F1-172

The ordering (P1, 48 atoms) was taken from DFT and relaxed again in the learned potential, since phonons need a structure at rest in the forces that are used. Its volume went from 20.291 to 20.539 Å³ per atom, a change of 1.2%, and the furthest that an atom moved within the cell was 0.584 Å. The conventional cell is then a = 7.775, b = 12.128 and c = 12.309 Å, with α = 66.4°, β = 71.5° and γ = 71.9°.

The force constants come from moving each of the 48 atoms of the primitive cell by ±0.02 Å along three axes, in a supercell of 336 atoms whose shortest repeat is 18.9 Å. On a mesh of 10×6×6 wave vectors, which avoids Γ, the frequencies reach 10.99 THz and average 4.54 THz. The lowest is 0.16 THz, so none is imaginary.

The mesh's modes are spread as follows, per atom of the crystal. Each mode is divided among the elements by their shares of its kinetic energy.

| Frequency (THz) | All | Li | Na | Cl | Cu | Ag |
| --- | --- | --- | --- | --- | --- | --- |
| 0.00 to 0.37 | 0.0059 | 0.0000 | 0.0003 | 0.0010 | 0.0040 | 0.0005 |
| 0.37 to 0.73 | 0.0252 | 0.0002 | 0.0015 | 0.0046 | 0.0163 | 0.0026 |
| 0.73 to 1.10 | 0.0823 | 0.0007 | 0.0037 | 0.0142 | 0.0486 | 0.0150 |
| 1.10 to 1.47 | 0.1295 | 0.0011 | 0.0066 | 0.0245 | 0.0606 | 0.0367 |
| 1.47 to 1.83 | 0.1082 | 0.0015 | 0.0089 | 0.0372 | 0.0256 | 0.0349 |
| 1.83 to 2.20 | 0.1215 | 0.0037 | 0.0162 | 0.0716 | 0.0197 | 0.0104 |
| 2.20 to 2.56 | 0.1250 | 0.0035 | 0.0234 | 0.0823 | 0.0115 | 0.0044 |
| 2.56 to 2.93 | 0.1541 | 0.0052 | 0.0329 | 0.1068 | 0.0062 | 0.0030 |
| 2.93 to 3.30 | 0.1789 | 0.0072 | 0.0401 | 0.1246 | 0.0046 | 0.0024 |
| 3.30 to 3.66 | 0.1769 | 0.0077 | 0.0391 | 0.1246 | 0.0036 | 0.0020 |
| 3.66 to 4.03 | 0.1696 | 0.0091 | 0.0383 | 0.1176 | 0.0028 | 0.0017 |
| 4.03 to 4.40 | 0.1677 | 0.0131 | 0.0431 | 0.1073 | 0.0023 | 0.0019 |
| 4.40 to 4.76 | 0.1828 | 0.0187 | 0.0610 | 0.0997 | 0.0016 | 0.0018 |
| 4.76 to 5.13 | 0.1970 | 0.0212 | 0.0788 | 0.0939 | 0.0012 | 0.0019 |
| 5.13 to 5.50 | 0.2022 | 0.0218 | 0.0907 | 0.0868 | 0.0012 | 0.0016 |
| 5.50 to 5.86 | 0.2012 | 0.0187 | 0.0888 | 0.0902 | 0.0016 | 0.0019 |
| 5.86 to 6.23 | 0.1933 | 0.0202 | 0.0884 | 0.0825 | 0.0013 | 0.0009 |
| 6.23 to 6.59 | 0.1263 | 0.0176 | 0.0584 | 0.0491 | 0.0007 | 0.0004 |
| 6.59 to 6.96 | 0.0844 | 0.0225 | 0.0380 | 0.0234 | 0.0003 | 0.0002 |
| 6.96 to 7.33 | 0.0451 | 0.0162 | 0.0163 | 0.0123 | 0.0003 | 0.0001 |
| 7.33 to 7.69 | 0.0481 | 0.0166 | 0.0137 | 0.0172 | 0.0005 | 0.0002 |
| 7.69 to 8.06 | 0.0550 | 0.0171 | 0.0096 | 0.0273 | 0.0008 | 0.0001 |
| 8.06 to 8.43 | 0.0513 | 0.0155 | 0.0054 | 0.0294 | 0.0009 | 0.0001 |
| 8.43 to 8.79 | 0.0470 | 0.0219 | 0.0037 | 0.0190 | 0.0024 | 0.0001 |
| 8.79 to 9.16 | 0.0497 | 0.0217 | 0.0040 | 0.0177 | 0.0062 | 0.0001 |
| 9.16 to 9.53 | 0.0203 | 0.0069 | 0.0010 | 0.0083 | 0.0041 | 0.0000 |
| 9.53 to 9.89 | 0.0101 | 0.0023 | 0.0004 | 0.0048 | 0.0026 | 0.0000 |
| 9.89 to 10.26 | 0.0016 | 0.0000 | 0.0000 | 0.0009 | 0.0007 | 0.0000 |
| 10.26 to 10.62 | 0.0192 | 0.0003 | 0.0001 | 0.0104 | 0.0083 | 0.0000 |
| 10.62 to 10.99 | 0.0208 | 0.0002 | 0.0001 | 0.0110 | 0.0095 | 0.0000 |

#### Heat capacity and entropy

With x = hν/kT, a mode adds k·x²eˣ/(eˣ − 1)² to the heat capacity, k[x/(eˣ − 1) − ln(1 − e⁻ˣ)] to the entropy, and hν/2 + kT ln(1 − e⁻ˣ) to the free energy. These are averaged over the mesh, and given per atom. The mean square frequency is 25.34 THz², which corresponds to a Debye temperature of (h/k)·√(5⟨ν²⟩/3) = 312 K.

| T (K) | Free energy (meV) | Energy (meV) | Entropy (k) | Cv (k) | Cv (J/(g K)) |
| --- | --- | --- | --- | --- | --- |
| 0 | 28.17 | 28.17 | 0.0000 | 0.0000 | 0.0000 |
| 30 | 27.96 | 28.61 | 0.2515 | 0.4810 | 0.1160 |
| 40 | 27.67 | 29.14 | 0.4271 | 0.7557 | 0.1823 |
| 50 | 27.22 | 29.91 | 0.6257 | 1.0330 | 0.2492 |
| 75 | 25.29 | 32.81 | 1.1625 | 1.6239 | 0.3918 |
| 100 | 22.22 | 36.77 | 1.6893 | 2.0295 | 0.4896 |
| 125 | 18.05 | 41.45 | 2.1728 | 2.2951 | 0.5537 |
| 150 | 12.89 | 46.60 | 2.6079 | 2.4714 | 0.5962 |
| 200 | 0.00 | 57.74 | 3.3504 | 2.6767 | 0.6458 |
| 250 | −15.79 | 69.53 | 3.9604 | 2.7843 | 0.6717 |
| 300 | −33.99 | 81.67 | 4.4740 | 2.8467 | 0.6868 |
| 350 | −54.24 | 94.03 | 4.9160 | 2.8857 | 0.6962 |
| 400 | −76.28 | 106.52 | 5.3031 | 2.9117 | 0.7024 |
| 450 | −99.88 | 119.11 | 5.6472 | 2.9297 | 0.7068 |
| 500 | −124.89 | 131.76 | 5.9566 | 2.9428 | 0.7099 |
| 600 | −178.61 | 157.20 | 6.4948 | 2.9600 | 0.7141 |
| 700 | −236.59 | 182.75 | 6.9519 | 2.9705 | 0.7166 |
| 800 | −298.25 | 208.38 | 7.3491 | 2.9774 | 0.7183 |
| 900 | −363.12 | 234.06 | 7.7000 | 2.9821 | 0.7194 |
| 1000 | −430.85 | 259.78 | 8.0144 | 2.9855 | 0.7202 |

#### Stiffness

The cell was strained by ±0.6% in each of the six Voigt directions, with shears as engineering strains, and its atoms were relaxed each time. x, y and z are the Cartesian axes in which the conventional cell's unit vectors are a = (−1.000, 0.000, 0.000), b = (−0.312, 0.950, 0.000), c = (−0.317, 0.317, −0.894). Stresses are in GPa, and positive in tension.

| Strain | xx | yy | zz | yz | xz | xy | Energy (meV/atom) | Largest shift (Å) |
| --- | --- | --- | --- | --- | --- | --- | --- | --- |
| +xx | 0.267 | 0.094 | 0.121 | −0.013 | −0.005 | −0.001 | 0.105 | 0.014 |
| −xx | −0.280 | −0.097 | −0.129 | 0.015 | 0.005 | 0.001 | 0.109 | 0.013 |
| +yy | 0.093 | 0.246 | 0.106 | −0.012 | −0.002 | 0.004 | 0.098 | 0.064 |
| −yy | −0.098 | −0.271 | −0.108 | 0.006 | 0.005 | −0.001 | 0.104 | 0.069 |
| +zz | 0.121 | 0.106 | 0.318 | −0.017 | −0.007 | 0.001 | 0.125 | 0.021 |
| −zz | −0.129 | −0.107 | −0.328 | 0.022 | 0.007 | −0.002 | 0.126 | 0.033 |
| +yz | −0.015 | −0.010 | −0.020 | 0.079 | 0.000 | 0.001 | 0.032 | 0.019 |
| −yz | 0.013 | 0.008 | 0.019 | −0.081 | 0.000 | −0.001 | 0.033 | 0.019 |
| +xz | −0.008 | −0.006 | −0.010 | −0.001 | 0.072 | −0.010 | 0.030 | 0.059 |
| −xz | 0.003 | 0.000 | 0.005 | −0.001 | −0.072 | 0.011 | 0.029 | 0.060 |
| +xy | −0.001 | 0.001 | 0.001 | 0.001 | −0.010 | 0.074 | 0.030 | 0.050 |
| −xy | 0.000 | −0.005 | −0.002 | −0.001 | 0.011 | −0.073 | 0.030 | 0.047 |

Each column of the stiffness is the difference between two such stresses over 0.012. So C₁₁ = (0.267 − (−0.280))/0.012 = 45.6 GPa. Making the matrix symmetric and giving it the relaxed structure's symmetry changes no entry by more than 0.1 GPa.

| C (GPa) | xx | yy | zz | yz | xz | xy |
| --- | --- | --- | --- | --- | --- | --- |
| xx | 45.6 | 15.9 | 20.8 | −2.3 | −0.9 | −0.1 |
| yy | 15.9 | 43.1 | 17.8 | −1.5 | −0.5 | 0.4 |
| zz | 20.8 | 17.8 | 53.8 | −3.3 | −1.2 | 0.2 |
| yz | −2.3 | −1.5 | −3.3 | 13.4 | 0.0 | 0.2 |
| xz | −0.9 | −0.5 | −1.2 | 0.0 | 12.0 | −1.7 |
| xy | −0.1 | 0.4 | 0.2 | 0.2 | −1.7 | 12.3 |

Its least eigenvalue is 10.4 GPa, so it resists every strain. Its inverse is the compliance S, and one over the sum of S's upper left nine entries is the static bulk modulus under even pressure, 27.0 GPa.

#### Grüneisen parameters

The force constants were calculated again in each of the twelve strained cells. A mode with eigenvector e and angular frequency ω then has γᵢ = −⟨e|∂D/∂εᵢ|e⟩/(2ω²) = −∂ln ω/∂εᵢ, where D is the dynamical matrix, and its volume parameter is the mean of γ along x, y and z. The optical modes at Γ are these. Modes within 0.005 THz share their mean. No separate long-range electric term is added to the phonons, so the splitting of longitudinal from transverse optical modes is missing at Γ and rough near it.

| Mode | THz | Mostly | γ xx | γ yy | γ zz | γ volume |
| --- | --- | --- | --- | --- | --- | --- |
| 4 | 0.38 | Cu 84% | 9.85 | −18.08 | −21.13 | −9.79 |
| 5 | 0.88 | Cu 82% | 3.56 | 4.18 | 0.99 | 2.91 |
| 6 | 0.91 | Cu 62% | 6.44 | 9.89 | 4.07 | 6.80 |
| 7 | 1.07 | Cu 48% | 3.24 | 4.91 | 4.61 | 4.25 |
| 8 | 1.20 | Cu 71% | 4.17 | 3.76 | 2.11 | 3.35 |
| 9 | 1.24 | Cu 65% | 0.40 | −0.39 | 0.85 | 0.28 |
| 10 | 1.32 | Cu 55% | 1.77 | 1.37 | 0.74 | 1.30 |
| 11 | 1.35 | Cu 38% | 1.59 | 1.16 | 0.41 | 1.06 |
| 12 | 1.41 | Cu 60% | −0.48 | −1.01 | −0.19 | −0.56 |
| 13 | 1.48 | Ag 40% | 0.57 | 0.64 | 0.87 | 0.69 |
| 14 | 1.54 | Ag 33% | 1.66 | 2.32 | 1.18 | 1.72 |
| 15 | 1.58 | Ag 55% | 0.01 | 2.61 | 0.61 | 1.08 |
| 16 | 1.61 | Cu 32% | 0.97 | 0.95 | 0.93 | 0.95 |
| 17 | 1.81 | Cl 71% | 1.12 | 5.44 | 2.89 | 3.15 |
| 18 | 1.83 | Ag 44% | −0.10 | 2.51 | −0.04 | 0.79 |
| 19 | 1.91 | Cl 52% | 1.26 | 0.35 | 0.64 | 0.75 |
| 20 | 1.95 | Cl 51% | 1.76 | 1.91 | 2.39 | 2.02 |
| 21 | 1.97 | Cl 71% | 2.03 | 1.61 | 2.96 | 2.20 |
| 22 | 2.05 | Cl 75% | 2.31 | 2.92 | 2.68 | 2.63 |
| 23 | 2.11 | Cl 57% | 0.68 | 1.68 | 0.85 | 1.07 |
| 24 | 2.13 | Cl 66% | 1.18 | 4.25 | 1.19 | 2.21 |
| 25 | 2.16 | Cl 46% | 1.27 | 1.49 | 1.48 | 1.41 |
| 26 | 2.26 | Cl 68% | 0.64 | 1.31 | 1.60 | 1.18 |
| 27 | 2.33 | Cl 65% | 0.89 | 1.85 | 0.84 | 1.19 |
| 28 | 2.38 | Cl 65% | 1.08 | 1.87 | 1.71 | 1.55 |
| 29 | 2.48 | Cl 69% | 0.72 | 1.49 | 0.77 | 0.99 |
| 30 | 2.52 | Cl 68% | 0.73 | 0.67 | 0.80 | 0.73 |
| 31 | 2.60 | Cl 76% | 1.24 | 2.66 | 1.02 | 1.64 |
| 32 | 2.63 | Cl 72% | 1.37 | 1.70 | 1.34 | 1.47 |
| 33 | 2.66 | Cl 65% | 1.22 | 2.05 | 1.57 | 1.61 |
| 34 | 2.76 | Cl 78% | 0.94 | 4.52 | 1.04 | 2.17 |
| 35 | 2.80 | Cl 68% | 1.20 | 1.74 | 0.46 | 1.13 |
| 36 | 2.90 | Cl 71% | 1.33 | 1.67 | 1.36 | 1.45 |
| 37 | 2.96 | Cl 73% | 1.94 | 2.41 | 1.83 | 2.06 |
| 38 | 2.97 | Cl 70% | 1.64 | 1.89 | 1.17 | 1.57 |
| 39 | 3.06 | Cl 76% | 1.90 | 1.12 | 1.80 | 1.61 |
| 40 | 3.09 | Cl 65% | 0.78 | 4.52 | 1.18 | 2.16 |
| 41 | 3.19 | Cl 66% | 0.87 | 0.96 | 0.92 | 0.92 |
| 42 | 3.21 | Cl 70% | 1.33 | 1.79 | 1.62 | 1.58 |
| 43 | 3.22 | Cl 72% | 1.41 | 3.05 | 1.56 | 2.01 |
| 44 | 3.28 | Cl 70% | 1.62 | 1.38 | 1.76 | 1.59 |
| 45 | 3.32 | Cl 69% | 1.33 | 1.74 | 1.69 | 1.59 |
| 46 | 3.37 | Cl 70% | 1.78 | 1.17 | 2.19 | 1.72 |
| 47 | 3.38 | Cl 75% | 1.61 | 1.44 | 1.89 | 1.65 |
| 48 | 3.42 | Cl 69% | 1.60 | 2.61 | 1.51 | 1.91 |
| 49 | 3.44 | Cl 71% | 1.62 | 1.53 | 1.96 | 1.70 |
| 50 | 3.50 | Cl 78% | 1.91 | 1.09 | 2.08 | 1.69 |
| 51 | 3.54 | Cl 76% | 1.20 | 1.50 | 1.22 | 1.31 |
| 52 | 3.61 | Cl 62% | 1.66 | 0.63 | 1.21 | 1.17 |
| 53 | 3.68 | Cl 63% | 1.35 | 1.30 | 1.21 | 1.29 |
| 54 | 3.71 | Cl 68% | 1.53 | 1.04 | 1.19 | 1.25 |
| 55 | 3.73 | Cl 81% | 2.10 | 0.77 | 2.23 | 1.70 |
| 56 | 3.78 | Cl 68% | 0.86 | 1.71 | 0.90 | 1.16 |
| 57 | 3.83 | Cl 73% | 1.31 | 2.11 | 1.69 | 1.70 |
| 58 | 3.85 | Cl 56% | 1.38 | 3.08 | 1.40 | 1.96 |
| 59 | 3.91 | Cl 77% | 1.44 | 1.22 | 1.47 | 1.38 |
| 60 | 3.95 | Cl 65% | 0.96 | 2.66 | 1.23 | 1.62 |
| 61 | 4.01 | Cl 63% | 1.06 | 2.55 | 1.15 | 1.59 |
| 62 | 4.07 | Cl 55% | 1.29 | 1.88 | 1.35 | 1.51 |
| 63 | 4.09 | Cl 63% | 1.23 | 2.16 | 1.42 | 1.60 |
| 64 | 4.13 | Cl 78% | 1.42 | 1.97 | 1.86 | 1.75 |
| 65 | 4.19 | Cl 69% | 1.73 | 1.73 | 1.91 | 1.79 |
| 66 | 4.21 | Cl 64% | 1.40 | 1.72 | 1.44 | 1.52 |
| 67 | 4.27 | Cl 58% | 1.53 | 1.80 | 1.72 | 1.68 |
| 68 | 4.29 | Cl 55% | 1.78 | 1.54 | 1.65 | 1.66 |
| 69 | 4.34 | Cl 46% | 1.62 | 1.67 | 1.38 | 1.56 |
| 70 | 4.39 | Cl 52% | 2.00 | 1.73 | 1.79 | 1.84 |
| 71 | 4.44 | Cl 56% | 1.40 | 2.06 | 1.59 | 1.68 |
| 72 | 4.47 | Cl 52% | 1.91 | 1.71 | 1.92 | 1.85 |
| 73 | 4.50 | Cl 69% | 1.30 | 1.78 | 1.28 | 1.46 |
| 74 | 4.54 | Cl 55% | 1.98 | 1.42 | 1.73 | 1.71 |
| 75 | 4.61 | Cl 47% | 1.64 | 2.40 | 1.80 | 1.95 |
| 76 | 4.65 | Cl 67% | 1.64 | 1.42 | 1.97 | 1.68 |
| 77 | 4.67 | Cl 49% | 1.58 | 2.27 | 1.61 | 1.82 |
| 78 | 4.72 | Cl 55% | 1.48 | 2.48 | 1.96 | 1.97 |
| 79 | 4.74 | Cl 49% | 1.43 | 2.03 | 1.53 | 1.67 |
| 80 | 4.77 | Cl 53% | 0.93 | 2.39 | 1.26 | 1.53 |
| 81 | 4.81 | Cl 48% | 2.02 | 1.83 | 2.39 | 2.08 |
| 82 | 4.85 | Cl 42% | 1.59 | 2.08 | 1.58 | 1.75 |
| 83 | 4.89 | Cl 51% | 1.22 | 2.89 | 1.30 | 1.80 |
| 84 | 4.97 | Na 41% | 1.15 | 2.10 | 1.17 | 1.47 |
| 85 | 4.99 | Cl 54% | 1.91 | 1.67 | 1.80 | 1.80 |
| 86 | 5.04 | Na 59% | 2.72 | 0.68 | 2.86 | 2.09 |
| 87 | 5.10 | Na 57% | 2.00 | 1.23 | 2.73 | 1.99 |
| 88 | 5.12 | Na 47% | 2.40 | 1.48 | 2.53 | 2.14 |
| 89 | 5.15 | Na 48% | 2.54 | 1.38 | 2.48 | 2.14 |
| 90 | 5.18 | Na 51% | 1.59 | 2.66 | 1.72 | 1.99 |
| 91 | 5.25 | Na 50% | 1.50 | 2.15 | 1.50 | 1.72 |
| 92 | 5.29 | Na 43% | 0.92 | 2.99 | 1.30 | 1.74 |
| 93 | 5.31 | Na 44% | 2.01 | 1.80 | 1.96 | 1.92 |
| 94 | 5.34 | Na 50% | 2.25 | 1.22 | 2.32 | 1.93 |
| 95 | 5.37 | Cl 46% | 1.99 | 1.21 | 2.13 | 1.78 |
| 96 | 5.40 | Na 51% | 2.53 | 1.27 | 2.60 | 2.13 |
| 97 | 5.44 | Na 55% | 2.72 | 1.41 | 2.95 | 2.36 |
| 98 | 5.48 | Cl 52% | 2.24 | 1.88 | 2.22 | 2.12 |
| 99 | 5.52 | Cl 47% | 1.60 | 2.54 | 1.54 | 1.89 |
| 100 | 5.55 | Cl 59% | 1.67 | 1.97 | 1.89 | 1.84 |
| 101 | 5.60 | Cl 51% | 2.51 | 1.31 | 2.41 | 2.07 |
| 102 | 5.63 | Cl 55% | 1.95 | 2.14 | 2.35 | 2.15 |
| 103 | 5.69 | Cl 52% | 2.24 | 1.61 | 2.39 | 2.08 |
| 104 | 5.73 | Na 54% | 2.52 | 1.28 | 2.62 | 2.14 |
| 105 | 5.76 | Cl 45% | 2.53 | 0.54 | 2.19 | 1.76 |
| 106 | 5.80 | Cl 55% | 1.51 | 1.97 | 1.79 | 1.76 |
| 107 | 5.82 | Cl 48% | 2.53 | 1.08 | 2.09 | 1.90 |
| 108 | 5.86 | Cl 49% | 2.37 | 1.39 | 2.09 | 1.95 |
| 109 | 5.91 | Cl 41% | 2.55 | 1.19 | 2.54 | 2.10 |
| 110 | 5.94 | Na 51% | 2.61 | 1.45 | 2.48 | 2.18 |
| 111 | 6.00 | Cl 34% | 1.81 | 1.33 | 2.22 | 1.79 |
| 112 | 6.04 | Cl 47% | 1.86 | 1.94 | 2.07 | 1.95 |
| 113 | 6.09 | Na 49% | 2.83 | 1.41 | 2.41 | 2.22 |
| 114 | 6.10 | Cl 51% | 1.60 | 2.14 | 2.07 | 1.94 |
| 115 | 6.13 | Na 48% | 1.85 | 1.91 | 2.00 | 1.92 |
| 116 | 6.20 | Na 56% | 2.30 | 0.99 | 2.56 | 1.95 |
| 117 | 6.22 | Na 46% | 0.78 | 2.57 | 1.24 | 1.53 |
| 118 | 6.28 | Cl 53% | 1.82 | 2.13 | 1.96 | 1.97 |
| 119 | 6.34 | Na 50% | 2.72 | 0.93 | 2.60 | 2.08 |
| 120 | 6.41 | Na 50% | 2.13 | 1.59 | 2.12 | 1.95 |
| 121 | 6.45 | Na 55% | 2.23 | 1.09 | 2.32 | 1.88 |
| 122 | 6.52 | Cl 44% | 1.85 | 1.89 | 1.79 | 1.84 |
| 123 | 6.55 | Na 43% | 1.45 | 2.10 | 1.66 | 1.74 |
| 124 | 6.67 | Na 50% | 0.88 | 3.06 | 1.25 | 1.73 |
| 125 | 6.74 | Na 65% | 1.33 | 1.26 | 1.50 | 1.36 |
| 126 | 6.83 | Li 37% | 1.11 | 2.09 | 1.37 | 1.52 |
| 127 | 6.91 | Li 53% | 1.74 | 1.15 | 1.86 | 1.58 |
| 128 | 7.09 | Na 45% | 1.30 | 1.06 | 1.32 | 1.23 |
| 129 | 7.16 | Cl 35% | 1.00 | 0.94 | 1.13 | 1.02 |
| 130 | 7.57 | Cl 49% | 1.09 | −0.22 | 1.36 | 0.74 |
| 131 | 7.66 | Li 41% | 0.98 | 0.59 | 0.99 | 0.85 |
| 132 | 7.72 | Cl 57% | 0.97 | 0.24 | 1.40 | 0.87 |
| 133 | 7.84 | Li 41% | 0.85 | 1.02 | 0.99 | 0.95 |
| 134 | 8.00 | Cl 44% | 1.23 | 0.26 | 1.62 | 1.04 |
| 135 | 8.05 | Cl 54% | 1.02 | −0.21 | 2.00 | 0.93 |
| 136 | 8.25 | Cl 56% | 0.91 | −0.24 | 1.50 | 0.72 |
| 137 | 8.50 | Li 53% | 0.76 | 0.62 | 1.31 | 0.90 |
| 138 | 8.75 | Li 69% | 0.25 | 1.11 | 0.37 | 0.57 |
| 139 | 8.80 | Cl 45% | 0.84 | 0.33 | 0.79 | 0.65 |
| 140 | 8.88 | Li 49% | 1.24 | −0.03 | 1.40 | 0.87 |
| 141 | 9.07 | Cl 55% | 0.55 | −0.34 | 0.83 | 0.35 |
| 142 | 9.51 | Cl 51% | 0.25 | −0.40 | 0.50 | 0.11 |
| 143 | 10.26 | Cl 54% | −0.07 | −3.65 | 0.04 | −1.22 |
| 144 | 10.93 | Cl 53% | −0.03 | −0.63 | 1.44 | 0.26 |

Over the whole mesh, with the branches numbered by frequency at each wave vector:

| Branch | Range (THz) | Mean γ | Its standard deviation | Heat capacity at 300 K (k) | Mostly |
| --- | --- | --- | --- | --- | --- |
| 1 | 0.16 to 0.50 | −6.76 | 5.77 | 1.000 | Cu 83% |
| 2 | 0.26 to 0.83 | 4.97 | 3.01 | 0.999 | Cu 52% |
| 3 | 0.34 to 1.00 | 3.03 | 1.81 | 0.998 | Cu 60% |
| 4 | 0.44 to 1.06 | 3.22 | 1.17 | 0.998 | Cu 58% |
| 5 | 0.85 to 1.13 | 2.98 | 0.97 | 0.998 | Cu 56% |
| 6 | 0.90 to 1.19 | 2.64 | 1.19 | 0.997 | Cu 54% |
| 7 | 1.06 to 1.22 | 2.11 | 1.18 | 0.997 | Cu 53% |
| 8 | 1.13 to 1.28 | 1.62 | 0.96 | 0.997 | Cu 53% |
| 9 | 1.20 to 1.35 | 0.98 | 0.80 | 0.997 | Cu 47% |
| 10 | 1.25 to 1.40 | 1.31 | 0.63 | 0.996 | Cu 43% |
| 11 | 1.31 to 1.49 | 1.40 | 0.61 | 0.996 | Cu 39% |
| 12 | 1.36 to 1.52 | 1.07 | 0.64 | 0.996 | Ag 37% |
| 13 | 1.39 to 1.59 | 1.07 | 0.49 | 0.995 | Ag 36% |
| 14 | 1.48 to 1.65 | 1.08 | 0.51 | 0.995 | Ag 38% |
| 15 | 1.54 to 1.72 | 1.58 | 0.47 | 0.994 | Ag 35% |
| 16 | 1.60 to 1.83 | 1.81 | 0.50 | 0.994 | Cl 43% |
| 17 | 1.73 to 1.90 | 1.81 | 0.40 | 0.993 | Cl 50% |
| 18 | 1.79 to 1.98 | 1.80 | 0.44 | 0.993 | Cl 53% |
| 19 | 1.86 to 2.05 | 1.91 | 0.48 | 0.992 | Cl 58% |
| 20 | 1.91 to 2.11 | 1.90 | 0.37 | 0.992 | Cl 60% |
| 21 | 1.96 to 2.18 | 1.62 | 0.37 | 0.991 | Cl 61% |
| 22 | 2.03 to 2.23 | 1.69 | 0.44 | 0.990 | Cl 63% |
| 23 | 2.08 to 2.30 | 1.53 | 0.38 | 0.990 | Cl 62% |
| 24 | 2.13 to 2.35 | 1.52 | 0.27 | 0.989 | Cl 63% |
| 25 | 2.17 to 2.40 | 1.44 | 0.29 | 0.989 | Cl 65% |
| 26 | 2.27 to 2.47 | 1.44 | 0.28 | 0.988 | Cl 65% |
| 27 | 2.31 to 2.54 | 1.50 | 0.29 | 0.987 | Cl 66% |
| 28 | 2.38 to 2.57 | 1.38 | 0.28 | 0.987 | Cl 67% |
| 29 | 2.47 to 2.64 | 1.48 | 0.24 | 0.986 | Cl 69% |
| 30 | 2.53 to 2.70 | 1.43 | 0.27 | 0.986 | Cl 69% |
| 31 | 2.58 to 2.75 | 1.43 | 0.21 | 0.985 | Cl 69% |
| 32 | 2.63 to 2.79 | 1.48 | 0.22 | 0.985 | Cl 69% |
| 33 | 2.67 to 2.84 | 1.47 | 0.26 | 0.984 | Cl 69% |
| 34 | 2.74 to 2.86 | 1.47 | 0.24 | 0.983 | Cl 70% |
| 35 | 2.78 to 2.93 | 1.42 | 0.24 | 0.983 | Cl 69% |
| 36 | 2.84 to 2.96 | 1.45 | 0.19 | 0.982 | Cl 69% |
| 37 | 2.89 to 2.99 | 1.44 | 0.21 | 0.982 | Cl 68% |
| 38 | 2.92 to 3.05 | 1.47 | 0.23 | 0.981 | Cl 69% |
| 39 | 2.95 to 3.10 | 1.46 | 0.20 | 0.981 | Cl 70% |
| 40 | 2.98 to 3.15 | 1.48 | 0.22 | 0.980 | Cl 70% |
| 41 | 3.03 to 3.20 | 1.40 | 0.23 | 0.980 | Cl 70% |
| 42 | 3.06 to 3.24 | 1.47 | 0.23 | 0.979 | Cl 70% |
| 43 | 3.11 to 3.28 | 1.53 | 0.18 | 0.978 | Cl 70% |
| 44 | 3.16 to 3.32 | 1.52 | 0.23 | 0.978 | Cl 70% |
| 45 | 3.22 to 3.35 | 1.45 | 0.19 | 0.977 | Cl 70% |
| 46 | 3.26 to 3.40 | 1.46 | 0.23 | 0.977 | Cl 69% |
| 47 | 3.30 to 3.42 | 1.45 | 0.22 | 0.976 | Cl 70% |
| 48 | 3.33 to 3.48 | 1.47 | 0.21 | 0.975 | Cl 71% |
| 49 | 3.38 to 3.53 | 1.54 | 0.19 | 0.975 | Cl 71% |
| 50 | 3.42 to 3.59 | 1.49 | 0.20 | 0.974 | Cl 71% |
| 51 | 3.47 to 3.60 | 1.47 | 0.18 | 0.974 | Cl 70% |
| 52 | 3.52 to 3.66 | 1.47 | 0.18 | 0.973 | Cl 71% |
| 53 | 3.55 to 3.71 | 1.49 | 0.16 | 0.972 | Cl 71% |
| 54 | 3.60 to 3.74 | 1.46 | 0.16 | 0.972 | Cl 71% |
| 55 | 3.63 to 3.79 | 1.49 | 0.16 | 0.971 | Cl 71% |
| 56 | 3.69 to 3.82 | 1.49 | 0.14 | 0.970 | Cl 71% |
| 57 | 3.72 to 3.87 | 1.48 | 0.15 | 0.970 | Cl 69% |
| 58 | 3.74 to 3.92 | 1.53 | 0.16 | 0.969 | Cl 69% |
| 59 | 3.80 to 3.98 | 1.53 | 0.16 | 0.968 | Cl 69% |
| 60 | 3.87 to 4.02 | 1.55 | 0.15 | 0.967 | Cl 68% |
| 61 | 3.94 to 4.05 | 1.61 | 0.13 | 0.967 | Cl 68% |
| 62 | 3.99 to 4.10 | 1.62 | 0.15 | 0.966 | Cl 67% |
| 63 | 4.03 to 4.13 | 1.65 | 0.17 | 0.965 | Cl 66% |
| 64 | 4.07 to 4.19 | 1.64 | 0.15 | 0.964 | Cl 65% |
| 65 | 4.11 to 4.24 | 1.64 | 0.14 | 0.964 | Cl 65% |
| 66 | 4.16 to 4.29 | 1.62 | 0.14 | 0.963 | Cl 64% |
| 67 | 4.20 to 4.31 | 1.62 | 0.14 | 0.962 | Cl 63% |
| 68 | 4.26 to 4.37 | 1.66 | 0.13 | 0.961 | Cl 62% |
| 69 | 4.28 to 4.42 | 1.71 | 0.15 | 0.961 | Cl 62% |
| 70 | 4.35 to 4.49 | 1.71 | 0.12 | 0.960 | Cl 59% |
| 71 | 4.39 to 4.54 | 1.75 | 0.13 | 0.959 | Cl 59% |
| 72 | 4.43 to 4.56 | 1.73 | 0.12 | 0.958 | Cl 58% |
| 73 | 4.48 to 4.61 | 1.76 | 0.14 | 0.957 | Cl 55% |
| 74 | 4.53 to 4.63 | 1.75 | 0.13 | 0.957 | Cl 54% |
| 75 | 4.55 to 4.67 | 1.76 | 0.13 | 0.956 | Cl 52% |
| 76 | 4.61 to 4.72 | 1.78 | 0.12 | 0.955 | Cl 53% |
| 77 | 4.65 to 4.76 | 1.78 | 0.11 | 0.954 | Cl 52% |
| 78 | 4.69 to 4.79 | 1.78 | 0.11 | 0.953 | Cl 52% |
| 79 | 4.72 to 4.83 | 1.80 | 0.13 | 0.953 | Cl 52% |
| 80 | 4.76 to 4.87 | 1.83 | 0.12 | 0.952 | Cl 53% |
| 81 | 4.79 to 4.91 | 1.82 | 0.13 | 0.951 | Cl 52% |
| 82 | 4.85 to 4.95 | 1.81 | 0.11 | 0.950 | Cl 50% |
| 83 | 4.89 to 4.99 | 1.86 | 0.12 | 0.949 | Cl 48% |
| 84 | 4.93 to 5.03 | 1.90 | 0.13 | 0.949 | Cl 45% |
| 85 | 4.98 to 5.06 | 1.90 | 0.14 | 0.948 | Cl 45% |
| 86 | 5.02 to 5.09 | 1.94 | 0.14 | 0.947 | Na 44% |
| 87 | 5.05 to 5.15 | 1.94 | 0.15 | 0.946 | Na 45% |
| 88 | 5.07 to 5.19 | 1.93 | 0.13 | 0.946 | Na 45% |
| 89 | 5.12 to 5.22 | 1.91 | 0.13 | 0.945 | Cl 45% |
| 90 | 5.16 to 5.27 | 1.89 | 0.13 | 0.944 | Cl 44% |
| 91 | 5.20 to 5.30 | 1.91 | 0.11 | 0.943 | Na 45% |
| 92 | 5.25 to 5.33 | 1.91 | 0.12 | 0.942 | Na 46% |
| 93 | 5.29 to 5.38 | 1.92 | 0.12 | 0.942 | Na 45% |
| 94 | 5.32 to 5.42 | 1.96 | 0.13 | 0.941 | Na 45% |
| 95 | 5.34 to 5.45 | 1.97 | 0.13 | 0.940 | Na 46% |
| 96 | 5.39 to 5.49 | 2.02 | 0.14 | 0.939 | Na 46% |
| 97 | 5.42 to 5.52 | 2.05 | 0.13 | 0.939 | Na 45% |
| 98 | 5.46 to 5.55 | 2.05 | 0.15 | 0.938 | Cl 45% |
| 99 | 5.50 to 5.58 | 2.02 | 0.14 | 0.937 | Cl 45% |
| 100 | 5.53 to 5.61 | 1.98 | 0.15 | 0.936 | Cl 46% |
| 101 | 5.57 to 5.65 | 1.95 | 0.13 | 0.935 | Cl 46% |
| 102 | 5.61 to 5.68 | 1.98 | 0.11 | 0.935 | Cl 46% |
| 103 | 5.64 to 5.72 | 1.95 | 0.14 | 0.934 | Cl 47% |
| 104 | 5.68 to 5.76 | 1.87 | 0.14 | 0.933 | Cl 46% |
| 105 | 5.73 to 5.81 | 1.85 | 0.12 | 0.932 | Na 45% |
| 106 | 5.76 to 5.84 | 1.88 | 0.12 | 0.931 | Na 47% |
| 107 | 5.81 to 5.89 | 1.89 | 0.12 | 0.930 | Na 47% |
| 108 | 5.85 to 5.93 | 1.97 | 0.12 | 0.929 | Na 47% |
| 109 | 5.88 to 5.97 | 1.98 | 0.11 | 0.928 | Na 47% |
| 110 | 5.93 to 6.01 | 1.97 | 0.11 | 0.927 | Na 47% |
| 111 | 5.98 to 6.07 | 2.00 | 0.09 | 0.926 | Na 46% |
| 112 | 6.01 to 6.10 | 1.99 | 0.09 | 0.925 | Cl 45% |
| 113 | 6.05 to 6.14 | 1.98 | 0.08 | 0.924 | Cl 45% |
| 114 | 6.09 to 6.16 | 1.97 | 0.09 | 0.924 | Na 46% |
| 115 | 6.12 to 6.21 | 1.94 | 0.08 | 0.923 | Na 46% |
| 116 | 6.16 to 6.26 | 1.93 | 0.08 | 0.922 | Na 46% |
| 117 | 6.20 to 6.31 | 1.95 | 0.12 | 0.921 | Na 46% |
| 118 | 6.24 to 6.37 | 1.98 | 0.12 | 0.920 | Na 45% |
| 119 | 6.27 to 6.41 | 1.93 | 0.11 | 0.919 | Na 47% |
| 120 | 6.33 to 6.45 | 1.90 | 0.13 | 0.917 | Na 47% |
| 121 | 6.37 to 6.53 | 1.88 | 0.14 | 0.916 | Na 46% |
| 122 | 6.43 to 6.61 | 1.80 | 0.11 | 0.914 | Na 48% |
| 123 | 6.54 to 6.67 | 1.65 | 0.09 | 0.912 | Na 47% |
| 124 | 6.62 to 6.72 | 1.65 | 0.12 | 0.910 | Na 48% |
| 125 | 6.67 to 6.85 | 1.58 | 0.19 | 0.908 | Na 44% |
| 126 | 6.74 to 7.04 | 1.52 | 0.18 | 0.906 | Na 42% |
| 127 | 6.86 to 7.08 | 1.45 | 0.14 | 0.902 | Na 41% |
| 128 | 7.03 to 7.37 | 1.28 | 0.15 | 0.897 | Li 37% |
| 129 | 7.18 to 7.54 | 1.16 | 0.10 | 0.893 | Li 37% |
| 130 | 7.36 to 7.64 | 1.09 | 0.16 | 0.888 | Li 35% |
| 131 | 7.50 to 7.77 | 0.83 | 0.21 | 0.884 | Cl 49% |
| 132 | 7.67 to 7.95 | 0.77 | 0.20 | 0.880 | Cl 51% |
| 133 | 7.81 to 8.08 | 0.86 | 0.14 | 0.875 | Cl 42% |
| 134 | 7.97 to 8.16 | 0.68 | 0.22 | 0.872 | Cl 59% |
| 135 | 8.05 to 8.25 | 0.61 | 0.31 | 0.869 | Cl 68% |
| 136 | 8.24 to 8.46 | 0.91 | 0.19 | 0.864 | Cl 46% |
| 137 | 8.41 to 8.69 | 0.83 | 0.14 | 0.859 | Cl 51% |
| 138 | 8.60 to 8.82 | 0.81 | 0.16 | 0.852 | Li 54% |
| 139 | 8.67 to 8.99 | 0.65 | 0.16 | 0.848 | Li 52% |
| 140 | 8.80 to 9.08 | 0.64 | 0.14 | 0.845 | Li 46% |
| 141 | 8.99 to 9.39 | 0.57 | 0.15 | 0.839 | Cl 39% |
| 142 | 9.44 to 9.64 | 0.12 | 0.08 | 0.827 | Cl 48% |
| 143 | 10.25 to 10.30 | −1.18 | 0.03 | 0.802 | Cl 54% |
| 144 | 10.92 to 10.99 | 0.27 | 0.01 | 0.779 | Cl 53% |

#### Expansion to first order

Warming at a fixed cell builds up a thermal pressure, positive in compression, whose slope with temperature is Σ c·γᵢ/V over the modes, where c is a mode's heat capacity. Letting the cell yield turns that into α = S·Σ c·γ/V. At 300 K, Cv = 2.8467 k per atom and V = 20.539 Å³ per atom, so Cv/V = 1.9135 MPa/K.

| Direction | γ, weighted by heat capacity | Thermal pressure's slope (MPa/K) | α (10⁻⁶/K) |
| --- | --- | --- | --- |
| xx | 1.650 | 3.157 | 45.04 |
| yy | 1.570 | 3.004 | 44.29 |
| zz | 1.497 | 2.864 | 23.05 |
| yz | −0.010 | −0.019 | 16.63 |
| xz | 0.185 | 0.353 | 42.43 |
| xy | 0.215 | 0.411 | 37.49 |

The first three add up to a volume coefficient of 112.4×10⁻⁶/K, and the shears are engineering strains. The tensor's principal values are 9.9, 29.9, 72.6×10⁻⁶/K. Zero-point motion alone swells the static cell by 1.18% in volume. The heat capacity at constant pressure adds T·V·α·C·α, which is 0.1657 k per atom at 300 K.

| T (K) | γ = αBV/Cv | α along a (10⁻⁶/K) | along b | along c | α volume | Volume over the static one (%) | Cp (J/(K mol of atoms)) |
| --- | --- | --- | --- | --- | --- | --- | --- |
| 30 | 1.677 | 13.89 | 0.20 | 6.03 | 20.04 | 1.201 | 4.012 |
| 40 | 1.678 | 17.33 | 5.41 | 8.11 | 31.52 | 1.227 | 6.310 |
| 50 | 1.678 | 20.95 | 10.34 | 10.48 | 43.07 | 1.264 | 8.637 |
| 75 | 1.667 | 28.95 | 19.73 | 16.32 | 67.28 | 1.404 | 13.643 |
| 100 | 1.649 | 34.45 | 25.19 | 20.83 | 83.17 | 1.594 | 17.141 |
| 125 | 1.633 | 37.98 | 28.27 | 23.97 | 93.12 | 1.815 | 19.490 |
| 150 | 1.620 | 40.29 | 30.08 | 26.13 | 99.49 | 2.056 | 21.099 |
| 200 | 1.603 | 42.93 | 31.94 | 28.73 | 106.66 | 2.574 | 23.089 |
| 250 | 1.594 | 44.29 | 32.80 | 30.12 | 110.30 | 3.117 | 24.259 |
| 300 | 1.589 | 45.07 | 33.26 | 30.93 | 112.38 | 3.674 | 25.046 |
| 350 | 1.585 | 45.55 | 33.54 | 31.45 | 113.66 | 4.240 | 25.635 |
| 400 | 1.583 | 45.87 | 33.72 | 31.79 | 114.51 | 4.810 | 26.112 |
| 450 | 1.581 | 46.09 | 33.84 | 32.03 | 115.10 | 5.384 | 26.521 |

Under 30 K the mesh is too coarse for the few modes that count. By 500 K the strain from warming has passed 1.7% in the mean or 3% in one direction, and a theory of first order gives no value.

#### The quasi-harmonic approximation over volume

At each of these volumes the cell's shape and the atoms were relaxed in the static potential, and the phonons were calculated again. Energies are in meV per atom, the static one being measured from the static minimum.

| Change (%) | Volume (Å³/atom) | Static energy | Static pressure (GPa) | Lowest mode (THz) | Mean (THz) | Phonons' free energy at 0 K | 300 K | 600 K | 900 K | In the fit |
| --- | --- | --- | --- | --- | --- | --- | --- | --- | --- | --- |
| −3.5 | 19.820 | 2.28 | 1.047 | 0.15 | 4.782 | 29.66 | −29.35 | −169.63 | −349.75 | yes |
| −2.0 | 20.128 | 0.73 | 0.577 | 0.15 | 4.676 | 29.01 | −31.36 | −173.51 | −355.53 | yes |
| −1.0 | 20.334 | 0.18 | 0.280 | 0.16 | 4.607 | 28.58 | −32.71 | −176.12 | −359.41 | yes |
| 0.0 | 20.539 | 0.00 | 0.000 | 0.16 | 4.541 | 28.17 | −33.99 | −178.60 | −363.12 | yes |
| 1.0 | 20.745 | 0.17 | −0.260 | 0.15 | 4.475 | 27.76 | −35.24 | −181.02 | −366.72 | yes |
| 2.0 | 20.950 | 0.66 | −0.501 | 0.14 | 4.415 | 27.39 | −36.37 | −183.22 | −369.99 | yes |
| 3.5 | 21.258 | 1.62 | −0.762 | 0.14 | 4.361 | 27.05 | −37.32 | −185.06 | −372.74 | no |
| 5.0 | 21.566 | 3.35 | −1.039 | 0.14 | 4.299 | 26.67 | −38.50 | −187.36 | −376.17 | no |
| 7.0 | 21.977 | 6.44 | −1.366 | 0.13 | 4.225 | 26.21 | −39.98 | −190.24 | −380.47 | no |
| 9.5 | 22.490 | 11.06 | −1.571 | 0.11 | 4.198 | 26.04 | −41.27 | −192.84 | −384.37 | no |

Modes that are imaginary or under 0.1 THz are left out of the sums, and take their entropy with them. So the fit uses the longest run of volumes round the static one in which a real lowest mode keeps a third of its frequency, the share that is left out changes by under 0.05%, the cell relaxed, and the results lie on smooth curves.

The static energy is fitted by a third-order Birch–Murnaghan curve, which gives the calculated pressures within 0.01 GPa, and the phonons' free energy by a parabola, which misses it at 300 K by at most 0.033 meV per atom. Their sum F is least at the equilibrium volume. There B = V·∂²F/∂V², α = (∂s/∂V)/B with s the entropy, and Cp = Cv + T·V·B·α².

| T (K) | Volume (Å³/atom) | B (GPa) | α volume (10⁻⁶/K) | The same to first order | Cp (J/(K mol of atoms)) |
| --- | --- | --- | --- | --- | --- |
| 0 | 20.7800 | 26.4 | 0.0 | 0.0 | 0.000 |
| 50 | 20.7947 | 26.6 | 39.7 | 43.1 | 8.847 |
| 75 | 20.8218 | 26.5 | 63.6 | 67.3 | 13.872 |
| 100 | 20.8594 | 26.5 | 78.9 | 83.2 | 17.333 |
| 125 | 20.9032 | 26.4 | 88.2 | 93.1 | 19.629 |

By 150 K the least free energy has left the volumes in the fit, and no value is given.

#### Error bars

The first-order calculation was repeated with a supercell of 192 atoms, a mesh of 8×4×4 and strains of ±1.0%. Its lowest mode is 0.18 THz. At 300 K the two runs give the following.

| Run | α along a (10⁻⁶/K) | along b | along c | α volume | γ = αBV/Cv | Static B (GPa) | Cp (J/(K mol of atoms)) | Entropy (J/(K mol of atoms)) |
| --- | --- | --- | --- | --- | --- | --- | --- | --- |
| Main | 45.07 | 33.26 | 30.93 | 112.38 | 1.59 | 27.05 | 25.05 | 37.20 |
| Repeated | 42.86 | 35.18 | 30.39 | 112.45 | 1.59 | 27.02 | 24.98 | 37.25 |

The route over volume ends at 125 K, so the two theories' difference there is carried to 300 K in proportion to the temperature.

The potential was tested against r²SCAN+rVV10 in a cell of 48 atoms of ordering F1-172, at rest and with every atom moved at random by about 0.06 Å along each axis, one way and then the opposite way. The part of the forces that changes sign is harmonic, and the part that keeps its sign is anharmonic.

| Part | DFT's rms force (eV/Å) | The potential's over DFT's, by least squares | Rms miss |
| --- | --- | --- | --- |
| Harmonic | 0.2475 | 1.02 | 7% |
| Anharmonic | 0.0378 | 1.00 | 9% |

Scaling each set of constants to match DFT gives a further row. The expansion goes as the cubic constants over the square of the harmonic ones, γ as their plain ratio, B as the harmonic ones, and the entropy as −1.5R times their logarithm.

| Value | Source | Arithmetic | Change |
| --- | --- | --- | --- |
| Volume expansion, first order (10⁻⁶/K) | supercell, mesh and strain | 112.45 − 112.38 | 0.07 |
| Volume expansion, first order (10⁻⁶/K) | the two theories | (88.22 − 93.12) × 300/125 | −11.76 |
| Volume expansion, first order (10⁻⁶/K) | the potential against DFT | 112.38 × (1.02²/1.00 − 1) | 4.54 |
| Grüneisen parameter, αBV/Cv | supercell, mesh and strain | 1.59 − 1.59 | 0.00 |
| Grüneisen parameter, αBV/Cv | the two theories | −11.76 × 0.0141, which is BV/Cv in 10⁶ K | −0.17 |
| Grüneisen parameter, αBV/Cv | the potential against DFT | 1.59 × (1.02/1.00 − 1) | 0.03 |
| Cp (J/(K mol of atoms)) | supercell, mesh and strain | 24.98 − 25.05 | −0.07 |
| Cp (J/(K mol of atoms)) | the expansion's bar | 2 × 12.61/112.38 × 1.38, which is Cp − Cv | 0.31 |
| Vibrational entropy (J/(K mol of atoms)) | supercell, mesh and strain | 37.25 − 37.20 | 0.05 |
| Vibrational entropy (J/(K mol of atoms)) | the potential against DFT | 1.5R × ln 1.02 | 0.25 |
| Static bulk modulus (GPa) | supercell, mesh and strain | 27.02 − 27.05 | −0.03 |
| Static bulk modulus (GPa) | the potential against DFT | 27.05 × (1/1.02 − 1) | −0.53 |

A value's bar is the root of the sum of the squares of its changes, and at least one in the last place that is printed.

### The polymorph's values

| At 300 K | Value | Error bar | The bar covers | Spread among orderings |
| --- | --- | --- | --- | --- |
| Volume expansion, first order (10⁻⁶/K) | 106.2 | ±33.3 | the two theories; the potential against DFT; supercell, mesh and strain (for some orderings) | 5.1 |
| Grüneisen parameter, αBV/Cv | 1.58 | ±0.50 | the two theories; the potential against DFT; supercell, mesh and strain (for some orderings) | 0.01 |
| Cp (J/(K mol of atoms)) | 24.99 | ±0.84 | the expansion's bar; supercell, mesh and strain (for some orderings) | 0.05 |
| Vibrational entropy (J/(K mol of atoms)) | 37.07 | ±0.39 | the potential against DFT; supercell, mesh and strain (for some orderings) | 0.11 |
| Static bulk modulus (GPa) | 28.6 | ±0.9 | the potential against DFT; supercell, mesh and strain (for some orderings) | 1.3 |
| Cp (J/(g K)) | 0.725 | ±0.024 | the expansion's bar; supercell, mesh and strain (for some orderings) | 0.001 |
| Debye temperature of the hot limit, from the mean square frequency (K) | 311 | not calculated | nothing | 0 |

The linear expansion of ordering F1-1 at 300 K, to first order and in 10⁻⁶/K, is:

| Run | Along a | Along b | Along c | Least principal value | Middle | Greatest |
| --- | --- | --- | --- | --- | --- | --- |
| Main | 13.0 | 41.4 | 38.6 | 10.1 | 37.2 | 54.6 |

As a test, six supercells were drawn from the harmonic phonons' own distribution of displacements, with zero-point motion. This is the rms force that the harmonic constants miss in them, as a share of the whole, at the first of 100, 300 and 600 K where it passes 40%. A large share need not shift an element's mean frequency much.

| T (K) | All atoms of ordering F1-1 | Li | Na | Cl | Cu | Ag |
| --- | --- | --- | --- | --- | --- | --- |
| 100 | 36% | 47% | 24% | 36% | 41% | 33% |
| 300 | 87% | 94% | 39% | 86% | 93% | 53% |

| T (K) | All atoms of ordering F1-172 | Li | Na | Cl | Cu | Ag |
| --- | --- | --- | --- | --- | --- | --- |
| 100 | 44% | 44% | 25% | 44% | 59% | 34% |

Ordering F1-357's thermal expansion couldn't be calculated. It has atoms that moved by 0.77 Å under one sign of the zz strain and 0.03 Å under the other, and so fell into another minimum, which spoils the derivatives with strain. Each error bar is the weighted mean of the orderings' own. No bar covers anharmonicity beyond the quasi-harmonic level or the functional's error. The test against DFT enters only as overall ratios of the forces in a fixed cell, and strains nothing, so the potential's error can be far over these bars, most of all in the bulk modulus. A repeat of ordering F1-1 in a supercell of 192 atoms had atoms that moved by 0.46 Å under one sign of the xx strain and 0.07 Å under the other, and so fell into another minimum, so it gives no value, and the results are sensitive to those settings. For these phonons DFT's structure of ordering F1-1 was relaxed afresh in the learned potential, which changed it by 1.2% in volume and up to 0.36 Å in an atom's place. The phonons are those of the result, which can differ from the search's structure too. For these phonons DFT's structure of ordering F1-172 was relaxed afresh in the learned potential, which changed it by 1.2% in volume and up to 0.58 Å in an atom's place. The phonons are those of the result, which can differ from the search's structure too. In ordering F1-1 87% of the rms force at 300 K isn't harmonic, so its values at that temperature and above are rough. For Li in ordering F1-1 47% of the rms force isn't harmonic at 100 K, so that element's motion is rough from there. In ordering F1-172 44% of the rms force at 100 K isn't harmonic, so its values at that temperature and above are rough. No separate long-range electric term is added to the phonons, so the splitting of longitudinal from transverse optical modes is missing at Γ and rough near it. Values above room temperature assume that the phase survives.

## Thermal conductivity of the lattice of polymorph F1

The phonons here are calculated in the learned interatomic potential that was used for the structure search.

Phonons carry heat in two ways. Each mode travels as a particle until it is scattered, which gives κ = Σ c·v·v·τ/V from its heat capacity c, group velocity v and lifetime τ. Where branches lie closer together than their widths, heat also passes between them like a wave. That second part, the coherence, comes from the terms of the Green–Kubo formula that join two different branches at one wave vector, each weighted by a Lorentzian of their difference in frequency with the sum of their widths. It is negligible in simple crystals, but its share grows with temperature, and it can dominate in large or soft cells. Both need the modes' widths, and so the cubic part of the energy.

Polymorph F1 is an ensemble of orderings. The values are for ordering F1-1 (P1, 48 atoms), ordering F1-172 (P1, 48 atoms) and ordering F1-357 (P1, 48 atoms), which stand for 55%, 38% and 7% of its weight at 300 K, each for itself and for any uncalculated orderings that are assigned to it. Its values are their averages with those weights, scaled to add up to one, at every temperature, and a spread is their weighted standard deviation. Each is a periodic ordering, so disorder within a crystal isn't included.

### Ordering F1-1

The structure (48 atoms in the primitive cell) is at rest in the potential, and its harmonic constants come from a supercell of 336 atoms.

#### How anharmonic it is

Six supercells were drawn at each temperature from the harmonic phonons' own distribution of displacements, with zero-point motion and without modes under 0.3 THz. The measure is the rms of the force that the harmonic constants miss, over the rms of the whole force. Perturbation theory is taken here to be rough where that passes 0.4.

| T (K) | All atoms | Li | Na | Cl | Cu | Ag |
| --- | --- | --- | --- | --- | --- | --- |
| 100 | 0.357 | 0.472 | 0.240 | 0.359 | 0.411 | 0.331 |
| 300 | 0.870 | 0.940 | 0.385 | 0.863 | 0.931 | 0.530 |
| 600 | 0.919 | 0.923 | 0.623 | 0.907 | 0.983 | 0.749 |

#### Third-order force constants

Each atom of the primitive cell was moved by ±0.03 Å along each axis, together with each atom within 6.32 Å of it, in a supercell of 192 atoms. That took 94,176 supercells. From the force F on a third atom, Φ = −[F(+,+) − F(+,−) − F(−,+) + F(−,−)]/(4h²), where h is the step. The constants were kept for the 66,774 ordered sets of three atoms, the first in the primitive cell, that all lie within that range of one another. They should not depend on the order of the three, and averaging over the orders changed them by 1.87%. They should also sum to zero over any one atom, since moving the whole crystal costs nothing. The cut-off breaks that rule slightly, and restoring it changed them by 0.80%.

#### Widths

A mode decays into two others, or merges with one, at a rate given by the golden rule, and its width is that rate over 2π. The sum runs over a mesh of 96 wave vectors, of which 52 are distinct, with tetrahedra for the conservation of energy. Natural isotopes add a width that doesn't depend on temperature. Widths here are full widths in THz, and a lifetime is τ = 1/(2π × width). These are the optical modes at Γ. The rule fails for a mode that is wider than its frequency, and overstates the isotopes' width in a flat branch. No separate long-range electric term is added to the phonons, so the splitting of longitudinal from transverse optical modes is missing at Γ and rough near it.

| Mode | THz | Width at 100 K | 300 K | 600 K | From isotopes | Lifetime at 300 K (ps) |
| --- | --- | --- | --- | --- | --- | --- |
| 4 | 0.63 | 0.0986 | 0.3194 | overdamped | 0.0000 | 0.498 |
| 5 | 0.78 | 0.0794 | 0.2765 | 0.5627 | 0.0001 | 0.575 |
| 6 | 0.90 | 0.0346 | 0.1231 | 0.2511 | 0.0002 | 1.29 |
| 7 | 0.99 | 0.0874 | 0.2872 | 0.5807 | 0.0004 | 0.553 |
| 8 | 1.16 | 0.0671 | 0.2193 | 0.4430 | 0.0004 | 0.725 |
| 9 | 1.27 | 0.0543 | 0.1785 | 0.3607 | 0.0012 | 0.886 |
| 10 | 1.33 | 0.0623 | 0.2153 | 0.4376 | 0.0006 | 0.737 |
| 11 | 1.34 | 0.0458 | 0.1631 | 0.3326 | 0.0007 | 0.972 |
| 12 | 1.38 | 0.0547 | 0.1861 | 0.3774 | 0.0008 | 0.852 |
| 13 | 1.46 | 0.0421 | 0.1448 | 0.2940 | 0.0002 | 1.10 |
| 14 | 1.54 | 0.0587 | 0.1969 | 0.3991 | 0.0004 | 0.807 |
| 15 | 1.64 | 0.0564 | 0.1900 | 0.3850 | 0.0002 | 0.836 |
| 16 | 1.74 | 0.1142 | 0.3649 | 0.7355 | 0.0007 | 0.435 |
| 17 | 1.85 | 0.0697 | 0.2270 | 0.4584 | 0.0006 | 0.699 |
| 18 | 1.91 | 0.1128 | 0.3658 | 0.7385 | 0.0005 | 0.435 |
| 19 | 1.97 | 0.0701 | 0.2492 | 0.5085 | 0.0006 | 0.637 |
| 20 | 2.02 | 0.0525 | 0.1782 | 0.3616 | 0.0003 | 0.892 |
| 21 | 2.04 | 0.1140 | 0.3879 | 0.7872 | 0.0012 | 0.409 |
| 22 | 2.13 | 0.0806 | 0.2708 | 0.5488 | 0.0005 | 0.587 |
| 23 | 2.19 | 0.1370 | 0.4627 | 0.9395 | 0.0008 | 0.343 |
| 24 | 2.23 | 0.1200 | 0.4011 | 0.8121 | 0.0008 | 0.396 |
| 25 | 2.32 | 0.1320 | 0.4244 | 0.8562 | 0.0013 | 0.374 |
| 26 | 2.36 | 0.1311 | 0.4467 | 0.9063 | 0.0007 | 0.356 |
| 27 | 2.44 | 0.1252 | 0.4198 | 0.8507 | 0.0015 | 0.378 |
| 28 | 2.45 | 0.1070 | 0.3619 | 0.7343 | 0.0013 | 0.438 |
| 29 | 2.51 | 0.1700 | 0.5678 | 1.1495 | 0.0014 | 0.280 |
| 30 | 2.57 | 0.1255 | 0.4240 | 0.8593 | 0.0013 | 0.374 |
| 31 | 2.64 | 0.1888 | 0.6168 | 1.2458 | 0.0010 | 0.258 |
| 32 | 2.69 | 0.1462 | 0.4859 | 0.9833 | 0.0012 | 0.327 |
| 33 | 2.73 | 0.1586 | 0.5253 | 1.0624 | 0.0016 | 0.302 |
| 34 | 2.77 | 0.0667 | 0.2349 | 0.4786 | 0.0014 | 0.673 |
| 35 | 2.85 | 0.1819 | 0.5990 | 1.2107 | 0.0013 | 0.265 |
| 36 | 2.93 | 0.1735 | 0.5764 | 1.1663 | 0.0015 | 0.275 |
| 37 | 2.98 | 0.2050 | 0.6788 | 1.3733 | 0.0018 | 0.234 |
| 38 | 3.03 | 0.1476 | 0.4824 | 0.9743 | 0.0020 | 0.329 |
| 39 | 3.06 | 0.1588 | 0.5313 | 1.0764 | 0.0021 | 0.298 |
| 40 | 3.12 | 0.1177 | 0.3915 | 0.7924 | 0.0031 | 0.403 |
| 41 | 3.18 | 0.2730 | 0.8778 | 1.7701 | 0.0019 | 0.181 |
| 42 | 3.21 | 0.1219 | 0.4002 | 0.8088 | 0.0025 | 0.395 |
| 43 | 3.28 | 0.0859 | 0.3018 | 0.6150 | 0.0028 | 0.523 |
| 44 | 3.33 | 0.1282 | 0.4323 | 0.8768 | 0.0024 | 0.366 |
| 45 | 3.38 | 0.1925 | 0.6325 | 1.2789 | 0.0029 | 0.250 |
| 46 | 3.46 | 0.0943 | 0.3145 | 0.6370 | 0.0027 | 0.502 |
| 47 | 3.47 | 0.0762 | 0.2565 | 0.5200 | 0.0024 | 0.615 |
| 48 | 3.55 | 0.1413 | 0.4602 | 0.9297 | 0.0026 | 0.344 |
| 49 | 3.56 | 0.1430 | 0.4656 | 0.9408 | 0.0028 | 0.340 |
| 50 | 3.58 | 0.2205 | 0.7003 | 1.4104 | 0.0022 | 0.227 |
| 51 | 3.62 | 0.1744 | 0.5548 | 1.1179 | 0.0023 | 0.286 |
| 52 | 3.67 | 0.1684 | 0.5445 | 1.0994 | 0.0019 | 0.291 |
| 53 | 3.72 | 0.1663 | 0.5360 | 1.0815 | 0.0031 | 0.295 |
| 54 | 3.75 | 0.1223 | 0.4023 | 0.8136 | 0.0032 | 0.393 |
| 55 | 3.82 | 0.1568 | 0.5125 | 1.0362 | 0.0028 | 0.309 |
| 56 | 3.83 | 0.2085 | 0.6631 | 1.3364 | 0.0040 | 0.239 |
| 57 | 3.90 | 0.1356 | 0.4369 | 0.8812 | 0.0036 | 0.361 |
| 58 | 3.95 | 0.2466 | 0.7734 | 1.5553 | 0.0028 | 0.205 |
| 59 | 4.00 | 0.2572 | 0.8006 | 1.6092 | 0.0036 | 0.198 |
| 60 | 4.06 | 0.1124 | 0.3662 | 0.7399 | 0.0040 | 0.430 |
| 61 | 4.08 | 0.1783 | 0.5624 | 1.1324 | 0.0032 | 0.281 |
| 62 | 4.12 | 0.2021 | 0.6336 | 1.2748 | 0.0037 | 0.250 |
| 63 | 4.18 | 0.1316 | 0.4270 | 0.8623 | 0.0034 | 0.370 |
| 64 | 4.20 | 0.3369 | 1.0564 | 2.1245 | 0.0029 | 0.150 |
| 65 | 4.21 | 0.1303 | 0.4162 | 0.8395 | 0.0035 | 0.379 |
| 66 | 4.26 | 0.1648 | 0.5181 | 1.0428 | 0.0047 | 0.304 |
| 67 | 4.31 | 0.1249 | 0.3943 | 0.7942 | 0.0048 | 0.399 |
| 68 | 4.32 | 0.1192 | 0.3793 | 0.7644 | 0.0035 | 0.416 |
| 69 | 4.40 | 0.1538 | 0.4792 | 0.9635 | 0.0047 | 0.329 |
| 70 | 4.43 | 0.1611 | 0.5041 | 1.0140 | 0.0040 | 0.313 |
| 71 | 4.47 | 0.1534 | 0.4908 | 0.9900 | 0.0045 | 0.321 |
| 72 | 4.49 | 0.3181 | 0.9885 | 1.9863 | 0.0047 | 0.160 |
| 73 | 4.54 | 0.2471 | 0.7644 | 1.5355 | 0.0034 | 0.207 |
| 74 | 4.56 | 0.0925 | 0.2938 | 0.5920 | 0.0034 | 0.536 |
| 75 | 4.60 | 0.0900 | 0.2813 | 0.5660 | 0.0039 | 0.558 |
| 76 | 4.65 | 0.2760 | 0.8515 | 1.7097 | 0.0029 | 0.186 |
| 77 | 4.69 | 0.2382 | 0.7302 | 1.4654 | 0.0042 | 0.217 |
| 78 | 4.75 | 0.2585 | 0.7954 | 1.5968 | 0.0036 | 0.199 |
| 79 | 4.84 | 0.2122 | 0.6468 | 1.2973 | 0.0047 | 0.244 |
| 80 | 4.86 | 0.1825 | 0.5595 | 1.1232 | 0.0050 | 0.282 |
| 81 | 4.87 | 0.2495 | 0.7662 | 1.5384 | 0.0038 | 0.207 |
| 82 | 4.90 | 0.1981 | 0.6085 | 1.2216 | 0.0030 | 0.260 |
| 83 | 4.94 | 0.2176 | 0.6653 | 1.3354 | 0.0040 | 0.238 |
| 84 | 5.02 | 0.2228 | 0.6816 | 1.3677 | 0.0032 | 0.232 |
| 85 | 5.06 | 0.1625 | 0.4999 | 1.0038 | 0.0021 | 0.317 |
| 86 | 5.07 | 0.1691 | 0.5243 | 1.0542 | 0.0058 | 0.300 |
| 87 | 5.12 | 0.2318 | 0.7031 | 1.4094 | 0.0049 | 0.225 |
| 88 | 5.15 | 0.2660 | 0.8049 | 1.6128 | 0.0039 | 0.197 |
| 89 | 5.19 | 0.1932 | 0.5993 | 1.2051 | 0.0069 | 0.263 |
| 90 | 5.24 | 0.2059 | 0.6412 | 1.2898 | 0.0069 | 0.246 |
| 91 | 5.29 | 0.1461 | 0.4541 | 0.9134 | 0.0038 | 0.348 |
| 92 | 5.30 | 0.2708 | 0.8035 | 1.6073 | 0.0057 | 0.197 |
| 93 | 5.33 | 0.1974 | 0.5935 | 1.1890 | 0.0035 | 0.267 |
| 94 | 5.35 | 0.1472 | 0.4613 | 0.9291 | 0.0027 | 0.343 |
| 95 | 5.39 | 0.1497 | 0.4534 | 0.9094 | 0.0042 | 0.348 |
| 96 | 5.46 | 0.1705 | 0.5149 | 1.0322 | 0.0041 | 0.307 |
| 97 | 5.47 | 0.2783 | 0.8370 | 1.6766 | 0.0074 | 0.188 |
| 98 | 5.48 | 0.2047 | 0.6118 | 1.2248 | 0.0056 | 0.258 |
| 99 | 5.50 | 0.1514 | 0.4580 | 0.9183 | 0.0058 | 0.343 |
| 100 | 5.54 | 0.1212 | 0.3588 | 0.7176 | 0.0025 | 0.440 |
| 101 | 5.58 | 0.1777 | 0.5281 | 1.0566 | 0.0075 | 0.297 |
| 102 | 5.61 | 0.1421 | 0.4208 | 0.8416 | 0.0023 | 0.376 |
| 103 | 5.64 | 0.2228 | 0.6667 | 1.3352 | 0.0066 | 0.236 |
| 104 | 5.70 | 0.2249 | 0.6598 | 1.3183 | 0.0067 | 0.239 |
| 105 | 5.73 | 0.1798 | 0.5197 | 1.0365 | 0.0069 | 0.302 |
| 106 | 5.74 | 0.2123 | 0.6059 | 1.2063 | 0.0078 | 0.259 |
| 107 | 5.78 | 0.2017 | 0.6117 | 1.2273 | 0.0042 | 0.258 |
| 108 | 5.88 | 0.2440 | 0.7260 | 1.4533 | 0.0076 | 0.217 |
| 109 | 5.93 | 0.2081 | 0.6120 | 1.2231 | 0.0027 | 0.259 |
| 110 | 5.94 | 0.1148 | 0.3307 | 0.6592 | 0.0033 | 0.477 |
| 111 | 6.00 | 0.2362 | 0.6741 | 1.3426 | 0.0083 | 0.233 |
| 112 | 6.07 | 0.2663 | 0.7916 | 1.5843 | 0.0082 | 0.199 |
| 113 | 6.09 | 0.0652 | 0.1881 | 0.3751 | 0.0086 | 0.809 |
| 114 | 6.13 | 0.2090 | 0.6032 | 1.2029 | 0.0120 | 0.259 |
| 115 | 6.16 | 0.1316 | 0.3724 | 0.7410 | 0.0050 | 0.422 |
| 116 | 6.23 | 0.2391 | 0.6725 | 1.3371 | 0.0113 | 0.233 |
| 117 | 6.26 | 0.2335 | 0.6788 | 1.3549 | 0.0091 | 0.231 |
| 118 | 6.32 | 0.3530 | 1.0260 | 2.0475 | 0.0163 | 0.153 |
| 119 | 6.37 | 0.2231 | 0.6348 | 1.2638 | 0.0063 | 0.248 |
| 120 | 6.41 | 0.2168 | 0.6146 | 1.2231 | 0.0110 | 0.254 |
| 121 | 6.49 | 0.1129 | 0.3129 | 0.6210 | 0.0076 | 0.497 |
| 122 | 6.53 | 0.0989 | 0.2721 | 0.5396 | 0.0095 | 0.565 |
| 123 | 6.59 | 0.3135 | 0.8808 | 1.7506 | 0.0092 | 0.179 |
| 124 | 6.70 | 0.2778 | 0.7936 | 1.5812 | 0.0029 | 0.200 |
| 125 | 6.79 | 0.2961 | 0.8095 | 1.6046 | 0.0257 | 0.191 |
| 126 | 6.82 | 0.3005 | 0.8440 | 1.6780 | 0.0100 | 0.186 |
| 127 | 6.93 | 0.3687 | 1.0453 | 2.0807 | 0.0215 | 0.149 |
| 128 | 7.10 | 0.4534 | 1.2468 | 2.4725 | 0.0065 | 0.127 |
| 129 | 7.26 | 0.5199 | 1.3954 | 2.7593 | 0.0243 | 0.112 |
| 130 | 7.33 | 0.3590 | 0.9830 | 1.9482 | 0.0054 | 0.161 |
| 131 | 7.46 | 0.4126 | 1.1286 | 2.2364 | 0.0163 | 0.139 |
| 132 | 7.53 | 0.4346 | 1.1655 | 2.3044 | 0.0225 | 0.134 |
| 133 | 7.63 | 0.3401 | 0.9097 | 1.7980 | 0.0233 | 0.171 |
| 134 | 7.86 | 0.4454 | 1.1637 | 2.2936 | 0.0160 | 0.135 |
| 135 | 7.96 | 0.3891 | 1.0484 | 2.0739 | 0.0124 | 0.150 |
| 136 | 8.09 | 0.7566 | 2.0402 | 4.0370 | 0.0198 | 0.0773 |
| 137 | 8.30 | 0.5461 | 1.4016 | 2.7563 | 0.0290 | 0.111 |
| 138 | 8.42 | 0.3771 | 0.9897 | 1.9513 | 0.0133 | 0.159 |
| 139 | 8.67 | 0.6584 | 1.6189 | 3.1653 | 0.0894 | 0.0932 |
| 140 | 9.03 | 0.5967 | 1.5111 | 2.9641 | 0.0097 | 0.105 |
| 141 | 9.09 | 0.5834 | 1.5236 | 2.9990 | 0.0543 | 0.101 |
| 142 | 9.23 | 0.5831 | 1.5168 | 2.9841 | 0.1050 | 0.0981 |
| 143 | 9.38 | 0.5692 | 1.4029 | 2.7420 | 0.0484 | 0.110 |
| 144 | 10.51 | 0.1761 | 0.4170 | 0.8101 | 0.2729 | 0.231 |

Over the whole mesh at 300 K, with the branches numbered by frequency and the means weighted by heat capacity:

| Branch | Mean THz | Heat capacity (kJ/(m³ K)) | Mean speed (km/s) | Mean width (THz) | Particle conductivity (mW/(m K)) |
| --- | --- | --- | --- | --- | --- |
| 1 | 0.54 | 13.9 | 0.356 | 0.2602 | 3.2 |
| 2 | 0.69 | 13.9 | 0.480 | 0.2190 | 4.9 |
| 3 | 0.81 | 13.9 | 0.389 | 0.1504 | 1.2 |
| 4 | 0.92 | 14.0 | 0.463 | 0.1840 | 1.5 |
| 5 | 1.00 | 14.0 | 0.488 | 0.2220 | 1.8 |
| 6 | 1.08 | 14.0 | 0.469 | 0.2305 | 1.1 |
| 7 | 1.16 | 14.0 | 0.430 | 0.2166 | 1.6 |
| 8 | 1.24 | 14.0 | 0.319 | 0.2059 | 0.5 |
| 9 | 1.30 | 14.0 | 0.234 | 0.2062 | 0.3 |
| 10 | 1.35 | 14.0 | 0.203 | 0.2135 | 0.2 |
| 11 | 1.40 | 14.0 | 0.283 | 0.2093 | 0.4 |
| 12 | 1.47 | 14.0 | 0.333 | 0.2268 | 0.5 |
| 13 | 1.55 | 14.0 | 0.379 | 0.2207 | 0.6 |
| 14 | 1.63 | 14.0 | 0.379 | 0.2398 | 0.6 |
| 15 | 1.71 | 13.9 | 0.414 | 0.2703 | 0.7 |
| 16 | 1.79 | 13.9 | 0.330 | 0.2899 | 0.4 |
| 17 | 1.87 | 13.9 | 0.356 | 0.3142 | 0.4 |
| 18 | 1.93 | 13.9 | 0.291 | 0.3287 | 0.3 |
| 19 | 1.99 | 13.9 | 0.362 | 0.3201 | 0.5 |
| 20 | 2.06 | 13.9 | 0.359 | 0.3156 | 0.4 |
| 21 | 2.13 | 13.9 | 0.463 | 0.3218 | 0.7 |
| 22 | 2.19 | 13.9 | 0.354 | 0.3283 | 0.4 |
| 23 | 2.25 | 13.9 | 0.337 | 0.3590 | 0.3 |
| 24 | 2.31 | 13.9 | 0.364 | 0.3505 | 0.4 |
| 25 | 2.37 | 13.9 | 0.352 | 0.3536 | 0.4 |
| 26 | 2.42 | 13.9 | 0.346 | 0.3847 | 0.3 |
| 27 | 2.48 | 13.9 | 0.339 | 0.4195 | 0.3 |
| 28 | 2.53 | 13.8 | 0.310 | 0.4228 | 0.2 |
| 29 | 2.59 | 13.8 | 0.322 | 0.4142 | 0.3 |
| 30 | 2.65 | 13.8 | 0.373 | 0.4346 | 0.3 |
| 31 | 2.70 | 13.8 | 0.280 | 0.3983 | 0.2 |
| 32 | 2.75 | 13.8 | 0.319 | 0.4006 | 0.3 |
| 33 | 2.79 | 13.8 | 0.335 | 0.4165 | 0.3 |
| 34 | 2.84 | 13.8 | 0.337 | 0.4302 | 0.2 |
| 35 | 2.89 | 13.8 | 0.323 | 0.4211 | 0.3 |
| 36 | 2.94 | 13.8 | 0.312 | 0.4313 | 0.2 |
| 37 | 2.99 | 13.8 | 0.314 | 0.4343 | 0.3 |
| 38 | 3.04 | 13.8 | 0.310 | 0.4239 | 0.2 |
| 39 | 3.09 | 13.8 | 0.343 | 0.4429 | 0.3 |
| 40 | 3.13 | 13.7 | 0.348 | 0.4180 | 0.3 |
| 41 | 3.18 | 13.7 | 0.346 | 0.4680 | 0.3 |
| 42 | 3.22 | 13.7 | 0.318 | 0.4600 | 0.2 |
| 43 | 3.26 | 13.7 | 0.353 | 0.4242 | 0.3 |
| 44 | 3.31 | 13.7 | 0.346 | 0.4425 | 0.3 |
| 45 | 3.35 | 13.7 | 0.328 | 0.4334 | 0.2 |
| 46 | 3.40 | 13.7 | 0.355 | 0.4617 | 0.3 |
| 47 | 3.44 | 13.7 | 0.357 | 0.4734 | 0.3 |
| 48 | 3.49 | 13.7 | 0.335 | 0.4948 | 0.3 |
| 49 | 3.53 | 13.7 | 0.392 | 0.5083 | 0.3 |
| 50 | 3.57 | 13.7 | 0.359 | 0.5041 | 0.3 |
| 51 | 3.62 | 13.6 | 0.364 | 0.4954 | 0.3 |
| 52 | 3.66 | 13.6 | 0.396 | 0.4863 | 0.3 |
| 53 | 3.70 | 13.6 | 0.358 | 0.5226 | 0.3 |
| 54 | 3.75 | 13.6 | 0.388 | 0.5322 | 0.3 |
| 55 | 3.79 | 13.6 | 0.371 | 0.5243 | 0.3 |
| 56 | 3.83 | 13.6 | 0.333 | 0.5301 | 0.2 |
| 57 | 3.88 | 13.6 | 0.316 | 0.5471 | 0.2 |
| 58 | 3.93 | 13.6 | 0.363 | 0.5959 | 0.2 |
| 59 | 3.97 | 13.6 | 0.386 | 0.5965 | 0.2 |
| 60 | 4.01 | 13.6 | 0.326 | 0.5697 | 0.2 |
| 61 | 4.06 | 13.6 | 0.321 | 0.6282 | 0.2 |
| 62 | 4.10 | 13.5 | 0.359 | 0.6431 | 0.2 |
| 63 | 4.15 | 13.5 | 0.332 | 0.6655 | 0.2 |
| 64 | 4.19 | 13.5 | 0.300 | 0.6454 | 0.1 |
| 65 | 4.24 | 13.5 | 0.323 | 0.6402 | 0.2 |
| 66 | 4.28 | 13.5 | 0.319 | 0.6510 | 0.2 |
| 67 | 4.32 | 13.5 | 0.280 | 0.6442 | 0.1 |
| 68 | 4.36 | 13.5 | 0.284 | 0.6686 | 0.1 |
| 69 | 4.40 | 13.5 | 0.272 | 0.6724 | 0.1 |
| 70 | 4.45 | 13.5 | 0.323 | 0.6197 | 0.2 |
| 71 | 4.49 | 13.4 | 0.283 | 0.6091 | 0.1 |
| 72 | 4.54 | 13.4 | 0.304 | 0.6436 | 0.1 |
| 73 | 4.58 | 13.4 | 0.286 | 0.6198 | 0.1 |
| 74 | 4.62 | 13.4 | 0.297 | 0.6629 | 0.1 |
| 75 | 4.67 | 13.4 | 0.292 | 0.6007 | 0.1 |
| 76 | 4.70 | 13.4 | 0.273 | 0.6188 | 0.1 |
| 77 | 4.74 | 13.4 | 0.296 | 0.6507 | 0.1 |
| 78 | 4.78 | 13.4 | 0.280 | 0.6511 | 0.1 |
| 79 | 4.82 | 13.4 | 0.283 | 0.6491 | 0.2 |
| 80 | 4.86 | 13.3 | 0.296 | 0.6785 | 0.2 |
| 81 | 4.90 | 13.3 | 0.255 | 0.7379 | 0.1 |
| 82 | 4.94 | 13.3 | 0.250 | 0.7310 | 0.1 |
| 83 | 4.98 | 13.3 | 0.282 | 0.7167 | 0.1 |
| 84 | 5.01 | 13.3 | 0.277 | 0.6540 | 0.1 |
| 85 | 5.05 | 13.3 | 0.254 | 0.6090 | 0.1 |
| 86 | 5.10 | 13.3 | 0.257 | 0.6255 | 0.1 |
| 87 | 5.13 | 13.3 | 0.247 | 0.6373 | 0.1 |
| 88 | 5.17 | 13.3 | 0.250 | 0.6364 | 0.1 |
| 89 | 5.21 | 13.3 | 0.253 | 0.5958 | 0.1 |
| 90 | 5.24 | 13.2 | 0.267 | 0.5956 | 0.1 |
| 91 | 5.28 | 13.2 | 0.222 | 0.5740 | 0.1 |
| 92 | 5.31 | 13.2 | 0.249 | 0.6351 | 0.1 |
| 93 | 5.35 | 13.2 | 0.221 | 0.5877 | 0.1 |
| 94 | 5.39 | 13.2 | 0.232 | 0.6138 | 0.1 |
| 95 | 5.42 | 13.2 | 0.213 | 0.5906 | 0.1 |
| 96 | 5.46 | 13.2 | 0.198 | 0.5816 | 0.1 |
| 97 | 5.49 | 13.2 | 0.219 | 0.5538 | 0.1 |
| 98 | 5.52 | 13.2 | 0.196 | 0.5461 | 0.1 |
| 99 | 5.55 | 13.1 | 0.201 | 0.5646 | 0.1 |
| 100 | 5.59 | 13.1 | 0.214 | 0.5901 | 0.1 |
| 101 | 5.62 | 13.1 | 0.216 | 0.5599 | 0.1 |
| 102 | 5.65 | 13.1 | 0.220 | 0.5464 | 0.1 |
| 103 | 5.69 | 13.1 | 0.244 | 0.5741 | 0.1 |
| 104 | 5.72 | 13.1 | 0.202 | 0.5860 | 0.1 |
| 105 | 5.76 | 13.1 | 0.201 | 0.5746 | 0.1 |
| 106 | 5.80 | 13.1 | 0.226 | 0.5809 | 0.1 |
| 107 | 5.84 | 13.1 | 0.208 | 0.5969 | 0.1 |
| 108 | 5.88 | 13.0 | 0.229 | 0.6170 | 0.1 |
| 109 | 5.91 | 13.0 | 0.209 | 0.5453 | 0.1 |
| 110 | 5.96 | 13.0 | 0.244 | 0.5511 | 0.1 |
| 111 | 6.01 | 13.0 | 0.236 | 0.6081 | 0.1 |
| 112 | 6.04 | 13.0 | 0.233 | 0.5852 | 0.1 |
| 113 | 6.09 | 13.0 | 0.219 | 0.5900 | 0.1 |
| 114 | 6.14 | 13.0 | 0.243 | 0.5579 | 0.1 |
| 115 | 6.18 | 12.9 | 0.244 | 0.5679 | 0.1 |
| 116 | 6.23 | 12.9 | 0.217 | 0.6064 | 0.1 |
| 117 | 6.29 | 12.9 | 0.211 | 0.5770 | 0.1 |
| 118 | 6.34 | 12.9 | 0.241 | 0.6353 | 0.1 |
| 119 | 6.38 | 12.9 | 0.208 | 0.5494 | 0.1 |
| 120 | 6.43 | 12.9 | 0.228 | 0.6249 | 0.1 |
| 121 | 6.48 | 12.8 | 0.211 | 0.5468 | 0.1 |
| 122 | 6.53 | 12.8 | 0.294 | 0.6829 | 0.1 |
| 123 | 6.59 | 12.8 | 0.278 | 0.7429 | 0.1 |
| 124 | 6.65 | 12.8 | 0.352 | 0.7884 | 0.1 |
| 125 | 6.76 | 12.7 | 0.387 | 0.9685 | 0.1 |
| 126 | 6.85 | 12.7 | 0.428 | 0.9840 | 0.2 |
| 127 | 6.95 | 12.7 | 0.328 | 1.0133 | 0.1 |
| 128 | 7.14 | 12.6 | 0.452 | 1.0751 | 0.2 |
| 129 | 7.27 | 12.6 | 0.440 | 1.1305 | 0.2 |
| 130 | 7.41 | 12.5 | 0.464 | 1.1462 | 0.2 |
| 131 | 7.53 | 12.5 | 0.392 | 1.0857 | 0.1 |
| 132 | 7.64 | 12.4 | 0.440 | 1.0815 | 0.2 |
| 133 | 7.77 | 12.4 | 0.504 | 1.1719 | 0.2 |
| 134 | 7.90 | 12.3 | 0.443 | 1.2562 | 0.1 |
| 135 | 8.07 | 12.2 | 0.348 | 1.0931 | 0.1 |
| 136 | 8.22 | 12.2 | 0.477 | 1.6484 | 0.1 |
| 137 | 8.36 | 12.1 | 0.484 | 1.7283 | 0.1 |
| 138 | 8.52 | 12.1 | 0.388 | 1.6921 | 0.1 |
| 139 | 8.67 | 12.0 | 0.382 | 1.6077 | 0.1 |
| 140 | 8.94 | 11.9 | 0.594 | 1.5035 | 0.2 |
| 141 | 9.12 | 11.8 | 0.315 | 1.4899 | 0.1 |
| 142 | 9.25 | 11.7 | 0.364 | 1.5964 | 0.1 |
| 143 | 9.53 | 11.6 | 0.813 | 1.5375 | 0.3 |
| 144 | 10.53 | 11.1 | 0.131 | 0.7655 | 0.0 |

The heat capacity comes to 1.92 MJ/(m³ K), and the last column to 0.0417 W/(m K). The mean mode moves at 0.32 km/s and has a width of 0.60 THz, against a mean spacing between branches of 10.57/144 = 0.073 THz. Weighted by the particle conductivity, the median speed is 0.63 km/s, the median lifetime 0.53 ps and the median mean free path 0.30 nm.

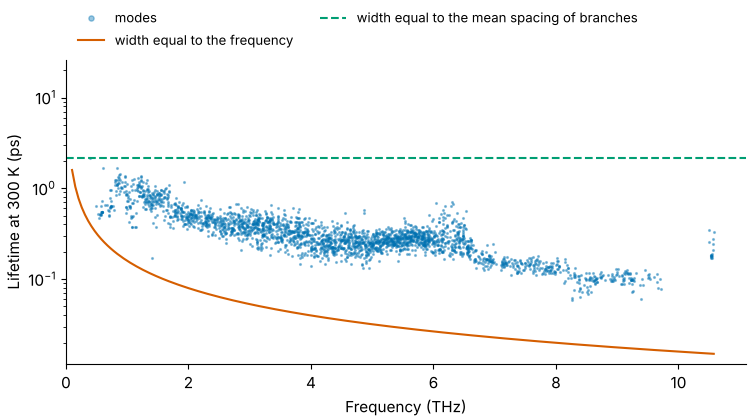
The lifetimes at 300 K of 2,500 modes of ordering F1-1, picked at random from the mesh's distinct wave vectors. Modes below the dashed line overlap their neighbours, as do some above it where branches crowd. Below the solid line a mode would hardly oscillate, and none of those drawn lies there.

#### The conductivity

Conductivities are in W/(m K). x, y and z are the Cartesian axes in which the conventional cell's unit vectors are a = (1.000, 0.000, 0.000), b = (−0.314, 0.949, 0.000), c = (−0.315, −0.320, 0.894).

| T (K) | xx | yy | zz | yz | xz | xy | Mean as particles | Mean between branches | Mean in total | Width ÷ frequency, capped at 100%, mean by heat capacity |
| --- | --- | --- | --- | --- | --- | --- | --- | --- | --- | --- |
| 50 | 0.446 | 0.397 | 0.328 | −0.018 | −0.018 | 0.000 | 0.218 | 0.172 | 0.390 | 2.1% |
| 100 | 0.568 | 0.487 | 0.487 | −0.036 | −0.012 | −0.007 | 0.117 | 0.397 | 0.514 | 4.6% |
| 150 | 0.603 | 0.527 | 0.550 | −0.040 | −0.012 | −0.010 | 0.081 | 0.480 | 0.560 | 7.0% |
| 200 | 0.601 | 0.535 | 0.569 | −0.040 | −0.011 | −0.011 | 0.062 | 0.507 | 0.568 | 9.4% |
| 300 | 0.569 | 0.523 | 0.566 | −0.037 | −0.010 | −0.011 | 0.042 | 0.511 | 0.553 | 14.1% |
| 400 | 0.533 | 0.501 | 0.550 | −0.035 | −0.010 | −0.010 | 0.031 | 0.496 | 0.528 | 18.8% |
| 500 | 0.500 | 0.479 | 0.532 | −0.033 | −0.009 | −0.010 | 0.025 | 0.478 | 0.504 | 23.5% |
| 600 | 0.471 | 0.459 | 0.514 | −0.032 | −0.009 | −0.009 | 0.021 | 0.460 | 0.481 | 28.2% |
| 750 | 0.434 | 0.431 | 0.489 | −0.030 | −0.009 | −0.009 | 0.017 | 0.434 | 0.451 | 35.1% |
| 900 | 0.402 | 0.406 | 0.467 | −0.030 | −0.009 | −0.009 | 0.014 | 0.411 | 0.425 | 42.0% |

At 300 K the principal values are 0.498, 0.571 and 0.588, and the terms between branches give 92% of the mean. From 300 to 600 K the mean goes as T to the power −0.20, where particles with a classical heat capacity would give −1. The value at 50 K hangs on few modes, and is the least sure.

With the heat capacity C, the mean conductivity gives the diffusivity κ/C, which sets how fast a change of temperature spreads, and the effusivity √(κC), which sets how much heat a surface takes up.

| T (K) | κ (W/(m K)) | C (MJ/(m³ K)) | Diffusivity (mm²/s) | Effusivity (W √s/(m² K)) |
| --- | --- | --- | --- | --- |
| 100 | 0.514 | 1.36 | 0.377 | 840 |
| 300 | 0.553 | 1.92 | 0.288 | 1030 |
| 600 | 0.481 | 1.99 | 0.241 | 980 |

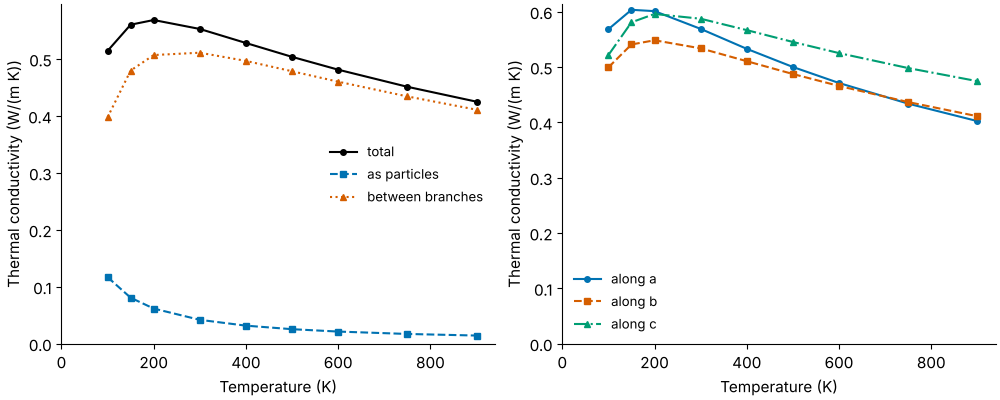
The lattice's thermal conductivity of ordering F1-1, from the first run (on a mesh, with Lorentzian lines), as the mean over directions with its two parts (left), and in total along the conventional cell's axes (right).

#### Which phonons carry it

| Frequency (THz) | Particle conductivity at 300 K (mW/(m K)) |
| --- | --- |
| 0.00 to 0.53 | 3.7 |
| 0.53 to 1.06 | 9.7 |
| 1.06 to 1.59 | 4.4 |
| 1.59 to 2.12 | 3.4 |
| 2.12 to 2.64 | 3.2 |
| 2.64 to 3.17 | 3.0 |
| 3.17 to 3.70 | 3.2 |
| 3.70 to 4.23 | 2.5 |
| 4.23 to 4.76 | 1.7 |
| 4.76 to 5.29 | 1.5 |
| 5.29 to 5.82 | 1.1 |
| 5.82 to 6.35 | 1.0 |
| 6.35 to 6.87 | 0.9 |
| 6.87 to 7.40 | 0.5 |
| 7.40 to 7.93 | 0.7 |
| 7.93 to 8.46 | 0.4 |
| 8.46 to 8.99 | 0.3 |
| 8.99 to 9.52 | 0.3 |
| 9.52 to 10.05 | 0.2 |
| 10.05 to 10.58 | 0.0 |

| Mean free path up to (nm) | Share of the particle conductivity |
| --- | --- |
| 0.030 | 0.3% |
| 0.060 | 3.6% |
| 0.12 | 19.6% |
| 0.24 | 43.3% |
| 0.48 | 62.1% |
| 0.96 | 73.0% |
| 1.9 | 80.6% |
| 3.9 | 89.7% |
| 7.7 | 96.6% |

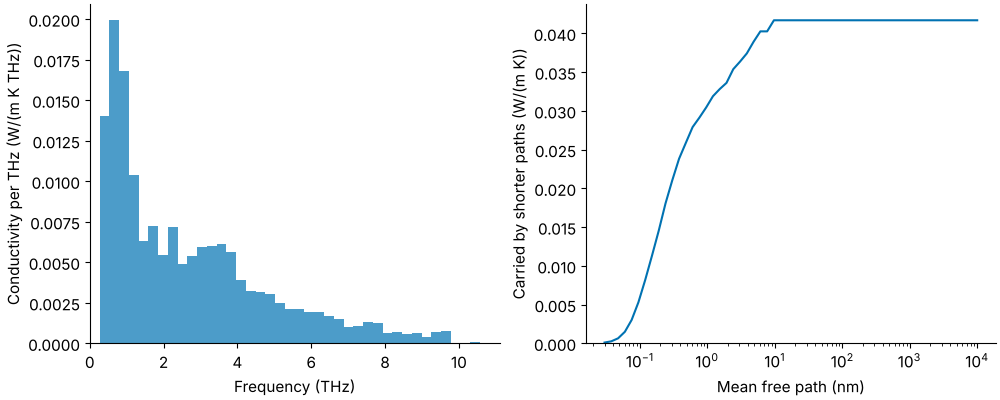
Which phonons of ordering F1-1 carry the particle part of the conductivity at 300 K, by frequency (left) and accumulated over mean free path (right). Half of it comes from under 2.0 THz, and half from paths shorter than 0.30 nm.

Walls a distance L apart add a rate of about v/L to each mode. This is the mean conductivity with them, taking the terms between branches as unchanged, beside that of an isotopically pure crystal.

| T (K) | Large crystal | L = 10 nm | L = 30 nm | L = 100 nm | L = 1,000 nm | No isotopes |
| --- | --- | --- | --- | --- | --- | --- |
| 100 | 0.514 | 0.488 | 0.501 | 0.509 | 0.514 | 0.515 |
| 300 | 0.553 | 0.549 | 0.551 | 0.552 | 0.553 | 0.553 |
| 600 | 0.481 | 0.480 | 0.481 | 0.481 | 0.481 | 0.481 |

#### Convergence

At 300 K, as means over directions in W/(m K):

| Run | Wave vectors | Range of the constants (Å) | As particles | Between branches | Total |
| --- | --- | --- | --- | --- | --- |
| Main | 96 | 6.32 | 0.042 | 0.511 | 0.553 |
| Coarser mesh | 36 | 6.32 | 0.036 | 0.509 | 0.545 |
| Coarser mesh and shorter range | 36 | 5.17 | 0.035 | 0.509 | 0.544 |

The bar below also uses the test against r²SCAN+rVV10 that was made for the thermal expansion, in which the potential's harmonic forces were 1.04 times DFT's, and its anharmonic ones 1.01 times.

The runs' differences give an error bar on the mean at 300 K. Where the finer mesh gives more, what a mesh misses is taken to go as its spacing. The particle part goes as the harmonic constants to the power 3.5, over the square of the cubic ones, and the coherence roughly as the root of the harmonic ones. Scaling each set to match DFT's forces gives the last two rows.

| Source | Arithmetic | Change (W/(m K)) |
| --- | --- | --- |
| Mesh, carried on to an endless one | (0.553 − 0.545)/(∛(96/36) − 1) | 0.021 |
| Range of the constants | 0.544 − 0.545 | −0.001 |
| The potential against DFT, in the particle part | 0.042 × (1.01²/1.04^3.5 − 1) | −0.005 |
| The potential against DFT, in the coherence | 0.511 × (1/√1.04 − 1) | −0.010 |

The root of the sum of their squares is 0.024 W/(m K).

A finite mesh misses the longest sound waves, and relaxation times treat collisions that keep the crystal momentum as if they resisted the flow. Both tend to make the value too low, and leaving out four-phonon scattering and defects makes it too high.

### Ordering F1-172

The structure (48 atoms in the primitive cell) is at rest in the potential, and its harmonic constants come from a supercell of 336 atoms.

#### How anharmonic it is

Six supercells were drawn at each temperature from the harmonic phonons' own distribution of displacements, with zero-point motion and without modes under 0.3 THz. The measure is the rms of the force that the harmonic constants miss, over the rms of the whole force. Perturbation theory is taken here to be rough where that passes 0.4.

| T (K) | All atoms | Li | Na | Cl | Cu | Ag |
| --- | --- | --- | --- | --- | --- | --- |
| 100 | 0.440 | 0.439 | 0.254 | 0.442 | 0.595 | 0.335 |
| 300 | 1.000 | 0.742 | 0.407 | 1.000 | 1.000 | 0.649 |
| 600 | 0.998 | 0.890 | 0.572 | 0.999 | 0.999 | 0.711 |

#### Third-order force constants

Each atom of the primitive cell was moved by ±0.03 Å along each axis, together with each atom within 6.32 Å of it, in a supercell of 192 atoms. That took 94,392 supercells. From the force F on a third atom, Φ = −[F(+,+) − F(+,−) − F(−,+) + F(−,−)]/(4h²), where h is the step. The constants were kept for the 67,140 ordered sets of three atoms, the first in the primitive cell, that all lie within that range of one another. They should not depend on the order of the three, and averaging over the orders changed them by 1.79%. They should also sum to zero over any one atom, since moving the whole crystal costs nothing. The cut-off breaks that rule slightly, and restoring it changed them by 0.76%.

#### Widths

A mode decays into two others, or merges with one, at a rate given by the golden rule, and its width is that rate over 2π. The sum runs over a mesh of 96 wave vectors, of which 52 are distinct, with tetrahedra for the conservation of energy. Natural isotopes add a width that doesn't depend on temperature. Widths here are full widths in THz, and a lifetime is τ = 1/(2π × width). These are the optical modes at Γ. The rule fails for a mode that is wider than its frequency, and overstates the isotopes' width in a flat branch. No separate long-range electric term is added to the phonons, so the splitting of longitudinal from transverse optical modes is missing at Γ and rough near it.

| Mode | THz | Width at 100 K | 300 K | 600 K | From isotopes | Lifetime at 300 K (ps) |
| --- | --- | --- | --- | --- | --- | --- |
| 4 | 0.38 | overdamped | overdamped | overdamped | 0.0001 | overdamped |
| 5 | 0.88 | overdamped | overdamped | overdamped | 0.0003 | overdamped |
| 6 | 0.91 | 0.1731 | 0.5585 | overdamped | 0.0002 | 0.285 |
| 7 | 1.07 | 0.1464 | 0.4760 | 0.9610 | 0.0003 | 0.334 |
| 8 | 1.20 | 0.1229 | 0.3924 | 0.7904 | 0.0011 | 0.404 |
| 9 | 1.24 | 0.0934 | 0.3009 | 0.6068 | 0.0012 | 0.527 |
| 10 | 1.32 | 0.0977 | 0.3133 | 0.6312 | 0.0008 | 0.507 |
| 11 | 1.35 | 0.0932 | 0.2984 | 0.6014 | 0.0004 | 0.533 |
| 12 | 1.41 | 0.0694 | 0.2243 | 0.4524 | 0.0005 | 0.708 |
| 13 | 1.48 | 0.1220 | 0.3920 | 0.7903 | 0.0006 | 0.405 |
| 14 | 1.54 | 0.2496 | 0.7661 | 1.5364 | 0.0004 | 0.208 |
| 15 | 1.58 | 0.0929 | 0.2995 | 0.6040 | 0.0004 | 0.531 |
| 16 | 1.61 | 0.1911 | 0.5887 | 1.1812 | 0.0003 | 0.270 |
| 17 | 1.81 | 0.2071 | 0.6952 | 1.4070 | 0.0006 | 0.229 |
| 18 | 1.83 | 0.0592 | 0.1994 | 0.4040 | 0.0004 | 0.797 |
| 19 | 1.91 | 0.0923 | 0.3063 | 0.6196 | 0.0009 | 0.518 |
| 20 | 1.95 | 0.0942 | 0.3182 | 0.6451 | 0.0004 | 0.500 |
| 21 | 1.97 | 0.1127 | 0.4027 | 0.8219 | 0.0007 | 0.395 |
| 22 | 2.05 | 0.2357 | 0.7943 | 1.6089 | 0.0011 | 0.200 |
| 23 | 2.11 | 0.1546 | 0.5286 | 1.0729 | 0.0010 | 0.301 |
| 24 | 2.13 | 0.2167 | 0.7321 | 1.4829 | 0.0010 | 0.217 |
| 25 | 2.16 | 0.0985 | 0.3188 | 0.6434 | 0.0004 | 0.498 |
| 26 | 2.26 | 0.1246 | 0.4214 | 0.8543 | 0.0007 | 0.377 |
| 27 | 2.33 | 0.1926 | 0.6237 | 1.2587 | 0.0008 | 0.255 |
| 28 | 2.38 | 0.1958 | 0.6288 | 1.2679 | 0.0008 | 0.253 |
| 29 | 2.48 | 0.1558 | 0.5172 | 1.0461 | 0.0010 | 0.307 |
| 30 | 2.52 | 0.1123 | 0.3758 | 0.7609 | 0.0012 | 0.422 |
| 31 | 2.60 | 0.1873 | 0.5972 | 1.2033 | 0.0013 | 0.266 |
| 32 | 2.63 | 0.1698 | 0.5700 | 1.1548 | 0.0013 | 0.279 |
| 33 | 2.66 | 0.1942 | 0.6294 | 1.2699 | 0.0015 | 0.252 |
| 34 | 2.76 | 0.2774 | 0.8767 | 1.7642 | 0.0017 | 0.181 |
| 35 | 2.80 | 0.1486 | 0.4931 | 0.9973 | 0.0016 | 0.322 |
| 36 | 2.90 | 0.1324 | 0.4404 | 0.8915 | 0.0017 | 0.360 |
| 37 | 2.96 | 0.2168 | 0.6961 | 1.4033 | 0.0019 | 0.228 |
| 38 | 2.97 | 0.1698 | 0.5612 | 1.1353 | 0.0024 | 0.282 |
| 39 | 3.06 | 0.1644 | 0.5604 | 1.1384 | 0.0025 | 0.283 |
| 40 | 3.09 | 0.2022 | 0.6584 | 1.3295 | 0.0026 | 0.241 |
| 41 | 3.19 | 0.1435 | 0.4678 | 0.9449 | 0.0016 | 0.339 |
| 42 | 3.21 | 0.1586 | 0.5133 | 1.0359 | 0.0025 | 0.309 |
| 43 | 3.22 | 0.2572 | 0.8302 | 1.6753 | 0.0031 | 0.191 |
| 44 | 3.28 | 0.1765 | 0.5736 | 1.1587 | 0.0018 | 0.277 |
| 45 | 3.32 | 0.1405 | 0.4635 | 0.9377 | 0.0019 | 0.342 |
| 46 | 3.37 | 0.1543 | 0.5071 | 1.0254 | 0.0020 | 0.313 |
| 47 | 3.38 | 0.2335 | 0.7371 | 1.4834 | 0.0027 | 0.215 |
| 48 | 3.42 | 0.1720 | 0.5668 | 1.1465 | 0.0021 | 0.280 |
| 49 | 3.44 | 0.2110 | 0.6754 | 1.3618 | 0.0025 | 0.235 |
| 50 | 3.50 | 0.1510 | 0.4939 | 0.9980 | 0.0039 | 0.320 |
| 51 | 3.54 | 0.1461 | 0.4750 | 0.9595 | 0.0031 | 0.333 |
| 52 | 3.61 | 0.1093 | 0.3558 | 0.7185 | 0.0021 | 0.445 |
| 53 | 3.68 | 0.1521 | 0.4828 | 0.9726 | 0.0029 | 0.328 |
| 54 | 3.71 | 0.1216 | 0.3893 | 0.7852 | 0.0029 | 0.406 |
| 55 | 3.73 | 0.1159 | 0.3906 | 0.7922 | 0.0033 | 0.404 |
| 56 | 3.78 | 0.1417 | 0.4473 | 0.9007 | 0.0028 | 0.354 |
| 57 | 3.83 | 0.2320 | 0.7196 | 1.4459 | 0.0036 | 0.220 |
| 58 | 3.85 | 0.2208 | 0.7031 | 1.4170 | 0.0025 | 0.226 |
| 59 | 3.91 | 0.1877 | 0.6008 | 1.2117 | 0.0031 | 0.264 |
| 60 | 3.95 | 0.1408 | 0.4515 | 0.9106 | 0.0031 | 0.350 |
| 61 | 4.01 | 0.2288 | 0.7084 | 1.4233 | 0.0053 | 0.223 |
| 62 | 4.07 | 0.3255 | 0.9770 | 1.9565 | 0.0021 | 0.163 |
| 63 | 4.09 | 0.1320 | 0.4266 | 0.8614 | 0.0039 | 0.370 |
| 64 | 4.13 | 0.2699 | 0.8491 | 1.7083 | 0.0050 | 0.186 |
| 65 | 4.19 | 0.1815 | 0.5896 | 1.1914 | 0.0039 | 0.268 |
| 66 | 4.21 | 0.1396 | 0.4458 | 0.8989 | 0.0042 | 0.354 |
| 67 | 4.27 | 0.2527 | 0.7771 | 1.5603 | 0.0039 | 0.204 |
| 68 | 4.29 | 0.1497 | 0.4798 | 0.9675 | 0.0026 | 0.330 |
| 69 | 4.34 | 0.2309 | 0.7031 | 1.4103 | 0.0021 | 0.226 |
| 70 | 4.39 | 0.2247 | 0.6971 | 1.4010 | 0.0040 | 0.227 |
| 71 | 4.44 | 0.2140 | 0.6672 | 1.3416 | 0.0043 | 0.237 |
| 72 | 4.47 | 0.2196 | 0.6819 | 1.3700 | 0.0028 | 0.232 |
| 73 | 4.50 | 0.1316 | 0.4106 | 0.8255 | 0.0036 | 0.384 |
| 74 | 4.54 | 0.2612 | 0.7878 | 1.5785 | 0.0043 | 0.201 |
| 75 | 4.61 | 0.2625 | 0.8081 | 1.6228 | 0.0051 | 0.196 |
| 76 | 4.65 | 0.1941 | 0.5940 | 1.1919 | 0.0058 | 0.265 |
| 77 | 4.67 | 0.2247 | 0.6864 | 1.3773 | 0.0031 | 0.231 |
| 78 | 4.72 | 0.2838 | 0.8778 | 1.7633 | 0.0038 | 0.181 |
| 79 | 4.74 | 0.2721 | 0.8242 | 1.6520 | 0.0051 | 0.192 |
| 80 | 4.77 | 0.2941 | 0.8877 | 1.7783 | 0.0052 | 0.178 |
| 81 | 4.81 | 0.3263 | 1.0125 | 2.0354 | 0.0048 | 0.156 |
| 82 | 4.85 | 0.2538 | 0.7919 | 1.5931 | 0.0074 | 0.199 |
| 83 | 4.89 | 0.2715 | 0.8337 | 1.6738 | 0.0058 | 0.190 |
| 84 | 4.97 | 0.2288 | 0.6929 | 1.3894 | 0.0049 | 0.228 |
| 85 | 4.99 | 0.2522 | 0.7747 | 1.5555 | 0.0058 | 0.204 |
| 86 | 5.04 | 0.1741 | 0.5347 | 1.0732 | 0.0019 | 0.297 |
| 87 | 5.10 | 0.2627 | 0.7965 | 1.5963 | 0.0027 | 0.199 |
| 88 | 5.12 | 0.3672 | 1.1076 | 2.2195 | 0.0037 | 0.143 |
| 89 | 5.15 | 0.2984 | 0.9476 | 1.9111 | 0.0047 | 0.167 |
| 90 | 5.18 | 0.1824 | 0.5500 | 1.1021 | 0.0026 | 0.288 |
| 91 | 5.25 | 0.2091 | 0.6275 | 1.2568 | 0.0046 | 0.252 |
| 92 | 5.29 | 0.2193 | 0.6491 | 1.2982 | 0.0089 | 0.242 |
| 93 | 5.31 | 0.1902 | 0.5753 | 1.1539 | 0.0069 | 0.273 |
| 94 | 5.34 | 0.1312 | 0.4014 | 0.8063 | 0.0028 | 0.394 |
| 95 | 5.37 | 0.2327 | 0.6887 | 1.3773 | 0.0047 | 0.230 |
| 96 | 5.40 | 0.1661 | 0.5067 | 1.0172 | 0.0030 | 0.312 |
| 97 | 5.44 | 0.1843 | 0.5667 | 1.1388 | 0.0031 | 0.279 |
| 98 | 5.48 | 0.1926 | 0.5779 | 1.1576 | 0.0046 | 0.273 |
| 99 | 5.52 | 0.1829 | 0.5526 | 1.1078 | 0.0049 | 0.286 |
| 100 | 5.55 | 0.2387 | 0.7019 | 1.4026 | 0.0042 | 0.225 |
| 101 | 5.60 | 0.2246 | 0.6696 | 1.3405 | 0.0087 | 0.235 |
| 102 | 5.63 | 0.3046 | 0.9027 | 1.8059 | 0.0088 | 0.175 |
| 103 | 5.69 | 0.2568 | 0.7572 | 1.5136 | 0.0072 | 0.208 |
| 104 | 5.73 | 0.2031 | 0.6022 | 1.2052 | 0.0046 | 0.262 |
| 105 | 5.76 | 0.2113 | 0.6243 | 1.2480 | 0.0125 | 0.250 |
| 106 | 5.80 | 0.2594 | 0.7598 | 1.5173 | 0.0102 | 0.207 |
| 107 | 5.82 | 0.1426 | 0.4178 | 0.8345 | 0.0032 | 0.378 |
| 108 | 5.86 | 0.2205 | 0.6501 | 1.2993 | 0.0056 | 0.243 |
| 109 | 5.91 | 0.3524 | 1.0273 | 2.0512 | 0.0066 | 0.154 |
| 110 | 5.94 | 0.2140 | 0.6471 | 1.2979 | 0.0020 | 0.245 |
| 111 | 6.00 | 0.3341 | 0.9833 | 1.9659 | 0.0144 | 0.160 |
| 112 | 6.04 | 0.2215 | 0.6332 | 1.2614 | 0.0055 | 0.249 |
| 113 | 6.09 | 0.1673 | 0.4901 | 0.9789 | 0.0115 | 0.317 |
| 114 | 6.10 | 0.3360 | 0.9784 | 1.9534 | 0.0085 | 0.161 |
| 115 | 6.13 | 0.1875 | 0.5469 | 1.0921 | 0.0086 | 0.286 |
| 116 | 6.20 | 0.2513 | 0.7130 | 1.4190 | 0.0069 | 0.221 |
| 117 | 6.22 | 0.1889 | 0.5354 | 1.0655 | 0.0064 | 0.294 |
| 118 | 6.28 | 0.3219 | 0.9190 | 1.8300 | 0.0098 | 0.171 |
| 119 | 6.34 | 0.1886 | 0.5354 | 1.0654 | 0.0064 | 0.294 |
| 120 | 6.41 | 0.2322 | 0.6455 | 1.2816 | 0.0054 | 0.244 |
| 121 | 6.45 | 0.2001 | 0.5485 | 1.0872 | 0.0034 | 0.288 |
| 122 | 6.52 | 0.2061 | 0.5815 | 1.1564 | 0.0104 | 0.269 |
| 123 | 6.55 | 0.3491 | 0.9900 | 1.9701 | 0.0025 | 0.160 |
| 124 | 6.67 | 0.2767 | 0.7700 | 1.5291 | 0.0227 | 0.201 |
| 125 | 6.74 | 0.2249 | 0.6115 | 1.2111 | 0.0032 | 0.259 |
| 126 | 6.83 | 0.3969 | 1.1046 | 2.1936 | 0.0203 | 0.141 |
| 127 | 6.91 | 0.4941 | 1.3671 | 2.7131 | 0.0320 | 0.114 |
| 128 | 7.09 | 0.4370 | 1.1820 | 2.3395 | 0.0059 | 0.134 |
| 129 | 7.16 | 0.4737 | 1.2840 | 2.5419 | 0.0098 | 0.123 |
| 130 | 7.57 | 0.6361 | 1.8154 | 3.6141 | 0.0206 | 0.0867 |
| 131 | 7.66 | 0.5665 | 1.4639 | 2.8810 | 0.0260 | 0.107 |
| 132 | 7.72 | 0.4326 | 1.1751 | 2.3269 | 0.0124 | 0.134 |
| 133 | 7.84 | 0.5832 | 1.5217 | 2.9980 | 0.0111 | 0.104 |
| 134 | 8.00 | 0.4941 | 1.2982 | 2.5600 | 0.0263 | 0.120 |
| 135 | 8.05 | 0.9318 | 2.5276 | 5.0012 | 0.0370 | 0.0621 |
| 136 | 8.25 | 0.7373 | 2.0177 | 3.9967 | 0.0086 | 0.0785 |
| 137 | 8.50 | 0.4946 | 1.2534 | 2.4607 | 0.0635 | 0.121 |
| 138 | 8.75 | 0.7512 | 2.0928 | 4.1564 | 0.1346 | 0.0715 |
| 139 | 8.80 | 0.4834 | 1.2771 | 2.5194 | 0.0283 | 0.122 |
| 140 | 8.88 | 0.6398 | 1.6279 | 3.1957 | 0.0629 | 0.0941 |
| 141 | 9.07 | 0.4645 | 1.2146 | 2.3929 | 0.0182 | 0.129 |
| 142 | 9.51 | 0.5389 | 1.4018 | 2.7573 | 0.1054 | 0.106 |
| 143 | 10.26 | 0.1930 | 0.4514 | 0.8760 | 0.3610 | 0.196 |
| 144 | 10.93 | 0.1501 | 0.3333 | 0.6418 | 0.4804 | 0.196 |

Over the whole mesh at 300 K, with the branches numbered by frequency and the means weighted by heat capacity:

| Branch | Mean THz | Heat capacity (kJ/(m³ K)) | Mean speed (km/s) | Mean width (THz) | Particle conductivity (mW/(m K)) |
| --- | --- | --- | --- | --- | --- |
| 1 | 0.41 | 13.9 | 0.309 | overdamped | 0.3 |
| 2 | 0.74 | 13.8 | 0.637 | 0.6989 | 3.5 |
| 3 | 0.86 | 13.8 | 0.707 | overdamped | 1.9 |
| 4 | 0.95 | 14.0 | 0.557 | overdamped | 1.9 |
| 5 | 1.02 | 14.0 | 0.468 | 0.7859 | 0.8 |
| 6 | 1.09 | 14.0 | 0.447 | 0.3238 | 1.3 |
| 7 | 1.17 | 14.0 | 0.242 | 0.3046 | 0.2 |
| 8 | 1.22 | 14.0 | 0.202 | 0.2948 | 0.2 |
| 9 | 1.27 | 14.0 | 0.264 | 0.2594 | 0.4 |
| 10 | 1.33 | 14.0 | 0.248 | 0.3066 | 0.3 |
| 11 | 1.39 | 13.9 | 0.300 | 0.3410 | 0.3 |
| 12 | 1.45 | 13.9 | 0.278 | 0.3046 | 0.3 |
| 13 | 1.51 | 13.9 | 0.294 | 0.3206 | 0.3 |
| 14 | 1.57 | 13.9 | 0.320 | 0.3831 | 0.3 |
| 15 | 1.64 | 13.9 | 0.300 | 0.3839 | 0.2 |
| 16 | 1.73 | 13.9 | 0.379 | 0.3893 | 0.5 |
| 17 | 1.81 | 13.9 | 0.320 | 0.3731 | 0.3 |
| 18 | 1.88 | 13.9 | 0.291 | 0.4047 | 0.2 |
| 19 | 1.95 | 13.9 | 0.291 | 0.4634 | 0.2 |
| 20 | 2.00 | 13.9 | 0.304 | 0.5368 | 0.2 |
| 21 | 2.06 | 13.9 | 0.416 | 0.4970 | 0.3 |
| 22 | 2.12 | 13.9 | 0.368 | 0.5520 | 0.3 |
| 23 | 2.19 | 13.9 | 0.466 | 0.5120 | 0.5 |
| 24 | 2.24 | 13.9 | 0.407 | 0.5444 | 0.3 |
| 25 | 2.30 | 13.8 | 0.379 | 0.5440 | 0.3 |
| 26 | 2.37 | 13.8 | 0.385 | 0.5368 | 0.3 |
| 27 | 2.43 | 13.8 | 0.464 | 0.5738 | 0.4 |
| 28 | 2.49 | 13.8 | 0.317 | 0.5544 | 0.2 |
| 29 | 2.55 | 13.8 | 0.318 | 0.5039 | 0.2 |
| 30 | 2.61 | 13.8 | 0.319 | 0.5044 | 0.2 |
| 31 | 2.66 | 13.8 | 0.403 | 0.4857 | 0.3 |
| 32 | 2.70 | 13.8 | 0.305 | 0.4919 | 0.2 |
| 33 | 2.76 | 13.8 | 0.344 | 0.5492 | 0.2 |
| 34 | 2.81 | 13.8 | 0.345 | 0.5392 | 0.2 |
| 35 | 2.85 | 13.8 | 0.323 | 0.5320 | 0.2 |
| 36 | 2.90 | 13.8 | 0.303 | 0.5275 | 0.2 |
| 37 | 2.94 | 13.7 | 0.315 | 0.5375 | 0.2 |
| 38 | 2.99 | 13.7 | 0.316 | 0.5508 | 0.2 |
| 39 | 3.03 | 13.7 | 0.301 | 0.5688 | 0.2 |
| 40 | 3.07 | 13.7 | 0.315 | 0.5392 | 0.2 |
| 41 | 3.11 | 13.7 | 0.365 | 0.5283 | 0.2 |
| 42 | 3.16 | 13.7 | 0.344 | 0.5546 | 0.2 |
| 43 | 3.21 | 13.7 | 0.313 | 0.5834 | 0.2 |
| 44 | 3.25 | 13.7 | 0.354 | 0.5285 | 0.2 |
| 45 | 3.29 | 13.7 | 0.332 | 0.5346 | 0.2 |
| 46 | 3.33 | 13.7 | 0.351 | 0.5202 | 0.2 |
| 47 | 3.37 | 13.7 | 0.310 | 0.5318 | 0.2 |
| 48 | 3.42 | 13.7 | 0.364 | 0.5009 | 0.3 |
| 49 | 3.46 | 13.7 | 0.350 | 0.5415 | 0.2 |
| 50 | 3.50 | 13.6 | 0.320 | 0.5177 | 0.2 |
| 51 | 3.54 | 13.6 | 0.311 | 0.4975 | 0.2 |
| 52 | 3.59 | 13.6 | 0.351 | 0.5006 | 0.2 |
| 53 | 3.64 | 13.6 | 0.347 | 0.4848 | 0.2 |
| 54 | 3.68 | 13.6 | 0.320 | 0.4915 | 0.2 |
| 55 | 3.72 | 13.6 | 0.328 | 0.4933 | 0.2 |
| 56 | 3.76 | 13.6 | 0.302 | 0.5177 | 0.2 |
| 57 | 3.81 | 13.6 | 0.395 | 0.5004 | 0.3 |
| 58 | 3.85 | 13.6 | 0.340 | 0.5411 | 0.2 |
| 59 | 3.90 | 13.6 | 0.311 | 0.5473 | 0.2 |
| 60 | 3.95 | 13.5 | 0.341 | 0.5610 | 0.2 |
| 61 | 4.00 | 13.5 | 0.314 | 0.5916 | 0.2 |
| 62 | 4.04 | 13.5 | 0.296 | 0.6130 | 0.1 |
| 63 | 4.09 | 13.5 | 0.283 | 0.6398 | 0.1 |
| 64 | 4.13 | 13.5 | 0.294 | 0.6734 | 0.1 |
| 65 | 4.17 | 13.5 | 0.310 | 0.7357 | 0.1 |
| 66 | 4.22 | 13.5 | 0.287 | 0.7095 | 0.1 |
| 67 | 4.26 | 13.5 | 0.299 | 0.7316 | 0.1 |
| 68 | 4.30 | 13.5 | 0.309 | 0.7582 | 0.1 |
| 69 | 4.36 | 13.5 | 0.283 | 0.7610 | 0.1 |
| 70 | 4.41 | 13.4 | 0.285 | 0.7783 | 0.1 |
| 71 | 4.45 | 13.4 | 0.326 | 0.7500 | 0.1 |
| 72 | 4.49 | 13.4 | 0.309 | 0.7403 | 0.1 |
| 73 | 4.54 | 13.4 | 0.284 | 0.7921 | 0.1 |
| 74 | 4.58 | 13.4 | 0.268 | 0.7432 | 0.1 |
| 75 | 4.62 | 13.4 | 0.273 | 0.7279 | 0.1 |
| 76 | 4.66 | 13.4 | 0.256 | 0.7003 | 0.1 |
| 77 | 4.70 | 13.4 | 0.227 | 0.7499 | 0.1 |
| 78 | 4.74 | 13.4 | 0.283 | 0.7272 | 0.1 |
| 79 | 4.78 | 13.3 | 0.247 | 0.7365 | 0.1 |
| 80 | 4.82 | 13.3 | 0.283 | 0.7660 | 0.1 |
| 81 | 4.86 | 13.3 | 0.320 | 0.7573 | 0.2 |
| 82 | 4.90 | 13.3 | 0.270 | 0.7382 | 0.1 |
| 83 | 4.94 | 13.3 | 0.241 | 0.7620 | 0.1 |
| 84 | 4.98 | 13.3 | 0.223 | 0.7531 | 0.1 |
| 85 | 5.02 | 13.3 | 0.259 | 0.8155 | 0.1 |
| 86 | 5.06 | 13.3 | 0.226 | 0.7879 | 0.1 |
| 87 | 5.09 | 13.3 | 0.225 | 0.7852 | 0.1 |
| 88 | 5.13 | 13.2 | 0.256 | 0.7847 | 0.1 |
| 89 | 5.17 | 13.2 | 0.236 | 0.8093 | 0.1 |
| 90 | 5.21 | 13.2 | 0.263 | 0.7291 | 0.1 |
| 91 | 5.25 | 13.2 | 0.256 | 0.6988 | 0.1 |
| 92 | 5.29 | 13.2 | 0.213 | 0.6846 | 0.1 |
| 93 | 5.32 | 13.2 | 0.232 | 0.6791 | 0.1 |
| 94 | 5.36 | 13.2 | 0.236 | 0.7252 | 0.1 |
| 95 | 5.40 | 13.2 | 0.257 | 0.7145 | 0.1 |
| 96 | 5.43 | 13.2 | 0.236 | 0.7137 | 0.1 |
| 97 | 5.47 | 13.1 | 0.212 | 0.7654 | 0.1 |
| 98 | 5.50 | 13.1 | 0.216 | 0.7247 | 0.1 |
| 99 | 5.54 | 13.1 | 0.238 | 0.7337 | 0.1 |
| 100 | 5.58 | 13.1 | 0.231 | 0.7121 | 0.1 |
| 101 | 5.61 | 13.1 | 0.198 | 0.6724 | 0.1 |
| 102 | 5.64 | 13.1 | 0.195 | 0.7160 | 0.1 |
| 103 | 5.68 | 13.1 | 0.222 | 0.7158 | 0.1 |
| 104 | 5.73 | 13.1 | 0.187 | 0.7304 | 0.0 |
| 105 | 5.76 | 13.1 | 0.194 | 0.6606 | 0.1 |
| 106 | 5.80 | 13.0 | 0.240 | 0.6439 | 0.1 |
| 107 | 5.85 | 13.0 | 0.233 | 0.6607 | 0.1 |
| 108 | 5.89 | 13.0 | 0.236 | 0.6982 | 0.1 |
| 109 | 5.92 | 13.0 | 0.227 | 0.6583 | 0.1 |
| 110 | 5.97 | 13.0 | 0.222 | 0.6562 | 0.1 |
| 111 | 6.02 | 13.0 | 0.211 | 0.7097 | 0.1 |
| 112 | 6.06 | 13.0 | 0.209 | 0.6897 | 0.1 |
| 113 | 6.09 | 12.9 | 0.196 | 0.7048 | 0.1 |
| 114 | 6.13 | 12.9 | 0.204 | 0.6605 | 0.1 |
| 115 | 6.16 | 12.9 | 0.191 | 0.6411 | 0.1 |
| 116 | 6.20 | 12.9 | 0.197 | 0.6563 | 0.1 |
| 117 | 6.24 | 12.9 | 0.207 | 0.6437 | 0.1 |
| 118 | 6.29 | 12.9 | 0.224 | 0.6594 | 0.1 |
| 119 | 6.33 | 12.9 | 0.186 | 0.6449 | 0.1 |
| 120 | 6.39 | 12.8 | 0.234 | 0.6822 | 0.1 |
| 121 | 6.44 | 12.8 | 0.302 | 0.6982 | 0.1 |
| 122 | 6.52 | 12.8 | 0.273 | 0.7924 | 0.1 |
| 123 | 6.61 | 12.8 | 0.268 | 0.8984 | 0.1 |
| 124 | 6.67 | 12.7 | 0.268 | 0.8048 | 0.1 |
| 125 | 6.76 | 12.7 | 0.379 | 0.9968 | 0.1 |
| 126 | 6.85 | 12.7 | 0.491 | 1.0448 | 0.2 |
| 127 | 6.98 | 12.6 | 0.485 | 1.1551 | 0.2 |
| 128 | 7.17 | 12.6 | 0.625 | 1.3130 | 0.2 |
| 129 | 7.33 | 12.5 | 0.592 | 1.3812 | 0.2 |
| 130 | 7.50 | 12.4 | 0.488 | 1.3286 | 0.1 |
| 131 | 7.64 | 12.4 | 0.431 | 1.8997 | 0.1 |
| 132 | 7.78 | 12.3 | 0.447 | 1.9482 | 0.1 |
| 133 | 7.95 | 12.3 | 0.444 | 1.5058 | 0.1 |
| 134 | 8.06 | 12.2 | 0.268 | 1.6933 | 0.0 |
| 135 | 8.17 | 12.2 | 0.313 | 2.2095 | 0.0 |
| 136 | 8.35 | 12.1 | 0.396 | 1.4856 | 0.1 |
| 137 | 8.52 | 12.0 | 0.436 | 1.4558 | 0.1 |
| 138 | 8.72 | 11.9 | 0.398 | 1.8892 | 0.1 |
| 139 | 8.86 | 11.9 | 0.612 | 1.5341 | 0.2 |
| 140 | 8.95 | 11.8 | 0.535 | 1.4215 | 0.2 |
| 141 | 9.15 | 11.7 | 0.680 | 1.4768 | 0.3 |
| 142 | 9.52 | 11.6 | 0.315 | 1.6626 | 0.0 |
| 143 | 10.28 | 11.2 | 0.097 | 0.8593 | 0.0 |
| 144 | 10.95 | 10.9 | 0.110 | 0.7547 | 0.0 |

The heat capacity comes to 1.91 MJ/(m³ K), and the last column to 0.0311 W/(m K). The mean mode moves at 0.32 km/s. Weighted by the particle conductivity, the median speed is 0.63 km/s, the median lifetime 0.36 ps and the median mean free path 0.20 nm.

#### The conductivity

Conductivities are in W/(m K). x, y and z are the Cartesian axes in which the conventional cell's unit vectors are a = (−1.000, 0.000, 0.000), b = (−0.312, 0.950, 0.000), c = (−0.317, 0.317, −0.894).

| T (K) | xx | yy | zz | yz | xz | xy | Mean as particles | Mean between branches | Mean in total | Width ÷ frequency, capped at 100%, mean by heat capacity |
| --- | --- | --- | --- | --- | --- | --- | --- | --- | --- | --- |
| 50 | 0.373 | 0.317 | 0.292 | −0.018 | 0.001 | 0.022 | 0.139 | 0.188 | 0.327 | 4.7% |
| 100 | 0.520 | 0.463 | 0.467 | −0.032 | −0.006 | 0.008 | 0.083 | 0.400 | 0.483 | 7.4% |
| 150 | 0.559 | 0.514 | 0.531 | −0.035 | −0.007 | 0.003 | 0.059 | 0.476 | 0.535 | 10.1% |
| 200 | 0.559 | 0.526 | 0.551 | −0.035 | −0.008 | 0.000 | 0.045 | 0.500 | 0.545 | 12.9% |
| 300 | 0.529 | 0.517 | 0.552 | −0.034 | −0.008 | −0.004 | 0.031 | 0.502 | 0.533 | 18.4% |
| 400 | 0.495 | 0.497 | 0.539 | −0.034 | −0.008 | −0.007 | 0.024 | 0.487 | 0.510 | 23.9% |
| 500 | 0.463 | 0.475 | 0.522 | −0.034 | −0.007 | −0.008 | 0.019 | 0.468 | 0.487 | 29.4% |
| 600 | 0.435 | 0.455 | 0.505 | −0.034 | −0.007 | −0.009 | 0.016 | 0.449 | 0.465 | 34.8% |
| 750 | 0.398 | 0.427 | 0.481 | −0.034 | −0.007 | −0.010 | 0.013 | 0.423 | 0.435 | 42.9% |
| 900 | 0.367 | 0.402 | 0.458 | −0.034 | −0.007 | −0.011 | 0.011 | 0.398 | 0.409 | 50.8% |

At 300 K the principal values are 0.494, 0.531 and 0.574, and the terms between branches give 94% of the mean. From 300 to 600 K the mean goes as T to the power −0.20, where particles with a classical heat capacity would give −1. The value at 50 K hangs on few modes, and is the least sure.

With the heat capacity C, the mean conductivity gives the diffusivity κ/C, which sets how fast a change of temperature spreads, and the effusivity √(κC), which sets how much heat a surface takes up.

| T (K) | κ (W/(m K)) | C (MJ/(m³ K)) | Diffusivity (mm²/s) | Effusivity (W √s/(m² K)) |
| --- | --- | --- | --- | --- |
| 100 | 0.483 | 1.36 | 0.354 | 810 |
| 300 | 0.533 | 1.91 | 0.279 | 1010 |
| 600 | 0.465 | 1.99 | 0.234 | 960 |

#### Which phonons carry it

| Frequency (THz) | Particle conductivity at 300 K (mW/(m K)) |
| --- | --- |
| 0.00 to 0.55 | 2.9 |
| 0.55 to 1.10 | 6.8 |
| 1.10 to 1.65 | 2.6 |
| 1.65 to 2.20 | 2.3 |
| 2.20 to 2.75 | 2.7 |
| 2.75 to 3.30 | 2.5 |
| 3.30 to 3.85 | 2.8 |
| 3.85 to 4.40 | 1.7 |
| 4.40 to 4.95 | 1.5 |
| 4.95 to 5.50 | 1.1 |
| 5.50 to 6.05 | 0.9 |
| 6.05 to 6.60 | 0.7 |
| 6.60 to 7.15 | 0.8 |
| 7.15 to 7.70 | 0.6 |
| 7.70 to 8.25 | 0.3 |
| 8.25 to 8.80 | 0.3 |
| 8.80 to 9.35 | 0.6 |
| 9.35 to 9.90 | 0.0 |
| 9.90 to 10.44 | 0.0 |
| 10.44 to 10.99 | 0.0 |

| Mean free path up to (nm) | Share of the particle conductivity |
| --- | --- |
| 0.030 | 0.7% |
| 0.060 | 6.6% |
| 0.12 | 28.6% |
| 0.24 | 56.2% |
| 0.48 | 72.1% |
| 0.96 | 78.1% |
| 1.9 | 89.8% |
| 3.9 | 94.3% |

Walls a distance L apart add a rate of about v/L to each mode. This is the mean conductivity with them, taking the terms between branches as unchanged, beside that of an isotopically pure crystal.

| T (K) | Large crystal | L = 10 nm | L = 30 nm | L = 100 nm | L = 1,000 nm | No isotopes |
| --- | --- | --- | --- | --- | --- | --- |
| 100 | 0.483 | 0.469 | 0.477 | 0.481 | 0.483 | 0.484 |
| 300 | 0.533 | 0.531 | 0.532 | 0.533 | 0.533 | 0.533 |
| 600 | 0.465 | 0.464 | 0.465 | 0.465 | 0.465 | 0.465 |

#### Convergence

At 300 K, as means over directions in W/(m K):

| Run | Wave vectors | Range of the constants (Å) | As particles | Between branches | Total |
| --- | --- | --- | --- | --- | --- |
| Main | 96 | 6.32 | 0.031 | 0.502 | 0.533 |
| Coarser mesh | 36 | 6.32 | 0.027 | 0.501 | 0.528 |
| Coarser mesh and shorter range | 36 | 5.19 | 0.028 | 0.498 | 0.527 |

The bar below also uses the test against r²SCAN+rVV10 that was made for the thermal expansion, in which the potential's harmonic forces were 1.02 times DFT's, and its anharmonic ones 1.00 times.

The runs' differences give an error bar on the mean at 300 K. Where the finer mesh gives more, what a mesh misses is taken to go as its spacing. The particle part goes as the harmonic constants to the power 3.5, over the square of the cubic ones, and the coherence roughly as the root of the harmonic ones. Scaling each set to match DFT's forces gives the last two rows.

| Source | Arithmetic | Change (W/(m K)) |
| --- | --- | --- |
| Mesh, carried on to an endless one | (0.533 − 0.528)/(∛(96/36) − 1) | 0.013 |
| Range of the constants | 0.527 − 0.528 | −0.001 |
| The potential against DFT, in the particle part | 0.031 × (1.00²/1.02^3.5 − 1) | −0.002 |
| The potential against DFT, in the coherence | 0.502 × (1/√1.02 − 1) | −0.005 |

The root of the sum of their squares is 0.014 W/(m K).

A finite mesh misses the longest sound waves, and relaxation times treat collisions that keep the crystal momentum as if they resisted the flow. Both tend to make the value too low, and leaving out four-phonon scattering and defects makes it too high.

### Ordering F1-357

The structure (48 atoms in the primitive cell) is at rest in the potential, and its harmonic constants come from a supercell of 336 atoms.

#### How anharmonic it is

Six supercells were drawn at each temperature from the harmonic phonons' own distribution of displacements, with zero-point motion and without modes under 0.3 THz. The measure is the rms of the force that the harmonic constants miss, over the rms of the whole force. Perturbation theory is taken here to be rough where that passes 0.4.

| T (K) | All atoms | Li | Ag | Na | Cl | Cu |
| --- | --- | --- | --- | --- | --- | --- |
| 100 | 0.395 | 0.548 | 0.329 | 0.251 | 0.383 | 0.478 |
| 300 | 0.882 | 0.958 | 0.594 | 0.401 | 0.868 | 0.937 |
| 600 | 0.908 | 0.928 | 0.684 | 0.535 | 0.904 | 0.973 |

#### Third-order force constants

Each atom of the primitive cell was moved by ±0.03 Å along each axis, together with each atom within 5.96 Å of it, in a supercell of 144 atoms. That took 62,784 supercells. From the force F on a third atom, Φ = −[F(+,+) − F(+,−) − F(−,+) + F(−,−)]/(4h²), where h is the step. The constants were kept for the 31,080 ordered sets of three atoms, the first in the primitive cell, that all lie within that range of one another. They should not depend on the order of the three, and averaging over the orders changed them by 1.21%. They should also sum to zero over any one atom, since moving the whole crystal costs nothing. The cut-off breaks that rule slightly, and restoring it changed them by 0.87%.

#### Widths

A mode decays into two others, or merges with one, at a rate given by the golden rule, and its width is that rate over 2π. The sum runs over a mesh of 96 wave vectors, of which 52 are distinct, with tetrahedra for the conservation of energy. Natural isotopes add a width that doesn't depend on temperature. Widths here are full widths in THz, and a lifetime is τ = 1/(2π × width). These are the optical modes at Γ. The rule fails for a mode that is wider than its frequency, and overstates the isotopes' width in a flat branch. No separate long-range electric term is added to the phonons, so the splitting of longitudinal from transverse optical modes is missing at Γ and rough near it.

| Mode | THz | Width at 100 K | 300 K | 600 K | From isotopes | Lifetime at 300 K (ps) |
| --- | --- | --- | --- | --- | --- | --- |
| 4 | 0.76 | 0.2328 | 0.7518 | overdamped | 0.0003 | 0.212 |
| 5 | 0.84 | 0.1659 | 0.5391 | overdamped | 0.0002 | 0.295 |
| 6 | 0.88 | 0.1842 | 0.5985 | overdamped | 0.0004 | 0.266 |
| 7 | 1.07 | 0.0582 | 0.1935 | 0.3915 | 0.0005 | 0.821 |
| 8 | 1.23 | 0.0732 | 0.2441 | 0.4937 | 0.0011 | 0.649 |
| 9 | 1.27 | 0.0512 | 0.1714 | 0.3470 | 0.0011 | 0.923 |
| 10 | 1.36 | 0.1305 | 0.4288 | 0.8661 | 0.0003 | 0.371 |
| 11 | 1.40 | 0.1226 | 0.3984 | 0.8038 | 0.0005 | 0.399 |
| 12 | 1.53 | 0.1496 | 0.4901 | 0.9899 | 0.0006 | 0.324 |
| 13 | 1.54 | 0.0679 | 0.2332 | 0.4732 | 0.0004 | 0.681 |
| 14 | 1.57 | 0.1452 | 0.4636 | 0.9338 | 0.0006 | 0.343 |
| 15 | 1.60 | 0.8639 | overdamped | overdamped | 0.0004 | overdamped |
| 16 | 1.65 | 0.3704 | 1.1278 | overdamped | 0.0007 | 0.141 |
| 17 | 1.74 | 0.1408 | 0.4460 | 0.8974 | 0.0006 | 0.356 |
| 18 | 1.80 | 0.3945 | 1.2960 | overdamped | 0.0004 | 0.123 |
| 19 | 1.90 | 0.1070 | 0.3744 | 0.7620 | 0.0006 | 0.424 |
| 20 | 1.98 | 0.0752 | 0.2601 | 0.5285 | 0.0005 | 0.611 |
| 21 | 2.05 | 0.1356 | 0.4522 | 0.9150 | 0.0009 | 0.351 |
| 22 | 2.09 | 0.1193 | 0.4068 | 0.8251 | 0.0005 | 0.391 |
| 23 | 2.10 | 0.1397 | 0.4733 | 0.9597 | 0.0008 | 0.336 |
| 24 | 2.16 | 0.1315 | 0.4356 | 0.8809 | 0.0007 | 0.365 |
| 25 | 2.19 | 0.2391 | 0.7766 | 1.5674 | 0.0010 | 0.205 |
| 26 | 2.27 | 0.1266 | 0.4152 | 0.8390 | 0.0011 | 0.382 |
| 27 | 2.33 | 0.2294 | 0.7388 | 1.4893 | 0.0007 | 0.215 |
| 28 | 2.34 | 0.3239 | 1.0209 | 2.0530 | 0.0013 | 0.156 |
| 29 | 2.37 | 0.2283 | 0.7581 | 1.5334 | 0.0014 | 0.210 |
| 30 | 2.49 | 0.2383 | 0.7770 | 1.5684 | 0.0011 | 0.205 |
| 31 | 2.55 | 0.1437 | 0.4718 | 0.9535 | 0.0011 | 0.337 |
| 32 | 2.60 | 0.2682 | 0.8555 | 1.7238 | 0.0020 | 0.186 |
| 33 | 2.71 | 0.3794 | 1.2035 | 2.4225 | 0.0013 | 0.132 |
| 34 | 2.74 | 0.1010 | 0.3453 | 0.7013 | 0.0025 | 0.458 |
| 35 | 2.75 | 0.2638 | 0.8563 | 1.7286 | 0.0024 | 0.185 |
| 36 | 2.84 | 0.2828 | 0.9139 | 1.8441 | 0.0027 | 0.174 |
| 37 | 2.89 | 0.4011 | 1.2862 | 2.5922 | 0.0015 | 0.124 |
| 38 | 2.93 | 0.2028 | 0.6515 | 1.3135 | 0.0016 | 0.244 |
| 39 | 3.03 | 0.1175 | 0.4031 | 0.8187 | 0.0024 | 0.392 |
| 40 | 3.06 | 0.2360 | 0.8007 | 1.6242 | 0.0025 | 0.198 |
| 41 | 3.13 | 0.3412 | 1.1048 | 2.2299 | 0.0036 | 0.144 |
| 42 | 3.16 | 0.4231 | 1.3050 | 2.6191 | 0.0041 | 0.122 |
| 43 | 3.20 | 0.1884 | 0.6236 | 1.2620 | 0.0023 | 0.254 |
| 44 | 3.24 | 0.2824 | 0.9032 | 1.8204 | 0.0016 | 0.176 |
| 45 | 3.25 | 0.3312 | 1.0477 | 2.1094 | 0.0025 | 0.152 |
| 46 | 3.29 | 0.1745 | 0.5763 | 1.1663 | 0.0026 | 0.275 |
| 47 | 3.36 | 0.3425 | 1.1178 | 2.2585 | 0.0029 | 0.142 |
| 48 | 3.38 | 0.2602 | 0.8263 | 1.6640 | 0.0038 | 0.192 |
| 49 | 3.48 | 0.2666 | 0.8555 | 1.7259 | 0.0029 | 0.185 |
| 50 | 3.53 | 0.3294 | 1.1126 | 2.2570 | 0.0028 | 0.143 |
| 51 | 3.55 | 0.1425 | 0.4575 | 0.9227 | 0.0031 | 0.346 |
| 52 | 3.55 | 0.1671 | 0.5526 | 1.1185 | 0.0041 | 0.286 |
| 53 | 3.64 | 0.1404 | 0.4541 | 0.9168 | 0.0027 | 0.348 |
| 54 | 3.65 | 0.2147 | 0.7002 | 1.4150 | 0.0028 | 0.226 |
| 55 | 3.70 | 0.1262 | 0.4064 | 0.8202 | 0.0022 | 0.389 |
| 56 | 3.74 | 0.3058 | 1.0208 | 2.0685 | 0.0048 | 0.155 |
| 57 | 3.77 | 0.1628 | 0.5193 | 1.0466 | 0.0027 | 0.305 |
| 58 | 3.79 | 0.2630 | 0.8641 | 1.7482 | 0.0030 | 0.184 |
| 59 | 3.86 | 0.1856 | 0.5821 | 1.1715 | 0.0031 | 0.272 |
| 60 | 3.90 | 0.1486 | 0.4718 | 0.9506 | 0.0024 | 0.336 |
| 61 | 3.94 | 0.2733 | 0.8610 | 1.7336 | 0.0039 | 0.184 |
| 62 | 3.98 | 0.3066 | 0.9366 | 1.8790 | 0.0026 | 0.169 |
| 63 | 4.02 | 0.3247 | 1.0055 | 2.0198 | 0.0023 | 0.158 |
| 64 | 4.06 | 0.3170 | 1.0004 | 2.0139 | 0.0035 | 0.159 |
| 65 | 4.10 | 0.1549 | 0.4906 | 0.9885 | 0.0031 | 0.322 |
| 66 | 4.16 | 0.1806 | 0.5797 | 1.1698 | 0.0029 | 0.273 |
| 67 | 4.21 | 0.2936 | 0.9035 | 1.8147 | 0.0033 | 0.176 |
| 68 | 4.22 | 0.1599 | 0.5105 | 1.0294 | 0.0024 | 0.310 |
| 69 | 4.28 | 0.1879 | 0.5873 | 1.1814 | 0.0034 | 0.269 |
| 70 | 4.31 | 0.1600 | 0.4963 | 0.9976 | 0.0029 | 0.319 |
| 71 | 4.38 | 0.1461 | 0.4606 | 0.9275 | 0.0059 | 0.341 |
| 72 | 4.41 | 0.2443 | 0.7406 | 1.4845 | 0.0046 | 0.214 |
| 73 | 4.43 | 0.3589 | 1.0871 | 2.1785 | 0.0028 | 0.146 |
| 74 | 4.49 | 0.1707 | 0.5233 | 1.0502 | 0.0035 | 0.302 |
| 75 | 4.55 | 0.3353 | 1.0162 | 2.0365 | 0.0034 | 0.156 |
| 76 | 4.57 | 0.2714 | 0.8294 | 1.6642 | 0.0038 | 0.191 |
| 77 | 4.60 | 0.2020 | 0.6151 | 1.2338 | 0.0034 | 0.257 |
| 78 | 4.65 | 0.1965 | 0.6162 | 1.2402 | 0.0033 | 0.257 |
| 79 | 4.69 | 0.2044 | 0.6347 | 1.2763 | 0.0035 | 0.249 |
| 80 | 4.72 | 0.3459 | 1.0546 | 2.1155 | 0.0039 | 0.150 |
| 81 | 4.74 | 0.4041 | 1.2085 | 2.4194 | 0.0049 | 0.131 |
| 82 | 4.79 | 0.2070 | 0.6220 | 1.2459 | 0.0025 | 0.255 |
| 83 | 4.84 | 0.3450 | 1.0335 | 2.0696 | 0.0032 | 0.154 |
| 84 | 4.90 | 0.2327 | 0.7167 | 1.4392 | 0.0041 | 0.221 |
| 85 | 4.94 | 0.2180 | 0.6632 | 1.3309 | 0.0083 | 0.237 |
| 86 | 4.98 | 0.2563 | 0.7723 | 1.5474 | 0.0041 | 0.205 |
| 87 | 5.02 | 0.1625 | 0.4965 | 0.9963 | 0.0038 | 0.318 |
| 88 | 5.08 | 0.2051 | 0.6135 | 1.2282 | 0.0047 | 0.257 |
| 89 | 5.09 | 0.2537 | 0.7557 | 1.5127 | 0.0063 | 0.209 |
| 90 | 5.15 | 0.2289 | 0.6858 | 1.3736 | 0.0030 | 0.231 |
| 91 | 5.16 | 0.1797 | 0.5472 | 1.0980 | 0.0047 | 0.288 |
| 92 | 5.18 | 0.2214 | 0.6585 | 1.3176 | 0.0046 | 0.240 |
| 93 | 5.22 | 0.2828 | 0.8399 | 1.6806 | 0.0074 | 0.188 |
| 94 | 5.24 | 0.2080 | 0.6146 | 1.2288 | 0.0070 | 0.256 |
| 95 | 5.32 | 0.1831 | 0.5458 | 1.0926 | 0.0029 | 0.290 |
| 96 | 5.34 | 0.1446 | 0.4283 | 0.8568 | 0.0036 | 0.368 |
| 97 | 5.36 | 0.3063 | 0.9006 | 1.7996 | 0.0054 | 0.176 |
| 98 | 5.42 | 0.1875 | 0.5523 | 1.1040 | 0.0040 | 0.286 |
| 99 | 5.45 | 0.2052 | 0.5938 | 1.1847 | 0.0039 | 0.266 |
| 100 | 5.49 | 0.2331 | 0.6754 | 1.3477 | 0.0048 | 0.234 |
| 101 | 5.53 | 0.1950 | 0.5694 | 1.1372 | 0.0042 | 0.277 |
| 102 | 5.57 | 0.1839 | 0.5334 | 1.0642 | 0.0071 | 0.294 |
| 103 | 5.60 | 0.2871 | 0.8267 | 1.6484 | 0.0086 | 0.191 |
| 104 | 5.60 | 0.2839 | 0.8308 | 1.6594 | 0.0077 | 0.190 |
| 105 | 5.63 | 0.2169 | 0.6417 | 1.2837 | 0.0060 | 0.246 |
| 106 | 5.67 | 0.1392 | 0.4056 | 0.8102 | 0.0061 | 0.387 |
| 107 | 5.71 | 0.1909 | 0.5565 | 1.1117 | 0.0047 | 0.284 |
| 108 | 5.79 | 0.1514 | 0.4467 | 0.8947 | 0.0034 | 0.354 |
| 109 | 5.81 | 0.2360 | 0.6918 | 1.3831 | 0.0060 | 0.228 |
| 110 | 5.85 | 0.1912 | 0.5544 | 1.1067 | 0.0066 | 0.284 |
| 111 | 5.90 | 0.1612 | 0.4659 | 0.9296 | 0.0056 | 0.338 |
| 112 | 5.95 | 0.2047 | 0.5907 | 1.1784 | 0.0032 | 0.268 |
| 113 | 5.99 | 0.3625 | 1.0495 | 2.0939 | 0.0132 | 0.150 |
| 114 | 6.00 | 0.1824 | 0.5278 | 1.0532 | 0.0076 | 0.297 |
| 115 | 6.05 | 0.2141 | 0.6062 | 1.2063 | 0.0042 | 0.261 |
| 116 | 6.12 | 0.2024 | 0.5825 | 1.1618 | 0.0048 | 0.271 |
| 117 | 6.20 | 0.1586 | 0.4586 | 0.9152 | 0.0061 | 0.342 |
| 118 | 6.26 | 0.1883 | 0.5328 | 1.0603 | 0.0046 | 0.296 |
| 119 | 6.33 | 0.3224 | 0.9153 | 1.8218 | 0.0074 | 0.172 |
| 120 | 6.36 | 0.1962 | 0.5626 | 1.1216 | 0.0029 | 0.281 |
| 121 | 6.40 | 0.1880 | 0.5146 | 1.0200 | 0.0068 | 0.305 |
| 122 | 6.42 | 0.2228 | 0.6233 | 1.2385 | 0.0035 | 0.254 |
| 123 | 6.47 | 0.2179 | 0.5923 | 1.1729 | 0.0043 | 0.267 |
| 124 | 6.65 | 0.1996 | 0.5536 | 1.0992 | 0.0019 | 0.287 |
| 125 | 6.72 | 0.3899 | 1.0977 | 2.1840 | 0.0055 | 0.144 |
| 126 | 6.75 | 0.4307 | 1.1788 | 2.3373 | 0.0055 | 0.134 |
| 127 | 6.93 | 0.4372 | 1.2237 | 2.4320 | 0.0113 | 0.129 |
| 128 | 7.18 | 0.4952 | 1.3078 | 2.5812 | 0.0130 | 0.120 |
| 129 | 7.30 | 0.5804 | 1.5381 | 3.0371 | 0.0232 | 0.102 |
| 130 | 7.39 | 0.4055 | 1.0798 | 2.1334 | 0.0084 | 0.146 |
| 131 | 7.58 | 0.5220 | 1.3956 | 2.7590 | 0.0370 | 0.111 |
| 132 | 7.61 | 0.5140 | 1.3568 | 2.6778 | 0.0357 | 0.114 |
| 133 | 7.75 | 0.5995 | 1.5632 | 3.0803 | 0.0554 | 0.0983 |
| 134 | 7.84 | 0.7004 | 1.8190 | 3.5829 | 0.0181 | 0.0866 |
| 135 | 8.14 | 0.4847 | 1.2534 | 2.4670 | 0.0510 | 0.122 |
| 136 | 8.25 | 0.5227 | 1.3632 | 2.6854 | 0.0237 | 0.115 |
| 137 | 8.59 | 0.6747 | 1.7044 | 3.3443 | 0.0500 | 0.0907 |
| 138 | 8.80 | 0.7934 | 2.0904 | 4.1237 | 0.2329 | 0.0685 |
| 139 | 8.93 | 0.3026 | 0.7581 | 1.4855 | 0.0328 | 0.201 |
| 140 | 9.11 | 0.3850 | 0.9488 | 1.8554 | 0.0364 | 0.162 |
| 141 | 9.18 | 0.4581 | 1.1612 | 2.2782 | 0.0346 | 0.133 |
| 142 | 9.32 | 0.2821 | 0.7250 | 1.4242 | 0.0389 | 0.208 |
| 143 | 9.61 | 0.6343 | 1.5824 | 3.0973 | 0.0668 | 0.0965 |
| 144 | 11.68 | 0.0929 | 0.1964 | 0.3752 | 0.4586 | 0.243 |

Over the whole mesh at 300 K, with the branches numbered by frequency and the means weighted by heat capacity:

| Branch | Mean THz | Heat capacity (kJ/(m³ K)) | Mean speed (km/s) | Mean width (THz) | Particle conductivity (mW/(m K)) |
| --- | --- | --- | --- | --- | --- |
| 1 | 0.64 | 13.8 | 0.603 | 0.5212 | 6.2 |
| 2 | 0.75 | 13.8 | 0.556 | 0.2991 | 5.7 |
| 3 | 0.85 | 13.8 | 0.357 | 0.5628 | 0.4 |
| 4 | 0.94 | 13.9 | 0.482 | 0.3113 | 1.4 |
| 5 | 1.02 | 13.9 | 0.569 | 0.2954 | 1.7 |
| 6 | 1.10 | 13.9 | 0.520 | 0.2495 | 1.4 |
| 7 | 1.18 | 13.9 | 0.333 | 0.2571 | 0.6 |
| 8 | 1.25 | 13.9 | 0.257 | 0.2765 | 0.3 |
| 9 | 1.31 | 13.9 | 0.287 | 0.2264 | 0.6 |
| 10 | 1.37 | 13.9 | 0.327 | 0.3043 | 0.4 |
| 11 | 1.44 | 13.9 | 0.345 | 0.4089 | 0.4 |
| 12 | 1.50 | 13.9 | 0.320 | 0.5360 | 0.2 |
| 13 | 1.57 | 13.9 | 0.364 | 0.5281 | 0.3 |
| 14 | 1.63 | 13.9 | 0.329 | 0.6132 | 0.2 |
| 15 | 1.69 | 13.9 | 0.334 | 0.6014 | 0.3 |
| 16 | 1.76 | 13.9 | 0.429 | 0.6220 | 0.3 |
| 17 | 1.83 | 13.9 | 0.418 | 0.5986 | 0.3 |
| 18 | 1.89 | 13.9 | 0.339 | 0.6445 | 0.2 |
| 19 | 1.96 | 13.9 | 0.340 | 0.5280 | 0.2 |
| 20 | 2.02 | 13.9 | 0.416 | 0.5839 | 0.3 |
| 21 | 2.09 | 13.8 | 0.327 | 0.5800 | 0.2 |
| 22 | 2.15 | 13.8 | 0.361 | 0.5549 | 0.3 |
| 23 | 2.21 | 13.8 | 0.306 | 0.5847 | 0.2 |
| 24 | 2.26 | 13.8 | 0.324 | 0.5982 | 0.2 |
| 25 | 2.31 | 13.8 | 0.376 | 0.6710 | 0.2 |
| 26 | 2.37 | 13.8 | 0.373 | 0.7279 | 0.2 |
| 27 | 2.43 | 13.8 | 0.358 | 0.7248 | 0.2 |
| 28 | 2.48 | 13.8 | 0.408 | 0.7216 | 0.2 |
| 29 | 2.53 | 13.8 | 0.320 | 0.6554 | 0.2 |
| 30 | 2.58 | 13.8 | 0.351 | 0.7105 | 0.2 |
| 31 | 2.63 | 13.8 | 0.307 | 0.6616 | 0.1 |
| 32 | 2.68 | 13.8 | 0.320 | 0.6217 | 0.2 |
| 33 | 2.73 | 13.8 | 0.288 | 0.6298 | 0.1 |
| 34 | 2.78 | 13.7 | 0.295 | 0.6288 | 0.1 |
| 35 | 2.83 | 13.7 | 0.289 | 0.6528 | 0.1 |
| 36 | 2.88 | 13.7 | 0.300 | 0.6891 | 0.1 |
| 37 | 2.93 | 13.7 | 0.280 | 0.7271 | 0.1 |
| 38 | 2.97 | 13.7 | 0.305 | 0.6950 | 0.1 |
| 39 | 3.01 | 13.7 | 0.321 | 0.7222 | 0.1 |
| 40 | 3.05 | 13.7 | 0.294 | 0.6669 | 0.1 |
| 41 | 3.09 | 13.7 | 0.304 | 0.6965 | 0.1 |
| 42 | 3.13 | 13.7 | 0.303 | 0.6820 | 0.1 |
| 43 | 3.17 | 13.7 | 0.262 | 0.7813 | 0.1 |
| 44 | 3.21 | 13.7 | 0.329 | 0.7726 | 0.1 |
| 45 | 3.26 | 13.7 | 0.315 | 0.7135 | 0.1 |
| 46 | 3.30 | 13.7 | 0.347 | 0.6798 | 0.2 |
| 47 | 3.34 | 13.6 | 0.329 | 0.6775 | 0.2 |
| 48 | 3.38 | 13.6 | 0.322 | 0.6939 | 0.2 |
| 49 | 3.42 | 13.6 | 0.348 | 0.7093 | 0.2 |
| 50 | 3.47 | 13.6 | 0.350 | 0.7316 | 0.2 |
| 51 | 3.51 | 13.6 | 0.345 | 0.7586 | 0.2 |
| 52 | 3.55 | 13.6 | 0.331 | 0.7636 | 0.1 |
| 53 | 3.60 | 13.6 | 0.333 | 0.7637 | 0.2 |
| 54 | 3.64 | 13.6 | 0.373 | 0.7241 | 0.2 |
| 55 | 3.68 | 13.6 | 0.368 | 0.7165 | 0.2 |
| 56 | 3.72 | 13.6 | 0.342 | 0.7979 | 0.1 |
| 57 | 3.77 | 13.6 | 0.372 | 0.7122 | 0.2 |
| 58 | 3.81 | 13.5 | 0.381 | 0.8007 | 0.2 |
| 59 | 3.85 | 13.5 | 0.333 | 0.8268 | 0.1 |
| 60 | 3.90 | 13.5 | 0.314 | 0.7950 | 0.1 |
| 61 | 3.94 | 13.5 | 0.319 | 0.8657 | 0.1 |
| 62 | 3.99 | 13.5 | 0.384 | 0.8737 | 0.2 |
| 63 | 4.04 | 13.5 | 0.321 | 0.8006 | 0.2 |
| 64 | 4.08 | 13.5 | 0.315 | 0.7669 | 0.1 |
| 65 | 4.13 | 13.5 | 0.331 | 0.8224 | 0.1 |
| 66 | 4.17 | 13.5 | 0.328 | 0.8010 | 0.1 |
| 67 | 4.22 | 13.5 | 0.335 | 0.7979 | 0.1 |
| 68 | 4.26 | 13.4 | 0.316 | 0.7953 | 0.1 |
| 69 | 4.31 | 13.4 | 0.305 | 0.8140 | 0.1 |
| 70 | 4.35 | 13.4 | 0.276 | 0.7469 | 0.1 |
| 71 | 4.39 | 13.4 | 0.276 | 0.7508 | 0.1 |
| 72 | 4.44 | 13.4 | 0.258 | 0.7539 | 0.1 |
| 73 | 4.48 | 13.4 | 0.273 | 0.7708 | 0.1 |
| 74 | 4.53 | 13.4 | 0.252 | 0.7331 | 0.1 |
| 75 | 4.56 | 13.4 | 0.238 | 0.7680 | 0.1 |
| 76 | 4.60 | 13.4 | 0.245 | 0.7622 | 0.1 |
| 77 | 4.64 | 13.3 | 0.257 | 0.8174 | 0.1 |
| 78 | 4.67 | 13.3 | 0.249 | 0.7939 | 0.1 |
| 79 | 4.71 | 13.3 | 0.268 | 0.8322 | 0.1 |
| 80 | 4.75 | 13.3 | 0.256 | 0.8638 | 0.1 |
| 81 | 4.80 | 13.3 | 0.229 | 0.8712 | 0.1 |
| 82 | 4.84 | 13.3 | 0.275 | 0.8235 | 0.1 |
| 83 | 4.88 | 13.3 | 0.239 | 0.8558 | 0.1 |
| 84 | 4.91 | 13.3 | 0.272 | 0.7519 | 0.1 |
| 85 | 4.95 | 13.3 | 0.244 | 0.7461 | 0.1 |
| 86 | 4.99 | 13.3 | 0.232 | 0.7358 | 0.1 |
| 87 | 5.02 | 13.2 | 0.288 | 0.7154 | 0.1 |
| 88 | 5.06 | 13.2 | 0.242 | 0.6886 | 0.1 |
| 89 | 5.09 | 13.2 | 0.251 | 0.7011 | 0.1 |
| 90 | 5.13 | 13.2 | 0.245 | 0.6803 | 0.1 |
| 91 | 5.17 | 13.2 | 0.237 | 0.6902 | 0.1 |
| 92 | 5.21 | 13.2 | 0.234 | 0.6667 | 0.1 |
| 93 | 5.25 | 13.2 | 0.232 | 0.6285 | 0.1 |
| 94 | 5.29 | 13.2 | 0.236 | 0.6483 | 0.1 |
| 95 | 5.33 | 13.2 | 0.199 | 0.6579 | 0.1 |
| 96 | 5.36 | 13.1 | 0.189 | 0.7122 | 0.0 |
| 97 | 5.39 | 13.1 | 0.195 | 0.7276 | 0.1 |
| 98 | 5.43 | 13.1 | 0.195 | 0.6934 | 0.1 |
| 99 | 5.47 | 13.1 | 0.204 | 0.6562 | 0.1 |
| 100 | 5.51 | 13.1 | 0.240 | 0.6830 | 0.1 |
| 101 | 5.55 | 13.1 | 0.192 | 0.6430 | 0.1 |
| 102 | 5.59 | 13.1 | 0.198 | 0.6259 | 0.1 |
| 103 | 5.62 | 13.1 | 0.199 | 0.6337 | 0.1 |
| 104 | 5.65 | 13.1 | 0.189 | 0.6049 | 0.1 |
| 105 | 5.69 | 13.0 | 0.204 | 0.5784 | 0.1 |
| 106 | 5.72 | 13.0 | 0.220 | 0.5713 | 0.1 |
| 107 | 5.76 | 13.0 | 0.220 | 0.5652 | 0.1 |
| 108 | 5.80 | 13.0 | 0.216 | 0.5796 | 0.1 |
| 109 | 5.83 | 13.0 | 0.210 | 0.5801 | 0.1 |
| 110 | 5.87 | 13.0 | 0.192 | 0.6368 | 0.1 |
| 111 | 5.91 | 13.0 | 0.238 | 0.6409 | 0.1 |
| 112 | 5.96 | 13.0 | 0.199 | 0.6537 | 0.1 |
| 113 | 6.00 | 12.9 | 0.197 | 0.7166 | 0.0 |
| 114 | 6.04 | 12.9 | 0.194 | 0.7390 | 0.0 |
| 115 | 6.09 | 12.9 | 0.208 | 0.6692 | 0.1 |
| 116 | 6.14 | 12.9 | 0.228 | 0.6707 | 0.1 |
| 117 | 6.18 | 12.9 | 0.236 | 0.6493 | 0.1 |
| 118 | 6.23 | 12.9 | 0.215 | 0.6767 | 0.1 |
| 119 | 6.29 | 12.9 | 0.205 | 0.7105 | 0.1 |
| 120 | 6.34 | 12.8 | 0.239 | 0.6843 | 0.1 |
| 121 | 6.40 | 12.8 | 0.169 | 0.7066 | 0.0 |
| 122 | 6.45 | 12.8 | 0.252 | 0.6509 | 0.1 |
| 123 | 6.52 | 12.8 | 0.349 | 0.7031 | 0.2 |
| 124 | 6.60 | 12.7 | 0.268 | 0.6923 | 0.1 |
| 125 | 6.74 | 12.7 | 0.485 | 0.9821 | 0.2 |
| 126 | 6.85 | 12.7 | 0.439 | 1.1116 | 0.2 |
| 127 | 6.98 | 12.6 | 0.475 | 1.2619 | 0.2 |
| 128 | 7.14 | 12.5 | 0.512 | 1.4812 | 0.1 |
| 129 | 7.33 | 12.5 | 0.542 | 1.4076 | 0.2 |
| 130 | 7.47 | 12.4 | 0.534 | 1.4648 | 0.2 |
| 131 | 7.59 | 12.4 | 0.458 | 1.3413 | 0.1 |
| 132 | 7.75 | 12.3 | 0.328 | 1.2673 | 0.1 |
| 133 | 7.92 | 12.2 | 0.458 | 1.4915 | 0.1 |
| 134 | 8.01 | 12.2 | 0.479 | 1.5427 | 0.1 |
| 135 | 8.15 | 12.2 | 0.420 | 1.5092 | 0.1 |
| 136 | 8.27 | 12.1 | 0.472 | 1.4968 | 0.1 |
| 137 | 8.53 | 12.0 | 0.694 | 1.7624 | 0.2 |
| 138 | 8.81 | 11.9 | 0.302 | 1.7527 | 0.0 |
| 139 | 8.96 | 11.8 | 0.224 | 1.0852 | 0.0 |
| 140 | 9.07 | 11.8 | 0.339 | 1.0011 | 0.1 |
| 141 | 9.24 | 11.7 | 0.517 | 1.0359 | 0.2 |
| 142 | 9.37 | 11.6 | 0.260 | 0.9897 | 0.1 |
| 143 | 9.59 | 11.5 | 0.737 | 1.6045 | 0.3 |
| 144 | 11.70 | 10.5 | 0.082 | 0.8781 | 0.0 |

The heat capacity comes to 1.91 MJ/(m³ K), and the last column to 0.0356 W/(m K). The mean mode moves at 0.32 km/s and has a width of 0.75 THz, against a mean spacing between branches of 11.73/144 = 0.081 THz. Weighted by the particle conductivity, the median speed is 0.81 km/s, the median lifetime 0.50 ps and the median mean free path 0.31 nm.

#### The conductivity

Conductivities are in W/(m K). x, y and z are the Cartesian axes in which the conventional cell's unit vectors are a = (−1.000, 0.000, 0.000), b = (0.313, 0.322, −0.894), c = (0.311, −0.950, 0.002).

| T (K) | xx | yy | zz | yz | xz | xy | Mean as particles | Mean between branches | Mean in total | Width ÷ frequency, capped at 100%, mean by heat capacity |
| --- | --- | --- | --- | --- | --- | --- | --- | --- | --- | --- |
| 50 | 0.417 | 0.443 | 0.310 | −0.011 | −0.007 | 0.017 | 0.202 | 0.189 | 0.390 | 3.5% |
| 100 | 0.518 | 0.494 | 0.456 | −0.022 | −0.011 | 0.001 | 0.101 | 0.389 | 0.490 | 6.9% |
| 150 | 0.550 | 0.521 | 0.512 | −0.023 | −0.010 | −0.003 | 0.069 | 0.458 | 0.527 | 10.1% |
| 200 | 0.547 | 0.521 | 0.528 | −0.022 | −0.008 | −0.005 | 0.053 | 0.480 | 0.532 | 13.4% |
| 300 | 0.517 | 0.501 | 0.526 | −0.021 | −0.006 | −0.007 | 0.036 | 0.479 | 0.515 | 19.8% |
| 400 | 0.483 | 0.476 | 0.511 | −0.022 | −0.005 | −0.009 | 0.027 | 0.463 | 0.490 | 26.2% |
| 500 | 0.452 | 0.452 | 0.494 | −0.022 | −0.004 | −0.009 | 0.022 | 0.444 | 0.466 | 32.4% |
| 600 | 0.425 | 0.430 | 0.476 | −0.023 | −0.003 | −0.010 | 0.018 | 0.426 | 0.444 | 38.4% |
| 750 | 0.389 | 0.400 | 0.451 | −0.024 | −0.002 | −0.011 | 0.014 | 0.399 | 0.414 | 47.2% |
| 900 | 0.360 | 0.375 | 0.429 | −0.025 | −0.001 | −0.011 | 0.012 | 0.376 | 0.388 | 55.4% |

At 300 K the principal values are 0.486, 0.520 and 0.539, and the terms between branches give 93% of the mean. From 300 to 600 K the mean goes as T to the power −0.22, where particles with a classical heat capacity would give −1. The value at 50 K hangs on few modes, and is the least sure.

With the heat capacity C, the mean conductivity gives the diffusivity κ/C, which sets how fast a change of temperature spreads, and the effusivity √(κC), which sets how much heat a surface takes up.

| T (K) | κ (W/(m K)) | C (MJ/(m³ K)) | Diffusivity (mm²/s) | Effusivity (W √s/(m² K)) |
| --- | --- | --- | --- | --- |
| 100 | 0.490 | 1.37 | 0.358 | 820 |
| 300 | 0.515 | 1.91 | 0.270 | 990 |
| 600 | 0.444 | 1.99 | 0.223 | 940 |

#### Which phonons carry it

| Frequency (THz) | Particle conductivity at 300 K (mW/(m K)) |
| --- | --- |
| 0.00 to 0.59 | 8.2 |
| 0.59 to 1.17 | 8.8 |
| 1.17 to 1.76 | 3.2 |
| 1.76 to 2.35 | 2.2 |
| 2.35 to 2.93 | 1.9 |
| 2.93 to 3.52 | 2.1 |
| 3.52 to 4.11 | 2.0 |
| 4.11 to 4.69 | 1.4 |
| 4.69 to 5.28 | 1.2 |
| 5.28 to 5.87 | 1.0 |
| 5.87 to 6.45 | 0.7 |
| 6.45 to 7.04 | 0.9 |
| 7.04 to 7.63 | 0.6 |
| 7.63 to 8.21 | 0.5 |
| 8.21 to 8.80 | 0.4 |
| 8.80 to 9.39 | 0.4 |
| 9.39 to 9.97 | 0.3 |
| 9.97 to 10.56 | 0.0 |
| 10.56 to 11.15 | 0.0 |
| 11.15 to 11.73 | 0.0 |

| Mean free path up to (nm) | Share of the particle conductivity |
| --- | --- |
| 0.030 | 0.5% |
| 0.060 | 6.3% |
| 0.12 | 28.6% |
| 0.24 | 46.1% |
| 0.48 | 54.3% |
| 0.96 | 63.7% |
| 1.9 | 71.8% |
| 3.9 | 77.3% |
| 7.7 | 93.1% |
| 15 | 93.1% |

Walls a distance L apart add a rate of about v/L to each mode. This is the mean conductivity with them, taking the terms between branches as unchanged, beside that of an isotopically pure crystal.

| T (K) | Large crystal | L = 10 nm | L = 30 nm | L = 100 nm | L = 1,000 nm | No isotopes |
| --- | --- | --- | --- | --- | --- | --- |
| 100 | 0.490 | 0.460 | 0.473 | 0.482 | 0.489 | 0.490 |
| 300 | 0.515 | 0.510 | 0.513 | 0.514 | 0.515 | 0.515 |
| 600 | 0.444 | 0.442 | 0.443 | 0.443 | 0.444 | 0.444 |

#### Convergence

At 300 K, as means over directions in W/(m K):

| Run | Wave vectors | Range of the constants (Å) | As particles | Between branches | Total |
| --- | --- | --- | --- | --- | --- |
| Main | 96 | 5.96 | 0.036 | 0.479 | 0.515 |
| Coarser mesh | 36 | 5.96 | 0.029 | 0.477 | 0.507 |
| Coarser mesh and shorter range | 36 | 4.88 | 0.030 | 0.481 | 0.511 |

The potential was tested against r²SCAN+rVV10 in a cell of 48 atoms of ordering F1-357, at rest and with every atom moved at random by about 0.06 Å along each axis, one way and then the opposite way. The part of the forces that changes sign is harmonic, and the part that keeps its sign is anharmonic.

| Part | DFT's rms force (eV/Å) | The potential's over DFT's, by least squares | Rms miss |
| --- | --- | --- | --- |
| Harmonic | 0.1871 | 1.01 | 7% |
| Anharmonic | 0.0438 | 0.98 | 8% |

The runs' differences give an error bar on the mean at 300 K. Where the finer mesh gives more, what a mesh misses is taken to go as its spacing. The particle part goes as the harmonic constants to the power 3.5, over the square of the cubic ones, and the coherence roughly as the root of the harmonic ones. Scaling each set to match DFT's forces gives the last two rows.

| Source | Arithmetic | Change (W/(m K)) |
| --- | --- | --- |
| Mesh, carried on to an endless one | (0.515 − 0.507)/(∛(96/36) − 1) | 0.021 |
| Range of the constants | 0.511 − 0.507 | 0.004 |
| The potential against DFT, in the particle part | 0.036 × (0.98²/1.01^3.5 − 1) | −0.003 |
| The potential against DFT, in the coherence | 0.479 × (1/√1.01 − 1) | −0.002 |

The root of the sum of their squares is 0.022 W/(m K).

A finite mesh misses the longest sound waves, and relaxation times treat collisions that keep the crystal momentum as if they resisted the flow. Both tend to make the value too low, and leaving out four-phonon scattering and defects makes it too high.

### The polymorph's values

| T (K) | Mean over directions (W/(m K)) | Share from coherence between branches | Spread among orderings |
| --- | --- | --- | --- |
| 100 | 0.501 | 80% | 0.015 |
| 200 | 0.557 | 90% | 0.013 |
| 300 | 0.542 | 93% | 0.012 |
| 600 | 0.472 | 96% | 0.011 |
| 900 | 0.416 | 97% | 0.011 |

At 300 K the mean is 0.542 ± 0.020 W/(m K). That bar is the mean's alone, and covers the mesh and the range of the third-order constants, and the potential's difference from DFT. It doesn't cover the harmonic supercell's size, four-phonon scattering, the shift of frequencies with temperature or defects, which may matter more.

At 300 K ordering F1-1 conducts 0.569, 0.534 and 0.587 W/(m K) along its conventional axes a, b and c. Half of its particle part comes from mean free paths under 0.30 nm, and grains of 30 nm would bring the average over the orderings down to 0.541 W/(m K).

The error bar is the weighted mean of the orderings' own, which are 0.024 for ordering F1-1, 0.014 for ordering F1-172 and 0.022 for ordering F1-357. In ordering F1-1 the modes' widths at 300 K average 14% of their frequencies, counting none as over 100%, and modes wider than their frequency hold 0.0% of the heat capacity. The theory takes the widths to be small, so the value is far rougher than its bar. In ordering F1-172 the modes' widths at 300 K average 18% of their frequencies, counting none as over 100%, and modes wider than their frequency hold 1.7% of the heat capacity. The theory takes the widths to be small, so the value is far rougher than its bar. In ordering F1-357 the modes' widths at 300 K average 20% of their frequencies, counting none as over 100%, and modes wider than their frequency hold 0.3% of the heat capacity. The theory takes the widths to be small, so the value is far rougher than its bar. For these phonons DFT's structure of ordering F1-1 was relaxed afresh in the learned potential, which changed it by 1.2% in volume and up to 0.36 Å in an atom's place. The phonons are those of the result, which can differ from the search's structure too. For these phonons DFT's structure of ordering F1-172 was relaxed afresh in the learned potential, which changed it by 1.2% in volume and up to 0.58 Å in an atom's place. The phonons are those of the result, which can differ from the search's structure too. For these phonons DFT's structure of ordering F1-357 was relaxed afresh in the learned potential, which changed it by 1.5% in volume and up to 1.31 Å in an atom's place. The phonons are those of the result, which can differ from the search's structure too. In ordering F1-1 87% of the rms force at 300 K isn't harmonic, so its values at that temperature and above are rough. For Li in ordering F1-1 47% of the rms force isn't harmonic at 100 K, so that element's motion is rough from there. In ordering F1-172 44% of the rms force at 100 K isn't harmonic, so its values at that temperature and above are rough. In ordering F1-357 88% of the rms force at 300 K isn't harmonic, so its values at that temperature and above are rough. For Li in ordering F1-357 55% of the rms force isn't harmonic at 100 K, so that element's motion is rough from there. No separate long-range electric term is added to the phonons, so the splitting of longitudinal from transverse optical modes is missing at Γ and rough near it. The values are for a perfect crystal, and assume that the phase survives at each temperature.

The terms between branches here have Lorentzian lines, which overstate the pairs of modes that lie far apart in frequency. A rough test took the modes as damped oscillators instead, with 16 wave vectors, a small supercell and the widths found before. At 300 K it lowers the mean conductivity of ordering F1-172 by 6%, or 8% in the worst direction; and the mean conductivity of ordering F1-357 by 6%, or 7% in the worst direction. So the values with Lorentzians are probably too high by about that much, which their bars don't cover.

Further known sources of error: the Lorentzian lines, which overstate the terms between branches; the mesh of k-points or wave vectors.

## Inelastic neutron scattering of polymorph F1

The phonons here are calculated in the learned interatomic potential that was used for the structure search.

A neutron that creates a phonon loses that phonon's energy, so the scattering at each momentum transfer Q maps the spectrum. For one mode of angular frequency ω and eigenvector e, the strength is |Σ b·exp(−Q·U·Q/2)·(Q·e)/√m|²·(n + 1)·ħ/(2ω). Σ runs over the primitive cell's N atoms, b is the natural element's coherent scattering length in pymatgen's table, U the atom's mean square displacement, m its mass and n the mode's occupation. The dynamical matrix is taken at Q with the atoms' positions in its phases, so e already holds the phase factor through which the atoms interfere. S(Q, E) is the sum of the strengths in an energy bin, averaged over the directions of Q, and divided by N and by the bin's width. Modes under 0.1 THz are left out.

Polymorph F1 is an ensemble of orderings. This covers ordering F1-1 (P1, 48 atoms), ordering F1-172 (P1, 48 atoms) and ordering F1-357 (P1, 48 atoms), which stand for 55%, 38% and 7% of its weight at 300 K, each for itself and for any uncalculated orderings that are assigned to it.

### Ordering F1-1

The phonons are the learned potential's, from a supercell of 336 atoms. In each of 40 shells of Q, 0.25 1/Å thick, 100 vectors were drawn at random. The table gives S(Q, E) in thousandths of fm² per meV and atom, averaged over ranges of Q in 1/Å. Empty rows are skipped. Below the optical modes the scattering comes from few of the vectors, and is the least sure. Warming fills the low modes, but its thermal factor also weakens every one-phonon line, so the warm spectrum can lie under the cold one at high energies.

| Energy (meV) | 20 K, Q 0 to 2 | 20 K, Q 2 to 4 | 20 K, Q 4 to 6 | 20 K, Q 6 to 8 | 20 K, Q 8 to 10 | 300 K, Q 2 to 10 |
| --- | --- | --- | --- | --- | --- | --- |
| 0.0 to 1.1 | 0.4 | 53.9 | 119.3 | 40.7 | 19.1 | 412.1 |
| 1.1 to 2.3 | 3.7 | 43.7 | 153.2 | 176.0 | 182.7 | 439.4 |
| 2.3 to 3.4 | 13.0 | 126.7 | 302.3 | 443.6 | 577.0 | 633.4 |
| 3.4 to 4.5 | 11.5 | 120.5 | 264.4 | 415.9 | 569.0 | 538.4 |
| 4.5 to 5.7 | 10.9 | 124.1 | 265.9 | 449.8 | 627.7 | 532.5 |
| 5.7 to 6.8 | 5.3 | 81.3 | 176.7 | 308.2 | 431.0 | 397.6 |
| 6.8 to 8.0 | 6.6 | 96.9 | 210.0 | 392.5 | 529.6 | 454.7 |
| 8.0 to 9.1 | 7.7 | 98.9 | 218.8 | 413.2 | 555.8 | 443.4 |
| 9.1 to 10.2 | 9.5 | 111.7 | 248.0 | 457.0 | 646.1 | 465.1 |
| 10.2 to 11.4 | 10.5 | 107.2 | 265.1 | 455.9 | 642.9 | 447.2 |
| 11.4 to 12.5 | 11.4 | 108.6 | 265.6 | 475.4 | 661.4 | 437.2 |
| 12.5 to 13.6 | 11.7 | 109.1 | 279.3 | 479.7 | 682.1 | 422.9 |
| 13.6 to 14.8 | 11.4 | 105.9 | 260.5 | 461.3 | 658.2 | 386.6 |
| 14.8 to 15.9 | 10.9 | 95.3 | 238.2 | 395.5 | 594.0 | 327.6 |
| 15.9 to 17.1 | 11.1 | 83.6 | 220.9 | 382.3 | 569.7 | 292.8 |
| 17.1 to 18.2 | 11.3 | 80.9 | 203.6 | 358.9 | 516.5 | 257.2 |
| 18.2 to 19.3 | 10.4 | 67.7 | 172.6 | 297.4 | 434.5 | 206.3 |
| 19.3 to 20.5 | 11.1 | 63.5 | 160.1 | 288.1 | 416.8 | 186.7 |
| 20.5 to 21.6 | 10.9 | 55.2 | 140.5 | 250.1 | 353.8 | 154.2 |
| 21.6 to 22.7 | 11.6 | 55.3 | 145.4 | 253.7 | 359.4 | 153.5 |
| 22.7 to 23.9 | 12.1 | 56.4 | 145.3 | 256.1 | 362.6 | 153.3 |
| 23.9 to 25.0 | 9.2 | 41.6 | 110.0 | 200.5 | 277.7 | 116.2 |
| 25.0 to 26.2 | 7.4 | 32.1 | 84.5 | 145.4 | 218.1 | 86.9 |
| 26.2 to 27.3 | 6.6 | 28.7 | 78.3 | 132.5 | 191.1 | 76.6 |
| 27.3 to 28.4 | 2.6 | 12.3 | 33.7 | 59.3 | 84.1 | 31.3 |
| 28.4 to 29.6 | 1.5 | 7.7 | 20.6 | 34.9 | 51.7 | 18.0 |
| 29.6 to 30.7 | 1.8 | 10.2 | 24.0 | 45.4 | 64.8 | 21.4 |
| 30.7 to 31.8 | 2.3 | 13.7 | 36.6 | 60.6 | 90.1 | 28.7 |
| 31.8 to 33.0 | 1.7 | 9.6 | 26.6 | 43.3 | 64.4 | 20.4 |
| 33.0 to 34.1 | 1.5 | 8.6 | 22.6 | 39.3 | 59.8 | 18.4 |
| 34.1 to 35.2 | 1.5 | 7.5 | 20.1 | 33.9 | 46.2 | 14.6 |
| 35.2 to 36.4 | 1.3 | 6.1 | 17.2 | 29.5 | 39.9 | 12.0 |
| 36.4 to 37.5 | 0.7 | 3.9 | 10.9 | 19.2 | 24.1 | 7.1 |
| 37.5 to 38.7 | 1.9 | 7.0 | 21.4 | 37.5 | 52.4 | 13.9 |
| 38.7 to 39.8 | 0.5 | 2.3 | 6.6 | 10.9 | 13.6 | 4.1 |
| 39.8 to 40.9 | 0.1 | 0.5 | 1.4 | 2.0 | 3.1 | 0.8 |
| 43.2 to 44.3 | 1.1 | 3.5 | 12.4 | 20.3 | 31.1 | 7.9 |

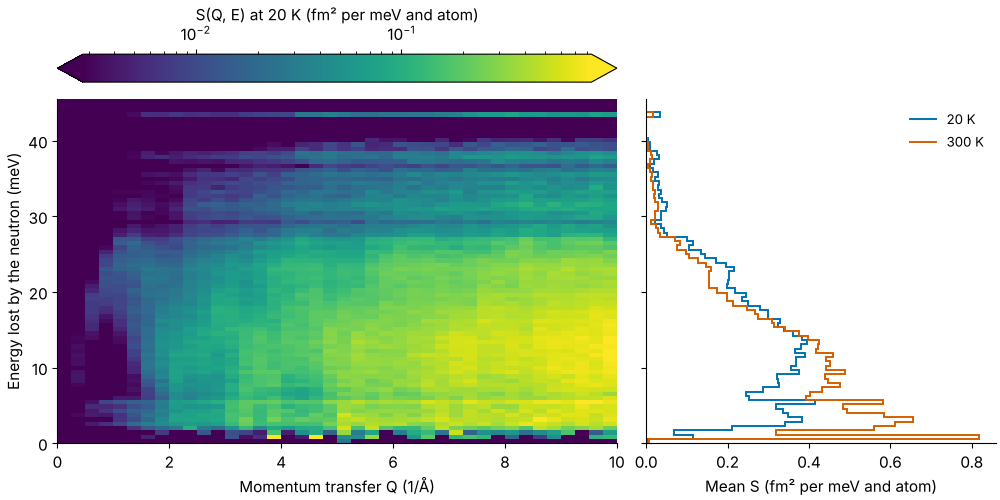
The coherent one-phonon scattering by a powder of ordering F1-1 at 20 K (left, on a logarithmic scale), and its mean over Q from 2 to 10 1/Å at two temperatures (right). The speckle comes from sampling 100 vectors in each shell of Q.

These are the peaks of the mean spectrum at 20 K. A peak is a bin, 0.57 meV wide, that stands over three combined standard errors above the dip between it and any higher one. The search starts after the first bin that lies wholly above 0.1 THz, and at most the ten highest are listed.

| Energy (meV) | THz | S (fm² per meV and atom) | Standard error of S over ten batches of directions |
| --- | --- | --- | --- |
| 3.1 | 0.76 | 0.3830 | ±0.0103 |
| 5.4 | 1.31 | 0.4158 | ±0.0113 |
| 13.4 | 3.23 | 0.3943 | ±0.0053 |
| 26.4 | 6.39 | 0.1159 | ±0.0020 |
| 31.6 | 7.63 | 0.0512 | ±0.0012 |
| 33.3 | 8.04 | 0.0368 | ±0.0010 |
| 35.5 | 8.59 | 0.0296 | ±0.0006 |
| 37.8 | 9.14 | 0.0325 | ±0.0009 |
| 43.5 | 10.52 | 0.0337 | ±0.0009 |

### Ordering F1-172

The phonons are the learned potential's, from a supercell of 336 atoms. In each of 40 shells of Q, 0.25 1/Å thick, 100 vectors were drawn at random. The table gives S(Q, E) in thousandths of fm² per meV and atom, averaged over ranges of Q in 1/Å. Empty rows are skipped. Below the optical modes the scattering comes from few of the vectors, and is the least sure. Warming fills the low modes, but its thermal factor also weakens every one-phonon line, so the warm spectrum can lie under the cold one at high energies.

| Energy (meV) | 20 K, Q 0 to 2 | 20 K, Q 2 to 4 | 20 K, Q 4 to 6 | 20 K, Q 6 to 8 | 20 K, Q 8 to 10 | 300 K, Q 2 to 10 |
| --- | --- | --- | --- | --- | --- | --- |
| 0.0 to 1.2 | 1.1 | 52.0 | 169.9 | 106.9 | 56.4 | 563.4 |
| 1.2 to 2.4 | 17.6 | 135.7 | 268.8 | 333.5 | 409.0 | 593.5 |
| 2.4 to 3.5 | 5.5 | 72.7 | 194.6 | 253.1 | 318.5 | 465.1 |
| 3.5 to 4.7 | 13.0 | 122.7 | 255.6 | 427.6 | 596.1 | 547.3 |
| 4.7 to 5.9 | 13.2 | 121.5 | 288.0 | 465.8 | 652.1 | 538.8 |
| 5.9 to 7.1 | 6.4 | 89.4 | 205.0 | 359.7 | 489.2 | 427.7 |
| 7.1 to 8.3 | 8.8 | 112.0 | 240.9 | 435.2 | 614.4 | 490.0 |
| 8.3 to 9.5 | 9.4 | 120.5 | 261.0 | 466.5 | 640.8 | 482.2 |
| 9.5 to 10.6 | 9.7 | 101.6 | 247.9 | 448.7 | 622.0 | 419.9 |
| 10.6 to 11.8 | 11.8 | 114.3 | 279.3 | 496.6 | 702.1 | 445.4 |
| 11.8 to 13.0 | 12.6 | 116.7 | 287.0 | 500.1 | 727.4 | 429.4 |
| 13.0 to 14.2 | 11.6 | 108.1 | 270.3 | 476.6 | 671.0 | 382.6 |
| 14.2 to 15.4 | 11.3 | 100.8 | 256.1 | 432.3 | 624.0 | 337.3 |
| 15.4 to 16.5 | 10.4 | 84.6 | 215.7 | 378.1 | 528.6 | 276.2 |
| 16.5 to 17.7 | 10.2 | 80.9 | 202.5 | 348.6 | 503.1 | 247.5 |
| 17.7 to 18.9 | 9.6 | 65.4 | 169.9 | 296.1 | 421.3 | 196.2 |
| 18.9 to 20.1 | 10.5 | 61.0 | 157.8 | 288.0 | 410.7 | 179.9 |
| 20.1 to 21.3 | 10.9 | 59.0 | 144.6 | 255.8 | 365.6 | 155.6 |
| 21.3 to 22.5 | 10.4 | 50.4 | 129.9 | 232.3 | 326.4 | 135.1 |
| 22.5 to 23.6 | 11.3 | 52.7 | 135.7 | 233.6 | 335.4 | 134.9 |
| 23.6 to 24.8 | 9.2 | 42.2 | 109.1 | 192.5 | 271.1 | 108.5 |
| 24.8 to 26.0 | 9.6 | 43.3 | 108.1 | 192.7 | 286.3 | 109.7 |
| 26.0 to 27.2 | 5.4 | 22.5 | 64.2 | 110.9 | 149.8 | 59.6 |
| 27.2 to 28.4 | 3.4 | 14.2 | 40.5 | 67.1 | 95.1 | 35.3 |
| 28.4 to 29.5 | 1.3 | 6.7 | 16.9 | 30.9 | 45.4 | 15.1 |
| 29.5 to 30.7 | 1.2 | 6.2 | 16.3 | 27.2 | 41.2 | 13.4 |
| 30.7 to 31.9 | 1.6 | 8.7 | 23.9 | 39.7 | 52.9 | 18.1 |
| 31.9 to 33.1 | 1.8 | 9.2 | 23.9 | 40.2 | 64.3 | 18.9 |
| 33.1 to 34.3 | 2.2 | 13.8 | 35.0 | 55.9 | 93.8 | 26.8 |
| 34.3 to 35.5 | 1.2 | 7.3 | 19.3 | 34.1 | 49.6 | 15.0 |
| 35.5 to 36.6 | 1.1 | 6.1 | 14.6 | 25.7 | 34.5 | 10.6 |
| 36.6 to 37.8 | 1.4 | 6.7 | 19.5 | 35.3 | 43.6 | 13.4 |
| 37.8 to 39.0 | 0.4 | 1.5 | 4.7 | 8.1 | 10.5 | 3.1 |
| 39.0 to 40.2 | 1.0 | 3.7 | 11.9 | 19.0 | 28.8 | 7.6 |
| 41.4 to 42.5 | 0.8 | 2.3 | 8.8 | 15.8 | 19.4 | 5.0 |
| 42.5 to 43.7 | 0.2 | 1.0 | 4.1 | 5.2 | 8.2 | 2.0 |
| 44.9 to 46.1 | 1.0 | 3.3 | 11.5 | 18.4 | 29.1 | 6.8 |

These are the peaks of the mean spectrum at 20 K. A peak is a bin, 0.59 meV wide, that stands over three combined standard errors above the dip between it and any higher one. The search starts after the first bin that lies wholly above 0.1 THz, and at most the ten highest are listed.

| Energy (meV) | THz | S (fm² per meV and atom) | Standard error of S over ten batches of directions |
| --- | --- | --- | --- |
| 5.0 | 1.21 | 0.4372 | ±0.0067 |
| 8.6 | 2.07 | 0.3893 | ±0.0079 |
| 12.1 | 2.93 | 0.4167 | ±0.0059 |
| 22.2 | 5.36 | 0.1958 | ±0.0028 |
| 25.1 | 6.07 | 0.1651 | ±0.0023 |
| 27.5 | 6.64 | 0.0690 | ±0.0024 |
| 32.2 | 7.79 | 0.0391 | ±0.0011 |
| 33.4 | 8.07 | 0.0574 | ±0.0016 |
| 35.2 | 8.50 | 0.0329 | ±0.0009 |
| 45.2 | 10.93 | 0.0311 | ±0.0009 |

### Ordering F1-357

The phonons are the learned potential's, from a supercell of 336 atoms. In each of 40 shells of Q, 0.25 1/Å thick, 100 vectors were drawn at random. The table gives S(Q, E) in thousandths of fm² per meV and atom, averaged over ranges of Q in 1/Å. Empty rows are skipped. Below the optical modes the scattering comes from few of the vectors, and is the least sure. Warming fills the low modes, but its thermal factor also weakens every one-phonon line, so the warm spectrum can lie under the cold one at high energies.

| Energy (meV) | 20 K, Q 0 to 2 | 20 K, Q 2 to 4 | 20 K, Q 4 to 6 | 20 K, Q 6 to 8 | 20 K, Q 8 to 10 | 300 K, Q 2 to 10 |
| --- | --- | --- | --- | --- | --- | --- |
| 0.0 to 1.3 | 0.8 | 29.8 | 178.6 | 86.9 | 36.7 | 511.6 |
| 1.3 to 2.5 | 1.8 | 52.2 | 157.1 | 176.4 | 180.3 | 531.0 |
| 2.5 to 3.8 | 12.4 | 146.5 | 317.1 | 511.4 | 629.2 | 676.5 |
| 3.8 to 5.0 | 11.2 | 105.3 | 235.8 | 388.7 | 535.7 | 507.8 |
| 5.0 to 6.3 | 10.2 | 112.6 | 260.7 | 435.9 | 624.9 | 536.3 |
| 6.3 to 7.6 | 6.5 | 92.0 | 209.4 | 374.7 | 507.1 | 441.4 |
| 7.6 to 8.8 | 8.4 | 115.4 | 245.5 | 443.4 | 617.0 | 481.3 |
| 8.8 to 10.1 | 9.8 | 112.3 | 257.1 | 456.3 | 640.3 | 447.0 |
| 10.1 to 11.4 | 10.8 | 110.6 | 270.8 | 484.0 | 672.5 | 440.0 |
| 11.4 to 12.6 | 11.7 | 114.1 | 291.8 | 503.1 | 718.9 | 442.0 |
| 12.6 to 13.9 | 13.5 | 117.4 | 292.3 | 507.6 | 723.6 | 420.8 |
| 13.9 to 15.1 | 11.6 | 102.4 | 254.6 | 448.6 | 627.3 | 346.0 |
| 15.1 to 16.4 | 10.3 | 90.1 | 223.4 | 385.5 | 539.7 | 285.3 |
| 16.4 to 17.7 | 10.2 | 73.2 | 190.3 | 326.2 | 473.2 | 229.8 |
| 17.7 to 18.9 | 10.8 | 72.5 | 179.0 | 322.8 | 470.8 | 215.0 |
| 18.9 to 20.2 | 11.1 | 64.5 | 166.9 | 294.9 | 418.6 | 184.7 |
| 20.2 to 21.4 | 11.8 | 61.6 | 155.7 | 284.1 | 409.9 | 170.0 |
| 21.4 to 22.7 | 11.8 | 55.1 | 140.4 | 243.7 | 345.6 | 143.8 |
| 22.7 to 24.0 | 11.1 | 51.1 | 134.4 | 232.3 | 331.3 | 135.1 |
| 24.0 to 25.2 | 9.0 | 40.4 | 104.6 | 183.0 | 268.3 | 103.3 |
| 25.2 to 26.5 | 6.4 | 28.5 | 75.1 | 135.4 | 187.3 | 72.5 |
| 26.5 to 27.7 | 4.1 | 15.6 | 45.2 | 78.3 | 112.7 | 42.5 |
| 27.7 to 29.0 | 1.7 | 8.3 | 23.4 | 36.0 | 57.9 | 19.2 |
| 29.0 to 30.3 | 1.3 | 6.6 | 16.9 | 27.4 | 40.3 | 13.4 |
| 30.3 to 31.5 | 1.6 | 8.6 | 23.3 | 39.7 | 56.2 | 18.0 |
| 31.5 to 32.8 | 1.6 | 9.4 | 24.1 | 38.6 | 60.0 | 18.1 |
| 32.8 to 34.1 | 1.9 | 11.0 | 27.3 | 46.4 | 69.4 | 20.6 |
| 34.1 to 35.3 | 0.9 | 5.1 | 12.6 | 23.1 | 33.9 | 9.7 |
| 35.3 to 36.6 | 0.8 | 4.2 | 10.5 | 18.1 | 25.1 | 7.4 |
| 36.6 to 37.8 | 2.0 | 10.2 | 29.3 | 51.5 | 70.9 | 21.1 |
| 37.8 to 39.1 | 1.9 | 7.9 | 24.1 | 40.2 | 57.1 | 15.4 |
| 39.1 to 40.4 | 0.5 | 2.3 | 6.8 | 10.2 | 16.2 | 4.2 |
| 40.4 to 41.6 | 0.0 | 0.4 | 0.8 | 1.3 | 1.6 | 0.5 |
| 47.9 to 49.2 | 0.9 | 2.8 | 10.5 | 16.7 | 26.2 | 6.1 |

These are the peaks of the mean spectrum at 20 K. A peak is a bin, 0.63 meV wide, that stands over three combined standard errors above the dip between it and any higher one. The search starts after the first bin that lies wholly above 0.1 THz, and at most the ten highest are listed.

| Energy (meV) | THz | S (fm² per meV and atom) | Standard error of S over ten batches of directions |
| --- | --- | --- | --- |
| 3.5 | 0.84 | 0.4576 | ±0.0114 |
| 5.4 | 1.30 | 0.3862 | ±0.0088 |
| 12.9 | 3.13 | 0.4394 | ±0.0065 |
| 20.5 | 4.96 | 0.2377 | ±0.0032 |
| 31.8 | 7.70 | 0.0377 | ±0.0011 |
| 33.7 | 8.16 | 0.0432 | ±0.0014 |
| 37.5 | 9.07 | 0.0411 | ±0.0007 |
| 38.8 | 9.38 | 0.0441 | ±0.0014 |
| 48.2 | 11.66 | 0.0281 | ±0.0010 |

### Limits

As a test, six supercells were drawn from the harmonic phonons' own distribution of displacements, with zero-point motion. This is the rms force that the harmonic constants miss in them, as a share of the whole, at the first of 100, 300 and 600 K where it passes 40%. A large share need not shift an element's mean frequency much.

| T (K) | All atoms of ordering F1-1 | Li | Na | Cl | Cu | Ag |
| --- | --- | --- | --- | --- | --- | --- |
| 100 | 36% | 47% | 24% | 36% | 41% | 33% |
| 300 | 87% | 94% | 39% | 86% | 93% | 53% |

| T (K) | All atoms of ordering F1-172 | Li | Na | Cl | Cu | Ag |
| --- | --- | --- | --- | --- | --- | --- |
| 100 | 44% | 44% | 25% | 44% | 59% | 34% |

| T (K) | All atoms of ordering F1-357 | Li | Ag | Na | Cl | Cu |
| --- | --- | --- | --- | --- | --- | --- |
| 100 | 40% | 55% | 33% | 25% | 38% | 48% |
| 300 | 88% | 96% | 59% | 40% | 87% | 94% |

The bars cover the sampling alone. Incoherent scattering, absorption, scattering by several phonons and the modes' widths are left out, as is which Q and E an instrument can reach. For these phonons DFT's structure of ordering F1-1 was relaxed afresh in the learned potential, which changed it by 1.2% in volume and up to 0.36 Å in an atom's place. The phonons are those of the result, which can differ from the search's structure too. For these phonons DFT's structure of ordering F1-172 was relaxed afresh in the learned potential, which changed it by 1.2% in volume and up to 0.58 Å in an atom's place. The phonons are those of the result, which can differ from the search's structure too. For these phonons DFT's structure of ordering F1-357 was relaxed afresh in the learned potential, which changed it by 1.5% in volume and up to 1.31 Å in an atom's place. The phonons are those of the result, which can differ from the search's structure too. In ordering F1-1 87% of the rms force at 300 K isn't harmonic, so its values at that temperature and above are rough. For Li in ordering F1-1 47% of the rms force isn't harmonic at 100 K, so that element's motion is rough from there. In ordering F1-172 44% of the rms force at 100 K isn't harmonic, so its values at that temperature and above are rough. In ordering F1-357 88% of the rms force at 300 K isn't harmonic, so its values at that temperature and above are rough. For Li in ordering F1-357 55% of the rms force isn't harmonic at 100 K, so that element's motion is rough from there. No separate long-range electric term is added to the phonons, so the splitting of longitudinal from transverse optical modes is missing at Γ and rough near it.

## Powder patterns and thermal motion of polymorph F1

DFT here is VASP in r²SCAN+rVV10.

The phonons here are calculated in the learned interatomic potential that was used for the structure search.

A powder pattern is how a laboratory would recognise the phase. The lines' places follow from the cell by Bragg's law, λ = 2d sin θ, and their strengths from the structure factor F = Σ f·exp(−2π² g·U·g)·exp(2πi g·r), summed over the atoms. Here g is the reciprocal vector of length 1/d, r an atom's place, U its tensor of mean square displacements, and f its scattering strength. For X-rays f starts at the atomic number and falls with sin θ/λ, and for neutrons it's a fixed length, which doesn't grow with the atomic number. Both come from standard tables for neutral, natural atoms. The wavelength is set to λ = 1.5406 Å (copper Kα₁) throughout.

Polymorph F1 is an ensemble of orderings. Patterns were simulated for ordering F1-1 (P1, 48 atoms), ordering F1-172 (P1, 48 atoms) and ordering F1-357 (P1, 48 atoms), which stand for 55%, 38% and 7% of its weight at 300 K, each for itself and for any uncalculated orderings that are assigned to it. The drawn pattern is their sum with those weights. Each is a periodic ordering, so disorder within a crystal isn't included.

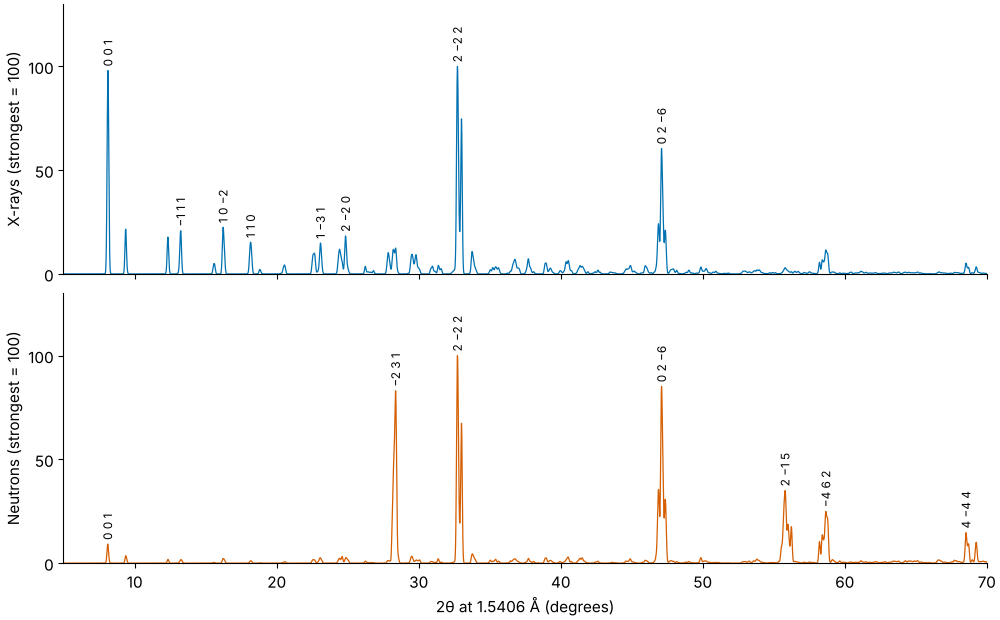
The calculated powder pattern of ordering F1-1, ordering F1-172 and ordering F1-357, added by their weights as separate crystallites, for X-rays (top) and neutrons (bottom). Lines are given a full width of 0.12°, and some strong peaks are labelled, in the conventional cell of ordering F1-1, by the reflection that adds the most at their top. Every ordering is drawn in its static cell, since not all have an expansion.

### Ordering F1-1

DFT's static cell, in P1, has a = 7.745, b = 12.139 and c = 12.194 Å, with α = 101.8°, β = 108.4° and γ = 108.4°. The thermal strain comes from the learned potential's phonons in twelve strained cells. To first order it is the elastic compliance times Σ E·γ/V, where E is a mode's energy with its zero-point part, γ its Grüneisen tensor and V the volume. At 300 K that gives 0.49%, 1.36% and 1.28% along a, b and c. The cell then has a = 7.783, b = 12.304 and c = 12.350 Å, with α = 101.6°, β = 108.1° and γ = 108.6°, which is 3.4% larger in volume. The fractional coordinates are left as DFT's.

#### Thermal motion

An atom of mass m has U = Σ E·e·e*/(m·ω²), averaged over the mesh's wave vectors and summed over the branches, where E is a mode's energy with its zero-point part and e the atom's part of its eigenvector. These come from the learned potential's harmonic phonons, on a mesh of 10×6×6. A finite mesh misses a little of the longest waves' motion. At 300 K the distinct sites have the following, in Å², with B = 8π²U for the mean.

| Element and Wyckoff letter | x | y | z | Least U | Middle | Greatest | Mean U | B |
| --- | --- | --- | --- | --- | --- | --- | --- | --- |
| Li a | 0.3284 | 0.8633 | 0.0470 | 0.0297 | 0.0432 | 0.0934 | 0.0554 | 4.37 |
| Li a | 0.4964 | 0.1206 | 0.5997 | 0.0340 | 0.0384 | 0.0448 | 0.0391 | 3.08 |
| Li a | 0.3300 | 0.1205 | 0.2752 | 0.0329 | 0.0408 | 0.0470 | 0.0403 | 3.18 |
| Li a | 0.3345 | 0.3690 | 0.5329 | 0.0343 | 0.0381 | 0.0620 | 0.0448 | 3.54 |
| Li a | 0.1784 | 0.3710 | 0.2234 | 0.0342 | 0.0351 | 0.0452 | 0.0382 | 3.01 |
| Na a | 0.9988 | 0.6151 | 0.1123 | 0.0181 | 0.0193 | 0.0270 | 0.0215 | 1.69 |
| Na a | 0.8400 | 0.6217 | 0.7891 | 0.0177 | 0.0193 | 0.0289 | 0.0219 | 1.73 |
| Na a | 0.4951 | 0.8668 | 0.3639 | 0.0188 | 0.0206 | 0.0212 | 0.0202 | 1.59 |
| Na a | 0.8453 | 0.8785 | 0.0358 | 0.0188 | 0.0223 | 0.0251 | 0.0221 | 1.74 |
| Na a | 0.1739 | 0.6241 | 0.4536 | 0.0184 | 0.0189 | 0.0218 | 0.0197 | 1.55 |
| Na a | 0.4946 | 0.6147 | 0.1102 | 0.0187 | 0.0196 | 0.0250 | 0.0211 | 1.67 |
| Na a | 0.6818 | 0.8803 | 0.7111 | 0.0219 | 0.0244 | 0.0259 | 0.0241 | 1.90 |
| Na a | 0.0005 | 0.8722 | 0.3646 | 0.0201 | 0.0205 | 0.0213 | 0.0207 | 1.63 |
| Na a | 0.3405 | 0.6242 | 0.7916 | 0.0181 | 0.0195 | 0.0260 | 0.0212 | 1.67 |
| Na a | 0.6658 | 0.6161 | 0.4503 | 0.0182 | 0.0190 | 0.0211 | 0.0194 | 1.53 |
| Na a | 0.8360 | 0.1197 | 0.2824 | 0.0182 | 0.0213 | 0.0257 | 0.0217 | 1.71 |
| Na a | 0.8349 | 0.3666 | 0.5323 | 0.0189 | 0.0207 | 0.0248 | 0.0214 | 1.69 |
| Na a | 0.6610 | 0.3602 | 0.1975 | 0.0212 | 0.0234 | 0.0266 | 0.0238 | 1.88 |
| Cl a | 0.6735 | 0.6234 | 0.9525 | 0.0156 | 0.0160 | 0.0275 | 0.0197 | 1.56 |
| Cl a | 0.6615 | 0.8705 | 0.1977 | 0.0162 | 0.0167 | 0.0199 | 0.0176 | 1.39 |
| Cl a | 0.1761 | 0.8789 | 0.2014 | 0.0153 | 0.0179 | 0.0204 | 0.0179 | 1.41 |
| Cl a | 0.1807 | 0.6393 | 0.9579 | 0.0155 | 0.0159 | 0.0271 | 0.0195 | 1.54 |
| Cl a | 0.8341 | 0.6173 | 0.2837 | 0.0160 | 0.0164 | 0.0179 | 0.0168 | 1.32 |
| Cl a | 0.3411 | 0.8829 | 0.5398 | 0.0169 | 0.0189 | 0.0205 | 0.0187 | 1.48 |
| Cl a | 0.8311 | 0.8717 | 0.5317 | 0.0182 | 0.0185 | 0.0200 | 0.0189 | 1.49 |
| Cl a | 0.3296 | 0.6088 | 0.2814 | 0.0149 | 0.0159 | 0.0199 | 0.0169 | 1.33 |
| Cl a | 0.5036 | 0.6201 | 0.6187 | 0.0150 | 0.0161 | 0.0281 | 0.0197 | 1.56 |
| Cl a | 0.5090 | 0.8804 | 0.8780 | 0.0188 | 0.0221 | 0.0299 | 0.0236 | 1.86 |
| Cl a | 0.0258 | 0.8805 | 0.8740 | 0.0191 | 0.0230 | 0.0330 | 0.0250 | 1.97 |
| Cl a | 0.0005 | 0.6166 | 0.6163 | 0.0160 | 0.0163 | 0.0185 | 0.0169 | 1.34 |
| Cl a | 0.6442 | 0.1191 | 0.4431 | 0.0154 | 0.0185 | 0.0211 | 0.0184 | 1.45 |
| Cl a | 0.1836 | 0.3751 | 0.6889 | 0.0185 | 0.0217 | 0.0273 | 0.0225 | 1.78 |
| Cl a | 0.6422 | 0.3640 | 0.6834 | 0.0159 | 0.0231 | 0.0246 | 0.0212 | 1.67 |
| Cl a | 0.1820 | 0.1267 | 0.4525 | 0.0178 | 0.0180 | 0.0244 | 0.0200 | 1.58 |
| Cl a | 0.8183 | 0.1287 | 0.7672 | 0.0191 | 0.0246 | 0.0302 | 0.0247 | 1.95 |
| Cl a | 0.3258 | 0.3613 | 0.0332 | 0.0206 | 0.0265 | 0.0338 | 0.0270 | 2.13 |
| Cl a | 0.8567 | 0.3625 | 0.0487 | 0.0163 | 0.0233 | 0.0276 | 0.0224 | 1.77 |
| Cl a | 0.3713 | 0.1397 | 0.7851 | 0.0178 | 0.0283 | 0.0310 | 0.0257 | 2.03 |
| Cl a | 0.4899 | 0.1088 | 0.1217 | 0.0187 | 0.0212 | 0.0234 | 0.0211 | 1.67 |
| Cl a | 0.4850 | 0.3617 | 0.3655 | 0.0170 | 0.0179 | 0.0198 | 0.0182 | 1.44 |
| Cl a | 0.0176 | 0.3703 | 0.3705 | 0.0157 | 0.0171 | 0.0201 | 0.0176 | 1.39 |
| Cl a | 0.0281 | 0.1337 | 0.1276 | 0.0192 | 0.0204 | 0.0229 | 0.0208 | 1.65 |
| Cu a | 0.2967 | 0.3064 | 0.8399 | 0.0227 | 0.0696 | 0.0931 | 0.0618 | 4.88 |
| Cu a | 0.4138 | 0.0397 | 0.9185 | 0.0201 | 0.0461 | 0.2354 | 0.1005 | 7.94 |
| Cu a | 0.0080 | 0.2001 | 0.9656 | 0.0197 | 0.0957 | 0.1256 | 0.0804 | 6.35 |
| Cu a | 0.6873 | 0.3345 | 0.8587 | 0.0164 | 0.0909 | 0.1040 | 0.0704 | 5.56 |
| Ag a | 0.1559 | 0.8652 | 0.6942 | 0.0239 | 0.0269 | 0.0380 | 0.0296 | 2.34 |
| Ag a | 0.9933 | 0.1211 | 0.6101 | 0.0216 | 0.0326 | 0.0374 | 0.0305 | 2.41 |

| T (K) | Mean U of Li | Mean U of Na | Mean U of Cl | Mean U of Cu | Mean U of Ag |
| --- | --- | --- | --- | --- | --- |
| 0 | 0.0132 | 0.0052 | 0.0040 | 0.0059 | 0.0030 |
| 100 | 0.0189 | 0.0086 | 0.0077 | 0.0266 | 0.0103 |
| 200 | 0.0306 | 0.0148 | 0.0139 | 0.0524 | 0.0201 |
| 300 | 0.0435 | 0.0214 | 0.0204 | 0.0783 | 0.0301 |
| 400 | 0.0570 | 0.0283 | 0.0270 | 0.1043 | 0.0400 |
| 600 | 0.0842 | 0.0420 | 0.0403 | 0.1562 | 0.0599 |
| 900 | 0.1255 | 0.0628 | 0.0603 | 0.2343 | 0.0899 |

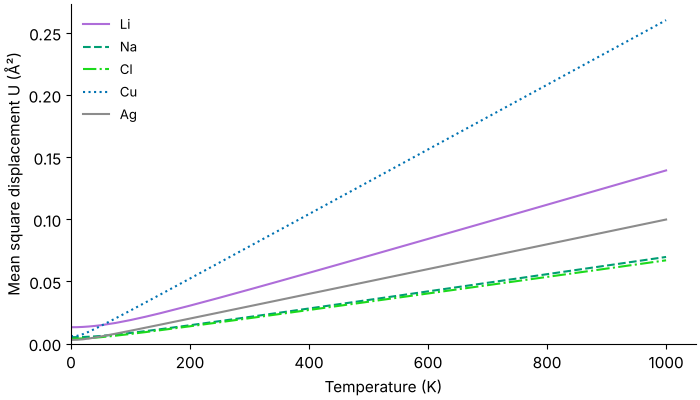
The harmonic mean square displacement along one direction in ordering F1-1, averaged over directions and over each element's atoms. What remains at 0 K is zero-point motion.

#### The strongest X-ray line, worked through

For 0 4 0, d = 2.7501 Å, so 2θ = 32.53° and sin θ/λ = 0.1818 per Å. Each element's sum is over its atoms in the calculated cell of 48, and holds their phases and thermal factors.

| Element | f (electrons) | Sum, real part | Imaginary part |
| --- | --- | --- | --- |
| Li | 1.79 | −4.435 | 0.688 |
| Na | 8.59 | −12.029 | 1.525 |
| Cl | 12.55 | −22.064 | 1.368 |
| Cu | 24.20 | 0.386 | 1.451 |
| Ag | 39.25 | −1.830 | 0.315 |

Adding f times each sum gives |F| = 457.6 electrons. The line's strength is |F|² times the number of equivalent reflections, 2, times the Lorentz and polarisation factor (1 + cos²2θ)/(sin²θ·cos θ) = 22.7. Neutrons have the same form without the factor 1 + cos²2θ.

#### Lines

From 2θ = 3.1° to 70°, 199 distinct reflections reach 1% of the strongest for X-rays or for neutrons. These are the 150 strongest. Reflections that overlap are listed apart.

| h k l | d (Å) | 2θ (°) | Equivalents | X-ray F (electrons) | X-ray strength (strongest = 100) | Neutron F (fm) | Neutron strength (strongest = 100) |
| --- | --- | --- | --- | --- | --- | --- | --- |
| 0 0 1 | 11.0699 | 7.98 | 2 | 104.4 | 94.0 | 21.2 | 10.7 |
| 0 1 0 | 11.0005 | 8.03 | 2 | 73.1 | 45.5 | 6.9 | 1.1 |
| 0 1 −1 | 9.5507 | 9.25 | 2 | 84.5 | 45.7 | 19.1 | 6.5 |
| 1 −1 0 | 7.2174 | 12.25 | 2 | 26.2 | 2.5 | 2.5 | 0.1 |
| 1 0 −1 | 7.1972 | 12.29 | 2 | 86.9 | 27.2 | 17.1 | 2.9 |
| 0 1 1 | 6.7596 | 13.09 | 2 | 12.8 | 0.5 | 15.6 | 2.2 |
| 1 0 0 | 6.7509 | 13.10 | 2 | 54.5 | 9.4 | 7.3 | 0.5 |
| −1 1 1 | 6.7388 | 13.13 | 2 | 54.1 | 9.3 | 7.5 | 0.5 |
| 0 1 −2 | 5.7751 | 15.33 | 2 | 32.5 | 2.4 | 10.2 | 0.7 |
| 0 2 −1 | 5.7455 | 15.41 | 2 | 35.3 | 2.8 | 4.7 | 0.1 |
| 1 −2 0 | 5.5065 | 16.08 | 2 | 55.7 | 6.5 | 7.6 | 0.3 |
| 1 0 −2 | 5.5058 | 16.08 | 2 | 97.6 | 19.9 | 16.3 | 1.6 |
| 0 2 0 | 5.5002 | 16.10 | 2 | 36.3 | 2.7 | 10.7 | 0.7 |
| 1 1 −1 | 5.4951 | 16.12 | 2 | 66.8 | 9.3 | 8.5 | 0.4 |
| 1 −2 1 | 4.9377 | 17.95 | 2 | 54.3 | 4.9 | 10.2 | 0.5 |
| −1 1 2 | 4.9287 | 17.98 | 2 | 70.2 | 8.2 | 13.1 | 0.8 |
| 1 1 0 | 4.9257 | 17.99 | 2 | 70.0 | 8.1 | 9.5 | 0.4 |
| 0 2 −2 | 4.7753 | 18.57 | 2 | 46.2 | 3.3 | 5.9 | 0.2 |
| 0 1 2 | 4.3926 | 20.20 | 2 | 62.6 | 5.1 | 11.7 | 0.5 |
| 0 2 1 | 4.3795 | 20.26 | 2 | 50.5 | 3.3 | 19.0 | 1.4 |
| 1 0 −3 | 3.9843 | 22.29 | 2 | 97.4 | 10.1 | 22.9 | 1.6 |
| 1 −3 0 | 3.9750 | 22.35 | 2 | 117.0 | 14.5 | 30.7 | 2.9 |
| 1 2 −1 | 3.9698 | 22.38 | 2 | 55.1 | 3.2 | 14.3 | 0.6 |
| 1 1 1 | 3.9033 | 22.76 | 2 | 52.0 | 2.8 | 10.7 | 0.3 |
| 1 −3 1 | 3.8965 | 22.80 | 2 | 129.3 | 17.0 | 26.5 | 2.1 |
| 1 1 −3 | 3.8960 | 22.81 | 2 | 42.6 | 1.8 | 18.2 | 1.0 |
| 0 3 −1 | 3.8880 | 22.85 | 2 | 82.8 | 6.9 | 21.3 | 1.4 |
| 1 2 −2 | 3.8861 | 22.87 | 2 | 54.1 | 3.0 | 19.1 | 1.1 |
| 0 3 −2 | 3.6699 | 24.23 | 2 | 109.4 | 10.7 | 24.2 | 1.6 |
| −2 2 1 | 3.6692 | 24.24 | 2 | 98.1 | 8.6 | 28.8 | 2.2 |
| 2 0 −1 | 3.6678 | 24.25 | 2 | 64.7 | 3.7 | 25.2 | 1.7 |
| 0 3 0 | 3.6668 | 24.25 | 2 | 64.1 | 3.7 | 40.9 | 4.4 |
| 1 0 2 | 3.6231 | 24.55 | 2 | 64.5 | 3.6 | 28.3 | 2.1 |
| −1 1 3 | 3.6124 | 24.62 | 2 | 51.3 | 2.3 | 29.7 | 2.3 |
| 2 −2 0 | 3.6087 | 24.65 | 2 | 124.9 | 13.5 | 21.5 | 1.2 |
| 2 0 −2 | 3.5986 | 24.72 | 2 | 113.4 | 11.0 | 19.0 | 0.9 |
| 1 −3 2 | 3.4348 | 25.92 | 2 | 80.8 | 5.1 | 24.0 | 1.3 |
| 1 2 −3 | 3.4240 | 26.00 | 2 | 62.6 | 3.0 | 13.6 | 0.4 |
| 0 2 2 | 3.3798 | 26.35 | 2 | 70.9 | 3.8 | 16.5 | 0.6 |
| 2 −2 1 | 3.2339 | 27.56 | 2 | 80.9 | 4.5 | 19.4 | 0.8 |
| 2 −3 0 | 3.2260 | 27.63 | 2 | 111.2 | 8.4 | 21.2 | 0.9 |
| 2 0 −3 | 3.2203 | 27.68 | 2 | 110.5 | 8.2 | 21.2 | 0.9 |
| 2 1 −2 | 3.2178 | 27.70 | 2 | 75.4 | 3.8 | 14.8 | 0.5 |
| 0 1 3 | 3.1929 | 27.92 | 2 | 67.7 | 3.0 | 152.4 | 47.2 |
| 0 3 −3 | 3.1836 | 28.00 | 2 | 56.2 | 2.1 | 151.3 | 46.2 |
| 0 3 1 | 3.1795 | 28.04 | 2 | 49.6 | 1.6 | 16.6 | 0.6 |
| −2 3 1 | 3.1776 | 28.06 | 2 | 140.5 | 13.0 | 179.8 | 65.0 |
| 2 1 −1 | 3.1757 | 28.08 | 2 | 154.0 | 15.5 | 182.9 | 67.3 |
| 1 −2 3 | 3.0708 | 29.06 | 2 | 107.9 | 7.1 | 36.5 | 2.5 |
| 1 1 2 | 3.0661 | 29.10 | 2 | 116.7 | 8.3 | 36.4 | 2.5 |
| 1 2 1 | 3.0586 | 29.17 | 2 | 59.1 | 2.1 | 20.8 | 0.8 |
| −1 3 2 | 3.0556 | 29.20 | 2 | 53.6 | 1.7 | 9.7 | 0.2 |
| 1 −4 1 | 3.0537 | 29.22 | 2 | 94.9 | 5.4 | 21.3 | 0.8 |
| 2 −3 1 | 3.0225 | 29.53 | 2 | 104.6 | 6.4 | 19.3 | 0.7 |
| 1 −4 0 | 3.0134 | 29.62 | 2 | 83.2 | 4.0 | 42.9 | 3.3 |
| 1 3 −1 | 3.0107 | 29.65 | 2 | 60.3 | 2.1 | 23.7 | 1.0 |
| 2 1 −3 | 3.0107 | 29.65 | 2 | 109.9 | 7.0 | 14.5 | 0.4 |
| 2 1 0 | 2.9105 | 30.69 | 2 | 93.0 | 4.7 | 23.3 | 0.9 |
| 0 4 −1 | 2.9045 | 30.76 | 2 | 57.9 | 1.8 | 21.5 | 0.8 |
| 1 −3 3 | 2.8870 | 30.95 | 2 | 61.6 | 2.0 | 35.7 | 2.1 |
| 1 2 −4 | 2.8783 | 31.05 | 2 | 58.5 | 1.8 | 18.9 | 0.6 |
| 1 3 −3 | 2.8719 | 31.12 | 2 | 77.0 | 3.1 | 22.8 | 0.9 |
| 1 0 3 | 2.7975 | 31.97 | 2 | 57.9 | 1.7 | 14.2 | 0.3 |
| −1 1 4 | 2.7905 | 32.05 | 2 | 68.9 | 2.3 | 20.1 | 0.6 |
| −1 4 1 | 2.7806 | 32.17 | 2 | 69.5 | 2.4 | 25.4 | 1.0 |
| 1 3 0 | 2.7805 | 32.17 | 2 | 61.1 | 1.8 | 15.8 | 0.4 |
| 0 0 4 | 2.7675 | 32.32 | 2 | 66.7 | 2.2 | 26.9 | 1.1 |
| 2 −2 2 | 2.7652 | 32.35 | 2 | 400.9 | 77.7 | 239.6 | 88.4 |
| 2 0 −4 | 2.7529 | 32.50 | 2 | 415.4 | 82.6 | 245.6 | 92.1 |
| 0 4 0 | 2.7501 | 32.53 | 2 | 457.6 | 100.0 | 256.2 | 100.0 |
| 2 −1 2 | 2.6829 | 33.37 | 2 | 119.7 | 6.5 | 42.8 | 2.7 |
| 2 −3 2 | 2.6807 | 33.40 | 2 | 61.5 | 1.7 | 30.8 | 1.4 |
| 0 3 −4 | 2.6783 | 33.43 | 2 | 77.8 | 2.7 | 38.9 | 2.2 |
| −2 1 4 | 2.6722 | 33.51 | 2 | 62.0 | 1.7 | 26.2 | 1.0 |
| −2 4 1 | 2.6695 | 33.54 | 2 | 61.5 | 1.7 | 36.3 | 1.9 |
| 2 1 −4 | 2.6689 | 33.55 | 2 | 94.3 | 4.0 | 35.4 | 1.8 |
| 2 2 −1 | 2.6678 | 33.56 | 2 | 93.5 | 3.9 | 38.7 | 2.1 |
| 1 3 −4 | 2.5718 | 34.86 | 2 | 105.5 | 4.6 | 31.0 | 1.3 |
| 1 2 2 | 2.5557 | 35.08 | 2 | 88.7 | 3.2 | 38.9 | 2.0 |
| 2 1 1 | 2.5543 | 35.10 | 2 | 77.5 | 2.4 | 10.2 | 0.1 |
| −3 2 2 | 2.5467 | 35.21 | 2 | 107.7 | 4.7 | 51.8 | 3.5 |
| 0 1 4 | 2.4947 | 35.97 | 2 | 99.3 | 3.8 | 34.2 | 1.5 |
| 0 4 1 | 2.4828 | 36.15 | 2 | 86.5 | 2.8 | 11.7 | 0.2 |
| 1 −2 4 | 2.4765 | 36.24 | 2 | 76.5 | 2.2 | 16.0 | 0.3 |
| 1 1 3 | 2.4736 | 36.29 | 2 | 89.4 | 3.0 | 37.5 | 1.7 |
| 2 2 0 | 2.4629 | 36.45 | 2 | 95.3 | 3.4 | 20.5 | 0.5 |
| −1 4 2 | 2.4629 | 36.45 | 2 | 105.1 | 4.1 | 26.3 | 0.9 |
| −3 3 1 | 2.4624 | 36.46 | 2 | 85.7 | 2.7 | 31.3 | 1.2 |
| −2 4 2 | 2.4614 | 36.47 | 2 | 68.1 | 1.7 | 16.6 | 0.3 |
| 1 −3 4 | 2.4146 | 37.21 | 2 | 71.7 | 1.8 | 18.0 | 0.4 |
| −3 3 2 | 2.4015 | 37.42 | 2 | 131.0 | 6.0 | 45.6 | 2.4 |
| −3 2 3 | 2.4007 | 37.43 | 2 | 88.6 | 2.8 | 23.4 | 0.6 |
| 1 4 −3 | 2.3993 | 37.45 | 2 | 69.0 | 1.7 | 20.1 | 0.5 |
| 1 4 −1 | 2.3993 | 37.45 | 2 | 74.5 | 1.9 | 13.9 | 0.2 |
| 3 0 −3 | 2.3991 | 37.46 | 2 | 69.8 | 1.7 | 12.5 | 0.2 |
| 0 4 −4 | 2.3877 | 37.64 | 2 | 80.0 | 2.2 | 38.2 | 1.7 |
| 2 −2 3 | 2.3424 | 38.40 | 2 | 126.2 | 5.3 | 42.4 | 2.0 |
| 0 2 −5 | 2.3411 | 38.42 | 2 | 95.6 | 3.0 | 32.2 | 1.2 |
| 2 0 −5 | 2.3325 | 38.57 | 2 | 92.5 | 2.8 | 35.7 | 1.4 |
| 0 1 −5 | 2.3252 | 38.69 | 2 | 90.2 | 2.7 | 34.6 | 1.3 |
| 2 −1 3 | 2.2596 | 39.86 | 2 | 128.7 | 5.1 | 36.1 | 1.4 |
| −1 1 5 | 2.2558 | 39.93 | 2 | 111.8 | 3.8 | 29.6 | 0.9 |
| −2 1 5 | 2.2510 | 40.02 | 2 | 108.7 | 3.6 | 32.3 | 1.1 |
| 1 4 −4 | 2.2462 | 40.11 | 2 | 83.8 | 2.1 | 43.8 | 2.0 |
| 3 0 −4 | 2.2446 | 40.14 | 2 | 74.2 | 1.7 | 12.2 | 0.2 |
| 2 −5 2 | 2.2060 | 40.88 | 2 | 75.8 | 1.7 | 37.2 | 1.4 |
| 2 2 1 | 2.2057 | 40.88 | 2 | 94.6 | 2.6 | 33.8 | 1.1 |
| 2 3 −4 | 2.1987 | 41.02 | 2 | 82.0 | 1.9 | 38.7 | 1.5 |
| 0 4 2 | 2.1897 | 41.19 | 2 | 94.1 | 2.5 | 20.6 | 0.4 |
| 3 1 −1 | 2.1870 | 41.25 | 2 | 123.6 | 4.3 | 62.9 | 3.9 |
| 1 2 3 | 2.1536 | 41.92 | 2 | 92.5 | 2.3 | 40.0 | 1.5 |
| −1 4 3 | 2.1481 | 42.03 | 2 | 84.4 | 1.9 | 19.5 | 0.4 |
| −1 2 5 | 2.0515 | 44.11 | 2 | 88.2 | 1.9 | 30.5 | 0.8 |
| 3 1 0 | 2.0465 | 44.22 | 2 | 102.4 | 2.5 | 37.2 | 1.2 |
| 2 3 −5 | 2.0315 | 44.57 | 2 | 89.8 | 1.9 | 28.5 | 0.7 |
| 3 2 −2 | 2.0303 | 44.59 | 2 | 64.0 | 1.0 | 49.6 | 2.1 |
| 2 −2 4 | 1.9998 | 45.31 | 2 | 108.1 | 2.7 | 32.6 | 0.9 |
| 2 0 −6 | 1.9922 | 45.49 | 2 | 109.6 | 2.7 | 36.1 | 1.1 |
| 1 −6 3 | 1.9577 | 46.34 | 2 | 86.3 | 1.6 | 29.5 | 0.7 |
| 0 2 −6 | 1.9563 | 46.38 | 2 | 445.2 | 43.1 | 272.9 | 59.9 |
| 3 2 −1 | 1.9558 | 46.39 | 2 | 108.7 | 2.6 | 47.3 | 1.8 |
| 2 2 2 | 1.9517 | 46.49 | 2 | 356.6 | 27.5 | 236.4 | 44.8 |
| 2 −6 2 | 1.9483 | 46.58 | 2 | 384.9 | 31.9 | 248.3 | 49.3 |
| −2 4 4 | 1.9482 | 46.58 | 2 | 382.2 | 31.5 | 249.8 | 49.9 |
| −4 2 2 | 1.9456 | 46.65 | 2 | 375.4 | 30.3 | 245.1 | 47.9 |
| 2 4 −4 | 1.9431 | 46.71 | 2 | 360.0 | 27.8 | 237.5 | 44.9 |
| −2 1 6 | 1.9210 | 47.28 | 2 | 94.5 | 1.9 | 35.2 | 1.0 |
| −1 1 6 | 1.8866 | 48.20 | 2 | 102.1 | 2.1 | 37.7 | 1.1 |
| 2 4 −5 | 1.8415 | 49.45 | 2 | 94.7 | 1.7 | 43.3 | 1.4 |
| 2 −1 5 | 1.6697 | 54.95 | 2 | 102.4 | 1.6 | 161.3 | 15.8 |
| 2 −5 5 | 1.6673 | 55.03 | 2 | 83.7 | 1.0 | 153.0 | 14.2 |
| −2 1 7 | 1.6645 | 55.13 | 2 | 82.4 | 1.0 | 157.3 | 15.0 |
| 4 −1 1 | 1.6639 | 55.15 | 2 | 46.7 | 0.3 | 139.0 | 11.7 |
| 4 −5 1 | 1.6631 | 55.18 | 2 | 52.9 | 0.4 | 143.5 | 12.4 |
| 0 5 3 | 1.6622 | 55.22 | 2 | 91.5 | 1.2 | 156.7 | 14.8 |
| 2 3 −7 | 1.6616 | 55.24 | 2 | 82.0 | 1.0 | 154.8 | 14.4 |
| −4 3 5 | 1.6590 | 55.33 | 2 | 57.2 | 0.5 | 148.3 | 13.2 |
| −2 7 1 | 1.6589 | 55.33 | 2 | 40.8 | 0.2 | 137.8 | 11.4 |
| 0 7 −3 | 1.6582 | 55.36 | 2 | 85.8 | 1.1 | 152.4 | 13.9 |
| 2 5 −1 | 1.6581 | 55.36 | 2 | 34.4 | 0.2 | 133.4 | 10.7 |
| 4 1 −5 | 1.6572 | 55.40 | 2 | 54.2 | 0.4 | 143.8 | 12.4 |
| 0 2 6 | 1.5965 | 57.70 | 2 | 304.7 | 12.3 | 227.9 | 29.2 |
| 0 6 −6 | 1.5918 | 57.88 | 2 | 300.9 | 11.9 | 224.2 | 28.1 |
| −4 6 2 | 1.5888 | 58.00 | 2 | 306.6 | 12.3 | 228.0 | 29.0 |
| 4 2 −2 | 1.5879 | 58.04 | 2 | 299.5 | 11.7 | 219.3 | 26.8 |
| 0 7 0 | 1.5715 | 58.70 | 2 | 75.9 | 0.7 | 58.2 | 1.9 |
| 3 −1 5 | 1.3984 | 66.85 | 2 | 92.2 | 0.8 | 65.1 | 1.9 |
| 4 −4 4 | 1.3826 | 67.71 | 2 | 270.4 | 6.8 | 215.9 | 20.8 |
| 4 0 −8 | 1.3764 | 68.06 | 2 | 263.5 | 6.4 | 216.7 | 20.7 |
| 0 8 0 | 1.3751 | 68.14 | 2 | 237.5 | 5.2 | 196.2 | 17.0 |

### Ordering F1-172

DFT's static cell, in P1, has a = 7.754, b = 12.103 and c = 12.203 Å, with α = 66.6°, β = 71.6° and γ = 71.8°. The thermal strain comes from the learned potential's phonons in twelve strained cells. To first order it is the elastic compliance times Σ E·γ/V, where E is a mode's energy with its zero-point part, γ its Grüneisen tensor and V the volume. At 300 K that gives 1.47%, 1.06% and 1.05% along a, b and c. The cell then has a = 7.868, b = 12.231 and c = 12.332 Å, with α = 66.7°, β = 71.0° and γ = 72.4°, which is 3.7% larger in volume. The fractional coordinates are left as DFT's.

#### Thermal motion

An atom of mass m has U = Σ E·e·e*/(m·ω²), averaged over the mesh's wave vectors and summed over the branches, where E is a mode's energy with its zero-point part and e the atom's part of its eigenvector. These come from the learned potential's harmonic phonons, on a mesh of 10×6×6. A finite mesh misses a little of the longest waves' motion. At 300 K the distinct sites have the following, in Å², with B = 8π²U for the mean.

| Element and Wyckoff letter | x | y | z | Least U | Middle | Greatest | Mean U | B |
| --- | --- | --- | --- | --- | --- | --- | --- | --- |
| Li a | 0.7113 | 0.8705 | 0.9503 | 0.0349 | 0.0505 | 0.0584 | 0.0479 | 3.78 |
| Li a | 0.9515 | 0.1192 | 0.7104 | 0.0299 | 0.0416 | 0.0454 | 0.0390 | 3.08 |
| Li a | 0.8689 | 0.8685 | 0.6389 | 0.0357 | 0.0398 | 0.0614 | 0.0457 | 3.61 |
| Li a | 0.7046 | 0.3715 | 0.4741 | 0.0340 | 0.0381 | 0.0662 | 0.0461 | 3.64 |
| Li a | 0.5230 | 0.3648 | 0.8078 | 0.0371 | 0.0476 | 0.0575 | 0.0474 | 3.74 |
| Na a | 0.1920 | 0.3703 | 0.4666 | 0.0201 | 0.0219 | 0.0268 | 0.0229 | 1.81 |
| Na a | 0.0362 | 0.3739 | 0.7980 | 0.0223 | 0.0229 | 0.0250 | 0.0234 | 1.85 |
| Na a | 0.1141 | 0.6167 | 0.8917 | 0.0191 | 0.0202 | 0.0337 | 0.0243 | 1.92 |
| Na a | 0.9496 | 0.6232 | 0.2110 | 0.0183 | 0.0198 | 0.0295 | 0.0226 | 1.78 |
| Na a | 0.2840 | 0.6190 | 0.5521 | 0.0186 | 0.0195 | 0.0202 | 0.0194 | 1.54 |
| Na a | 0.6161 | 0.6184 | 0.8881 | 0.0190 | 0.0204 | 0.0243 | 0.0212 | 1.68 |
| Na a | 0.0366 | 0.8746 | 0.3003 | 0.0213 | 0.0235 | 0.0271 | 0.0240 | 1.89 |
| Na a | 0.3632 | 0.8673 | 0.6426 | 0.0209 | 0.0216 | 0.0232 | 0.0219 | 1.73 |
| Na a | 0.4535 | 0.6298 | 0.2116 | 0.0183 | 0.0201 | 0.0290 | 0.0225 | 1.77 |
| Na a | 0.7821 | 0.6176 | 0.5545 | 0.0191 | 0.0195 | 0.0216 | 0.0201 | 1.58 |
| Na a | 0.4527 | 0.1217 | 0.7159 | 0.0192 | 0.0204 | 0.0240 | 0.0212 | 1.68 |
| Na a | 0.5250 | 0.8734 | 0.3142 | 0.0220 | 0.0235 | 0.0243 | 0.0232 | 1.84 |
| Na a | 0.6168 | 0.1207 | 0.3927 | 0.0207 | 0.0240 | 0.0271 | 0.0239 | 1.89 |
| Cl a | 0.2799 | 0.6350 | 0.0482 | 0.0162 | 0.0174 | 0.0291 | 0.0209 | 1.65 |
| Cl a | 0.5547 | 0.8733 | 0.7954 | 0.0164 | 0.0197 | 0.0225 | 0.0195 | 1.54 |
| Cl a | 0.0156 | 0.8812 | 0.7957 | 0.0183 | 0.0202 | 0.0241 | 0.0209 | 1.65 |
| Cl a | 0.7738 | 0.6459 | 0.0423 | 0.0153 | 0.0169 | 0.0297 | 0.0206 | 1.63 |
| Cl a | 0.4493 | 0.6126 | 0.7224 | 0.0159 | 0.0163 | 0.0230 | 0.0184 | 1.45 |
| Cl a | 0.1860 | 0.8713 | 0.4759 | 0.0182 | 0.0185 | 0.0232 | 0.0200 | 1.58 |
| Cl a | 0.7056 | 0.8721 | 0.4761 | 0.0177 | 0.0188 | 0.0225 | 0.0197 | 1.55 |
| Cl a | 0.9484 | 0.6295 | 0.7148 | 0.0155 | 0.0164 | 0.0208 | 0.0176 | 1.39 |
| Cl a | 0.1165 | 0.6238 | 0.3809 | 0.0165 | 0.0171 | 0.0179 | 0.0172 | 1.35 |
| Cl a | 0.3752 | 0.8963 | 0.1247 | 0.0194 | 0.0229 | 0.0373 | 0.0265 | 2.10 |
| Cl a | 0.8448 | 0.8800 | 0.1348 | 0.0208 | 0.0234 | 0.0320 | 0.0254 | 2.01 |
| Cl a | 0.6178 | 0.6192 | 0.3861 | 0.0151 | 0.0163 | 0.0232 | 0.0182 | 1.44 |
| Cl a | 0.7919 | 0.1214 | 0.5538 | 0.0171 | 0.0183 | 0.0358 | 0.0237 | 1.87 |
| Cl a | 0.5388 | 0.3726 | 0.3144 | 0.0162 | 0.0201 | 0.0335 | 0.0233 | 1.84 |
| Cl a | 0.0042 | 0.3752 | 0.3048 | 0.0178 | 0.0216 | 0.0332 | 0.0242 | 1.91 |
| Cl a | 0.2749 | 0.1201 | 0.5566 | 0.0172 | 0.0199 | 0.0205 | 0.0192 | 1.52 |
| Cl a | 0.9292 | 0.1304 | 0.1979 | 0.0196 | 0.0294 | 0.0339 | 0.0277 | 2.18 |
| Cl a | 0.6978 | 0.3678 | 0.9496 | 0.0159 | 0.0270 | 0.0288 | 0.0239 | 1.89 |
| Cl a | 0.2107 | 0.3639 | 0.9620 | 0.0185 | 0.0284 | 0.0320 | 0.0263 | 2.08 |
| Cl a | 0.4386 | 0.1320 | 0.2259 | 0.0174 | 0.0288 | 0.0323 | 0.0262 | 2.07 |
| Cl a | 0.6321 | 0.1227 | 0.8696 | 0.0162 | 0.0224 | 0.0354 | 0.0247 | 1.95 |
| Cl a | 0.8551 | 0.3641 | 0.6331 | 0.0179 | 0.0186 | 0.0209 | 0.0191 | 1.51 |
| Cl a | 0.3825 | 0.3706 | 0.6312 | 0.0156 | 0.0186 | 0.0218 | 0.0187 | 1.47 |
| Cl a | 0.1057 | 0.1265 | 0.8594 | 0.0166 | 0.0213 | 0.0237 | 0.0205 | 1.62 |
| Cu a | 0.6380 | 0.3521 | 0.1372 | 0.0162 | 0.0746 | 0.1456 | 0.0788 | 6.22 |
| Cu a | 0.4934 | 0.0855 | 0.0617 | 0.0163 | 0.0587 | 0.1042 | 0.0597 | 4.72 |
| Cu a | 0.9460 | 0.0563 | 0.0475 | 0.0187 | 0.0508 | 0.0692 | 0.0462 | 3.65 |
| Cu a | 0.0591 | 0.2941 | 0.1576 | 0.0176 | 0.0836 | 0.4699 | 0.1904 | 15.03 |
| Ag a | 0.1125 | 0.1207 | 0.3839 | 0.0241 | 0.0286 | 0.0521 | 0.0349 | 2.76 |
| Ag a | 0.2142 | 0.8752 | 0.9616 | 0.0238 | 0.0316 | 0.0495 | 0.0350 | 2.76 |

| T (K) | Mean U of Li | Mean U of Na | Mean U of Cl | Mean U of Cu | Mean U of Ag |
| --- | --- | --- | --- | --- | --- |
| 0 | 0.0135 | 0.0052 | 0.0041 | 0.0061 | 0.0032 |
| 100 | 0.0195 | 0.0089 | 0.0082 | 0.0318 | 0.0120 |
| 200 | 0.0317 | 0.0154 | 0.0148 | 0.0627 | 0.0234 |
| 300 | 0.0452 | 0.0224 | 0.0218 | 0.0938 | 0.0350 |
| 400 | 0.0592 | 0.0295 | 0.0288 | 0.1249 | 0.0465 |
| 600 | 0.0876 | 0.0439 | 0.0430 | 0.1873 | 0.0697 |
| 900 | 0.1306 | 0.0655 | 0.0643 | 0.2808 | 0.1045 |

#### The strongest X-ray line, worked through

For 0 4 0, d = 2.7525 Å, so 2θ = 32.50° and sin θ/λ = 0.1817 per Å. Each element's sum is over its atoms in the calculated cell of 48, and holds their phases and thermal factors.

| Element | f (electrons) | Sum, real part | Imaginary part |
| --- | --- | --- | --- |
| Li | 1.79 | −4.300 | 0.663 |
| Na | 8.59 | −12.130 | 1.141 |
| Cl | 12.56 | −22.074 | −0.125 |
| Cu | 24.20 | −0.798 | 2.445 |
| Ag | 39.26 | −1.868 | 0.096 |

Adding f times each sum gives |F| = 487.2 electrons. The line's strength is |F|² times the number of equivalent reflections, 2, times the Lorentz and polarisation factor (1 + cos²2θ)/(sin²θ·cos θ) = 22.8. Neutrons have the same form without the factor 1 + cos²2θ.

#### Lines

From 2θ = 3.1° to 70°, 186 distinct reflections reach 1% of the strongest for X-rays or for neutrons. These are the 150 strongest. Reflections that overlap are listed apart.

| h k l | d (Å) | 2θ (°) | Equivalents | X-ray F (electrons) | X-ray strength (strongest = 100) | Neutron F (fm) | Neutron strength (strongest = 100) |
| --- | --- | --- | --- | --- | --- | --- | --- |
| 0 0 1 | 11.0124 | 8.02 | 2 | 90.2 | 61.2 | 23.3 | 11.9 |
| 0 1 0 | 11.0098 | 8.02 | 2 | 86.8 | 56.6 | 12.2 | 3.3 |
| 0 1 1 | 9.5038 | 9.30 | 2 | 26.4 | 3.9 | 12.5 | 2.5 |
| 1 0 0 | 7.2887 | 12.13 | 2 | 62.6 | 12.8 | 8.2 | 0.6 |
| 1 1 1 | 7.2471 | 12.20 | 2 | 21.5 | 1.5 | 12.8 | 1.6 |
| 0 1 −1 | 6.7543 | 13.10 | 2 | 90.2 | 22.7 | 16.9 | 2.4 |
| 1 1 0 | 6.7300 | 13.14 | 2 | 75.4 | 15.8 | 9.3 | 0.7 |
| 0 1 2 | 5.7368 | 15.43 | 2 | 50.6 | 5.1 | 1.5 | 0.0 |
| 0 2 1 | 5.7357 | 15.44 | 2 | 59.5 | 7.1 | 6.0 | 0.2 |
| 1 1 2 | 5.5476 | 15.96 | 2 | 73.5 | 10.1 | 10.1 | 0.6 |
| 1 0 −1 | 5.5107 | 16.07 | 2 | 29.8 | 1.6 | 11.0 | 0.7 |
| 0 0 2 | 5.5062 | 16.08 | 2 | 45.7 | 3.8 | 9.9 | 0.5 |
| 0 2 0 | 5.5049 | 16.09 | 2 | 25.5 | 1.2 | 16.7 | 1.5 |
| 1 2 1 | 5.4742 | 16.18 | 2 | 76.2 | 10.5 | 11.6 | 0.7 |
| 1 −1 1 | 5.0077 | 17.70 | 2 | 65.4 | 6.5 | 8.0 | 0.3 |
| 1 0 2 | 4.9946 | 17.74 | 2 | 55.9 | 4.7 | 7.2 | 0.2 |
| −1 1 1 | 4.9538 | 17.89 | 2 | 58.2 | 5.0 | 8.2 | 0.3 |
| 1 2 2 | 4.9148 | 18.03 | 2 | 76.6 | 8.5 | 12.7 | 0.7 |
| 1 1 −1 | 4.9024 | 18.08 | 2 | 68.4 | 6.8 | 10.9 | 0.5 |
| 0 2 2 | 4.7519 | 18.66 | 2 | 49.1 | 3.3 | 10.6 | 0.5 |
| 0 1 −2 | 4.3819 | 20.25 | 2 | 76.2 | 6.6 | 19.2 | 1.3 |
| 0 2 −1 | 4.3814 | 20.25 | 2 | 45.5 | 2.4 | 3.3 | 0.0 |
| 1 0 −2 | 3.9675 | 22.39 | 2 | 83.4 | 6.5 | 20.1 | 1.2 |
| 1 3 1 | 3.9467 | 22.51 | 2 | 106.8 | 10.5 | 20.9 | 1.3 |
| −1 2 1 | 3.9202 | 22.66 | 2 | 69.7 | 4.4 | 9.5 | 0.3 |
| 1 2 3 | 3.8949 | 22.81 | 2 | 46.4 | 1.9 | 16.4 | 0.8 |
| −1 1 2 | 3.8947 | 22.81 | 2 | 58.4 | 3.1 | 10.0 | 0.3 |
| 1 2 −1 | 3.8695 | 22.97 | 2 | 65.9 | 3.8 | 9.5 | 0.2 |
| 1 3 2 | 3.8690 | 22.97 | 2 | 47.5 | 2.0 | 11.3 | 0.4 |
| 2 0 1 | 3.7315 | 23.83 | 2 | 55.8 | 2.5 | 19.6 | 1.0 |
| 2 1 2 | 3.7204 | 23.90 | 2 | 93.9 | 7.1 | 16.4 | 0.7 |
| 2 1 0 | 3.6872 | 24.12 | 2 | 58.7 | 2.7 | 6.3 | 0.1 |
| 2 2 1 | 3.6763 | 24.19 | 2 | 114.8 | 10.4 | 32.0 | 2.5 |
| 0 0 3 | 3.6708 | 24.23 | 2 | 45.0 | 1.6 | 12.4 | 0.4 |
| 0 2 3 | 3.6596 | 24.30 | 2 | 44.7 | 1.6 | 6.8 | 0.1 |
| 0 3 2 | 3.6591 | 24.30 | 2 | 98.8 | 7.6 | 34.8 | 3.0 |
| 1 −2 1 | 3.6504 | 24.36 | 2 | 51.2 | 2.0 | 8.0 | 0.2 |
| 2 0 0 | 3.6444 | 24.41 | 2 | 90.5 | 6.4 | 22.3 | 1.2 |
| 1 0 3 | 3.6405 | 24.43 | 2 | 53.9 | 2.2 | 16.1 | 0.6 |
| 2 2 2 | 3.6236 | 24.55 | 2 | 144.5 | 16.0 | 34.1 | 2.8 |
| 1 3 0 | 3.5786 | 24.86 | 2 | 56.6 | 2.4 | 20.6 | 1.0 |
| 1 3 3 | 3.4119 | 26.10 | 2 | 48.2 | 1.6 | 20.1 | 0.9 |
| 2 2 0 | 3.3650 | 26.47 | 2 | 56.8 | 2.1 | 17.0 | 0.6 |
| 2 −1 0 | 3.2698 | 27.25 | 2 | 83.2 | 4.3 | 19.6 | 0.8 |
| 2 2 3 | 3.2475 | 27.44 | 2 | 47.4 | 1.4 | 8.5 | 0.1 |
| 2 0 −1 | 3.2400 | 27.51 | 2 | 75.5 | 3.4 | 22.7 | 1.0 |
| 2 −1 1 | 3.2362 | 27.54 | 2 | 187.2 | 21.1 | 192.6 | 72.0 |
| 2 1 3 | 3.2219 | 27.66 | 2 | 58.8 | 2.1 | 10.0 | 0.2 |
| 2 3 2 | 3.2179 | 27.70 | 2 | 63.6 | 2.4 | 22.3 | 1.0 |
| 0 1 −3 | 3.1825 | 28.01 | 2 | 66.2 | 2.5 | 147.2 | 40.7 |
| 0 3 −1 | 3.1820 | 28.02 | 2 | 70.3 | 2.9 | 21.7 | 0.9 |
| 0 3 3 | 3.1679 | 28.15 | 2 | 78.0 | 3.5 | 151.3 | 42.6 |
| 2 3 1 | 3.1650 | 28.17 | 2 | 124.2 | 8.8 | 171.7 | 54.8 |
| 1 −1 3 | 3.0865 | 28.90 | 2 | 85.9 | 4.0 | 31.9 | 1.8 |
| 1 2 4 | 3.0581 | 29.18 | 2 | 104.1 | 5.8 | 36.1 | 2.3 |
| 1 −3 0 | 3.0421 | 29.34 | 2 | 52.6 | 1.5 | 7.7 | 0.1 |
| −2 1 1 | 3.0418 | 29.34 | 2 | 143.2 | 10.8 | 32.4 | 1.8 |
| 1 2 −2 | 3.0396 | 29.36 | 2 | 53.6 | 1.5 | 34.1 | 2.0 |
| 1 3 −1 | 3.0364 | 29.39 | 2 | 57.4 | 1.7 | 12.2 | 0.3 |
| 1 4 2 | 3.0329 | 29.43 | 2 | 61.6 | 2.0 | 17.3 | 0.5 |
| 1 1 4 | 3.0307 | 29.45 | 2 | 66.1 | 2.3 | 21.3 | 0.8 |
| 2 3 3 | 3.0178 | 29.58 | 2 | 56.4 | 1.6 | 13.5 | 0.3 |
| 2 −1 2 | 2.9628 | 30.14 | 2 | 78.9 | 3.1 | 34.1 | 1.9 |
| 2 0 3 | 2.9573 | 30.20 | 2 | 62.9 | 2.0 | 10.8 | 0.2 |
| 2 2 −1 | 2.8973 | 30.84 | 2 | 81.9 | 3.2 | 16.2 | 0.4 |
| −1 2 3 | 2.8741 | 31.09 | 2 | 56.5 | 1.5 | 11.1 | 0.2 |
| 0 4 2 | 2.8679 | 31.16 | 2 | 96.7 | 4.3 | 21.8 | 0.7 |
| 2 −2 0 | 2.7921 | 32.03 | 2 | 79.3 | 2.7 | 13.1 | 0.2 |
| 2 2 4 | 2.7738 | 32.25 | 2 | 425.6 | 77.6 | 245.3 | 86.7 |
| 2 0 −2 | 2.7553 | 32.47 | 2 | 411.0 | 71.4 | 242.8 | 83.9 |
| 0 4 0 | 2.7525 | 32.50 | 2 | 487.2 | 100.0 | 265.3 | 100.0 |
| 2 −2 1 | 2.7152 | 32.96 | 2 | 104.4 | 4.5 | 41.2 | 2.4 |
| 2 1 4 | 2.7026 | 33.12 | 2 | 100.5 | 4.1 | 35.1 | 1.7 |
| −2 2 1 | 2.6979 | 33.18 | 2 | 92.0 | 3.4 | 17.4 | 0.4 |
| −2 1 2 | 2.6812 | 33.39 | 2 | 104.3 | 4.3 | 33.1 | 1.5 |
| 0 2 −3 | 2.6749 | 33.47 | 2 | 80.2 | 2.5 | 15.6 | 0.3 |
| 0 3 4 | 2.6623 | 33.64 | 2 | 83.1 | 2.7 | 39.9 | 2.1 |
| 3 1 1 | 2.6001 | 34.47 | 2 | 63.7 | 1.5 | 33.8 | 1.5 |
| 3 2 2 | 2.5944 | 34.54 | 2 | 86.2 | 2.7 | 44.4 | 2.5 |
| 2 −1 3 | 2.5919 | 34.58 | 2 | 105.9 | 4.1 | 32.5 | 1.3 |
| −1 3 3 | 2.5732 | 34.84 | 2 | 84.1 | 2.6 | 27.8 | 1.0 |
| 2 3 −1 | 2.5334 | 35.40 | 2 | 104.9 | 3.9 | 19.2 | 0.4 |
| 2 −2 2 | 2.5038 | 35.83 | 2 | 133.1 | 6.0 | 43.6 | 2.3 |
| 1 −3 2 | 2.4856 | 36.11 | 2 | 68.8 | 1.6 | 13.8 | 0.2 |
| 0 1 −4 | 2.4854 | 36.11 | 2 | 105.3 | 3.7 | 55.3 | 3.6 |
| 3 1 0 | 2.4793 | 36.20 | 2 | 69.7 | 1.6 | 12.0 | 0.2 |
| 1 2 −3 | 2.4531 | 36.60 | 2 | 68.5 | 1.5 | 14.2 | 0.2 |
| −1 4 2 | 2.4105 | 37.27 | 2 | 97.6 | 3.0 | 32.4 | 1.2 |
| 3 3 1 | 2.4035 | 37.38 | 2 | 111.4 | 3.9 | 45.7 | 2.3 |
| 2 2 5 | 2.3465 | 38.33 | 2 | 70.1 | 1.4 | 33.9 | 1.2 |
| 2 0 −3 | 2.3270 | 38.66 | 2 | 103.8 | 3.1 | 46.0 | 2.2 |
| 0 2 5 | 2.3256 | 38.69 | 2 | 119.8 | 4.1 | 54.0 | 3.0 |
| 0 5 2 | 2.3250 | 38.70 | 2 | 67.0 | 1.3 | 13.1 | 0.2 |
| −2 1 3 | 2.3147 | 38.88 | 2 | 83.4 | 2.0 | 26.7 | 0.7 |
| 3 −1 1 | 2.3018 | 39.10 | 2 | 112.7 | 3.6 | 50.5 | 2.6 |
| 2 1 5 | 2.2705 | 39.66 | 2 | 123.5 | 4.2 | 37.5 | 1.4 |
| 1 0 5 | 2.2607 | 39.84 | 2 | 71.9 | 1.4 | 14.5 | 0.2 |
| 3 4 2 | 2.2593 | 39.87 | 2 | 45.4 | 0.6 | 36.9 | 1.3 |
| 3 4 3 | 2.2482 | 40.07 | 2 | 73.3 | 1.4 | 15.0 | 0.2 |
| 0 3 5 | 2.2415 | 40.20 | 2 | 88.1 | 2.1 | 29.6 | 0.8 |
| 2 −2 3 | 2.2368 | 40.29 | 2 | 99.1 | 2.6 | 48.4 | 2.2 |
| 1 5 4 | 2.2355 | 40.31 | 2 | 75.4 | 1.5 | 32.1 | 1.0 |
| −2 3 2 | 2.2174 | 40.66 | 2 | 73.1 | 1.4 | 34.0 | 1.1 |
| 0 5 0 | 2.2020 | 40.95 | 2 | 78.4 | 1.6 | 21.8 | 0.4 |
| 0 2 −4 | 2.1909 | 41.17 | 2 | 79.8 | 1.6 | 17.9 | 0.3 |
| 2 3 −2 | 2.1898 | 41.19 | 2 | 76.6 | 1.5 | 24.3 | 0.5 |
| 2 4 −1 | 2.1874 | 41.24 | 2 | 72.8 | 1.3 | 36.7 | 1.2 |
| 1 −2 4 | 2.1632 | 41.72 | 2 | 94.4 | 2.2 | 41.3 | 1.5 |
| 1 4 −2 | 2.1372 | 42.25 | 2 | 94.4 | 2.1 | 26.1 | 0.6 |
| 2 −3 2 | 2.1243 | 42.52 | 2 | 88.7 | 1.8 | 19.4 | 0.3 |
| 2 0 5 | 2.1184 | 42.65 | 2 | 78.8 | 1.4 | 12.5 | 0.1 |
| −2 3 3 | 2.0410 | 44.35 | 2 | 107.8 | 2.5 | 42.0 | 1.4 |
| 3 5 3 | 2.0377 | 44.42 | 2 | 78.3 | 1.3 | 25.6 | 0.5 |
| 0 5 −1 | 2.0344 | 44.50 | 2 | 83.9 | 1.5 | 21.2 | 0.4 |
| 2 −4 0 | 2.0111 | 45.04 | 2 | 94.6 | 1.8 | 25.3 | 0.5 |
| 3 −2 2 | 1.9925 | 45.49 | 2 | 105.0 | 2.2 | 53.6 | 2.2 |
| 2 0 −4 | 1.9838 | 45.70 | 2 | 120.2 | 2.9 | 36.3 | 1.0 |
| 2 −2 4 | 1.9737 | 45.94 | 2 | 312.7 | 19.1 | 219.3 | 36.6 |
| 4 2 2 | 1.9664 | 46.12 | 2 | 358.6 | 25.0 | 236.6 | 42.4 |
| −2 4 2 | 1.9601 | 46.28 | 2 | 323.4 | 20.1 | 224.6 | 38.0 |
| 1 6 4 | 1.9457 | 46.65 | 2 | 120.2 | 2.7 | 47.0 | 1.6 |
| 3 5 1 | 1.9452 | 46.66 | 2 | 77.3 | 1.1 | 48.5 | 1.7 |
| 0 2 6 | 1.9435 | 46.70 | 2 | 432.1 | 35.2 | 264.8 | 51.9 |
| 2 4 −2 | 1.9347 | 46.92 | 2 | 369.1 | 25.4 | 242.6 | 43.2 |
| 2 6 4 | 1.9345 | 46.93 | 2 | 361.7 | 24.4 | 237.7 | 41.5 |
| −2 4 3 | 1.8521 | 49.15 | 2 | 110.9 | 2.1 | 61.2 | 2.5 |
| −2 3 4 | 1.8467 | 49.31 | 2 | 78.8 | 1.0 | 44.5 | 1.3 |
| 2 −2 5 | 1.7406 | 52.53 | 2 | 74.1 | 0.8 | 46.3 | 1.3 |
| −2 4 4 | 1.7168 | 53.32 | 2 | 104.1 | 1.5 | 46.3 | 1.3 |
| 4 1 5 | 1.6873 | 54.33 | 2 | 46.4 | 0.3 | 136.6 | 10.8 |
| 2 −5 1 | 1.6781 | 54.65 | 2 | 67.7 | 0.6 | 146.8 | 12.3 |
| −4 1 1 | 1.6768 | 54.70 | 2 | 37.4 | 0.2 | 136.7 | 10.6 |
| 2 1 7 | 1.6723 | 54.86 | 2 | 105.7 | 1.5 | 159.1 | 14.3 |
| 4 5 5 | 1.6647 | 55.13 | 2 | 54.5 | 0.4 | 138.3 | 10.8 |
| 0 5 −3 | 1.6625 | 55.21 | 2 | 77.9 | 0.8 | 144.4 | 11.7 |
| −2 3 5 | 1.6600 | 55.30 | 2 | 113.5 | 1.7 | 166.7 | 15.6 |
| 4 3 −1 | 1.6587 | 55.34 | 2 | 63.8 | 0.5 | 147.1 | 12.1 |
| 2 5 7 | 1.6581 | 55.37 | 2 | 61.6 | 0.5 | 140.2 | 11.0 |
| 0 7 3 | 1.6563 | 55.43 | 2 | 69.7 | 0.6 | 143.5 | 11.5 |
| 2 1 −5 | 1.6542 | 55.50 | 2 | 83.9 | 0.9 | 153.9 | 13.2 |
| 2 7 1 | 1.6481 | 55.73 | 2 | 47.0 | 0.3 | 138.4 | 10.6 |
| 4 −2 2 | 1.6181 | 56.86 | 2 | 331.1 | 13.2 | 231.9 | 28.8 |
| 0 2 −6 | 1.5912 | 57.91 | 2 | 331.5 | 12.7 | 234.2 | 28.6 |
| 0 6 6 | 1.5840 | 58.20 | 2 | 301.9 | 10.4 | 221.6 | 25.4 |
| 4 6 2 | 1.5825 | 58.26 | 2 | 296.9 | 10.1 | 220.2 | 25.0 |
| 0 5 −4 | 1.4963 | 61.97 | 2 | 66.6 | 0.4 | 53.6 | 1.3 |
| 5 4 6 | 1.4234 | 65.53 | 2 | 96.7 | 0.8 | 65.9 | 1.9 |
| 4 4 8 | 1.3869 | 67.48 | 2 | 244.5 | 4.9 | 198.5 | 16.4 |
| 4 0 −4 | 1.3777 | 67.99 | 2 | 262.0 | 5.6 | 212.1 | 18.5 |
| 0 8 0 | 1.3762 | 68.07 | 2 | 246.2 | 4.9 | 200.2 | 16.5 |

### Ordering F1-357

DFT's static cell, in P1, has a = 7.709, b = 12.150 and c = 12.168 Å, with α = 100.8°, β = 108.3° and γ = 108.5°. No thermal expansion could be calculated for it, so that cell is used, and a warm sample's lines would shift.

#### Thermal motion

An atom of mass m has U = Σ E·e·e*/(m·ω²), averaged over the mesh's wave vectors and summed over the branches, where E is a mode's energy with its zero-point part and e the atom's part of its eigenvector. These come from the learned potential's harmonic phonons, on a mesh of 10×6×6. A finite mesh misses a little of the longest waves' motion. At 300 K the distinct sites have the following, in Å², with B = 8π²U for the mean.

| Element and Wyckoff letter | x | y | z | Least U | Middle | Greatest | Mean U | B |
| --- | --- | --- | --- | --- | --- | --- | --- | --- |
| Li a | 0.6859 | 0.9703 | 0.1354 | 0.0289 | 0.0514 | 0.0846 | 0.0550 | 4.34 |
| Ag a | 0.5162 | 0.3960 | 0.8788 | 0.0233 | 0.0294 | 0.0331 | 0.0286 | 2.26 |
| Li a | 0.6795 | 0.7293 | 0.8850 | 0.0356 | 0.0380 | 0.0594 | 0.0443 | 3.50 |
| Ag a | 0.6494 | 0.4535 | 0.6308 | 0.0234 | 0.0273 | 0.0359 | 0.0289 | 2.28 |
| Na a | 0.8319 | 0.7807 | 0.6251 | 0.0214 | 0.0223 | 0.0276 | 0.0238 | 1.88 |
| Na a | 0.0093 | 0.8957 | 0.3795 | 0.0215 | 0.0251 | 0.0281 | 0.0249 | 1.97 |
| Na a | 0.1649 | 0.2090 | 0.3789 | 0.0183 | 0.0199 | 0.0272 | 0.0218 | 1.72 |
| Na a | 0.5056 | 0.6389 | 0.1254 | 0.0213 | 0.0215 | 0.0230 | 0.0219 | 1.73 |
| Li a | 0.1628 | 0.9718 | 0.1261 | 0.0319 | 0.0514 | 0.1260 | 0.0698 | 5.51 |
| Na a | 0.8351 | 0.5457 | 0.3799 | 0.0188 | 0.0195 | 0.0213 | 0.0199 | 1.57 |
| Na a | 0.5009 | 0.8853 | 0.3721 | 0.0191 | 0.0220 | 0.0242 | 0.0218 | 1.72 |
| Na a | 0.3341 | 0.2923 | 0.1341 | 0.0213 | 0.0233 | 0.0269 | 0.0238 | 1.88 |
| Na a | 0.0088 | 0.6426 | 0.1331 | 0.0193 | 0.0224 | 0.0229 | 0.0215 | 1.70 |
| Li a | 0.6735 | 0.2049 | 0.3955 | 0.0383 | 0.0491 | 0.1204 | 0.0693 | 5.47 |
| Na a | 0.3351 | 0.5451 | 0.3830 | 0.0214 | 0.0219 | 0.0230 | 0.0221 | 1.75 |
| Na a | 0.1747 | 0.7290 | 0.8782 | 0.0188 | 0.0210 | 0.0231 | 0.0210 | 1.66 |
| Li a | 0.1683 | 0.4630 | 0.6274 | 0.0339 | 0.0375 | 0.0653 | 0.0456 | 3.60 |
| Na a | 0.3302 | 0.7964 | 0.6336 | 0.0211 | 0.0227 | 0.0238 | 0.0225 | 1.78 |
| Cl a | 0.3389 | 0.0509 | 0.3576 | 0.0151 | 0.0217 | 0.0268 | 0.0212 | 1.67 |
| Cl a | 0.3388 | 0.8102 | 0.1235 | 0.0156 | 0.0186 | 0.0217 | 0.0186 | 1.47 |
| Cl a | 0.8367 | 0.8095 | 0.1209 | 0.0179 | 0.0198 | 0.0222 | 0.0200 | 1.58 |
| Cl a | 0.8147 | 0.0501 | 0.3602 | 0.0162 | 0.0194 | 0.0247 | 0.0201 | 1.59 |
| Cl a | 0.1700 | 0.7181 | 0.3814 | 0.0168 | 0.0177 | 0.0187 | 0.0177 | 1.40 |
| Cl a | 0.6688 | 0.4638 | 0.1266 | 0.0179 | 0.0185 | 0.0196 | 0.0187 | 1.47 |
| Cl a | 0.1701 | 0.4681 | 0.1292 | 0.0178 | 0.0187 | 0.0196 | 0.0187 | 1.48 |
| Cl a | 0.6684 | 0.7141 | 0.3765 | 0.0168 | 0.0176 | 0.0197 | 0.0180 | 1.42 |
| Cl a | 0.5066 | 0.3737 | 0.3801 | 0.0169 | 0.0186 | 0.0264 | 0.0206 | 1.63 |
| Cl a | 0.4903 | 0.1193 | 0.1097 | 0.0213 | 0.0261 | 0.0393 | 0.0289 | 2.28 |
| Cl a | 0.9934 | 0.1237 | 0.1255 | 0.0200 | 0.0231 | 0.0331 | 0.0254 | 2.01 |
| Cl a | 0.9974 | 0.3777 | 0.3891 | 0.0152 | 0.0198 | 0.0279 | 0.0210 | 1.66 |
| Cl a | 0.3445 | 0.5591 | 0.8725 | 0.0176 | 0.0201 | 0.0242 | 0.0207 | 1.63 |
| Cl a | 0.8329 | 0.2989 | 0.6264 | 0.0159 | 0.0260 | 0.0293 | 0.0237 | 1.87 |
| Cl a | 0.3028 | 0.2962 | 0.6299 | 0.0193 | 0.0234 | 0.0292 | 0.0239 | 1.89 |
| Cl a | 0.8395 | 0.5689 | 0.8830 | 0.0181 | 0.0190 | 0.0208 | 0.0193 | 1.52 |
| Cl a | 0.1665 | 0.2305 | 0.8884 | 0.0178 | 0.0240 | 0.0306 | 0.0241 | 1.90 |
| Cl a | 0.6612 | 0.9493 | 0.6237 | 0.0158 | 0.0263 | 0.0340 | 0.0253 | 2.00 |
| Cl a | 0.1619 | 0.9614 | 0.6290 | 0.0173 | 0.0272 | 0.0370 | 0.0271 | 2.14 |
| Cl a | 0.6600 | 0.2151 | 0.8617 | 0.0193 | 0.0309 | 0.0328 | 0.0277 | 2.19 |
| Cl a | 0.5138 | 0.8795 | 0.8804 | 0.0180 | 0.0210 | 0.0239 | 0.0210 | 1.66 |
| Cl a | 0.4936 | 0.6248 | 0.6356 | 0.0172 | 0.0199 | 0.0231 | 0.0201 | 1.59 |
| Cl a | 0.0053 | 0.6188 | 0.6297 | 0.0156 | 0.0181 | 0.0200 | 0.0179 | 1.41 |
| Cl a | 0.9850 | 0.8854 | 0.8779 | 0.0157 | 0.0213 | 0.0269 | 0.0213 | 1.68 |
| Cu a | 0.7298 | 0.1448 | 0.6966 | 0.0155 | 0.0574 | 0.0969 | 0.0566 | 4.47 |
| Cu a | 0.5190 | 0.0668 | 0.9294 | 0.0174 | 0.0535 | 0.1380 | 0.0696 | 5.50 |
| Cu a | 0.9485 | 0.0374 | 0.8000 | 0.0186 | 0.0446 | 0.0766 | 0.0466 | 3.68 |
| Cu a | 0.2191 | 0.1507 | 0.7237 | 0.0185 | 0.1119 | 0.1209 | 0.0838 | 6.61 |
| Na a | 0.8443 | 0.2985 | 0.1362 | 0.0230 | 0.0236 | 0.0255 | 0.0240 | 1.90 |
| Na a | 0.0102 | 0.4048 | 0.8803 | 0.0225 | 0.0229 | 0.0289 | 0.0248 | 1.96 |

| T (K) | Mean U of Li | Mean U of Ag | Mean U of Na | Mean U of Cl | Mean U of Cu |
| --- | --- | --- | --- | --- | --- |
| 0 | 0.0148 | 0.0029 | 0.0052 | 0.0041 | 0.0054 |
| 100 | 0.0234 | 0.0099 | 0.0089 | 0.0082 | 0.0219 |
| 200 | 0.0394 | 0.0193 | 0.0155 | 0.0148 | 0.0429 |
| 300 | 0.0568 | 0.0288 | 0.0226 | 0.0217 | 0.0641 |
| 400 | 0.0746 | 0.0383 | 0.0298 | 0.0287 | 0.0854 |
| 600 | 0.1107 | 0.0573 | 0.0443 | 0.0429 | 0.1280 |
| 900 | 0.1653 | 0.0859 | 0.0663 | 0.0641 | 0.1919 |

#### The strongest X-ray line, worked through

For 0 0 1, d = 10.9525 Å, so 2θ = 8.07° and sin θ/λ = 0.0457 per Å. Each element's sum is over its atoms in the calculated cell of 48, and holds their phases and thermal factors.

| Element | f (electrons) | Sum, real part | Imaginary part |
| --- | --- | --- | --- |
| Li | 2.75 | 0.632 | 0.690 |
| Ag | 46.28 | 0.043 | −1.416 |
| Na | 10.64 | −0.837 | 3.564 |
| Cl | 16.59 | 0.260 | −0.089 |
| Cu | 28.54 | 0.712 | −3.272 |

Adding f times each sum gives |F| = 122.2 electrons. The line's strength is |F|² times the number of equivalent reflections, 2, times the Lorentz and polarisation factor (1 + cos²2θ)/(sin²θ·cos θ) = 401.3. Neutrons have the same form without the factor 1 + cos²2θ.

#### Lines

From 2θ = 3.1° to 70°, 178 distinct reflections reach 1% of the strongest for X-rays or for neutrons. These are the 150 strongest. Reflections that overlap are listed apart.

| h k l | d (Å) | 2θ (°) | Equivalents | X-ray F (electrons) | X-ray strength (strongest = 100) | Neutron F (fm) | Neutron strength (strongest = 100) |
| --- | --- | --- | --- | --- | --- | --- | --- |
| 0 0 1 | 10.9525 | 8.07 | 2 | 122.2 | 100.0 | 23.2 | 13.0 |
| 0 1 0 | 10.9256 | 8.09 | 2 | 72.6 | 35.2 | 11.6 | 3.2 |
| 0 1 −1 | 9.3687 | 9.43 | 2 | 58.7 | 16.9 | 29.1 | 15.0 |
| 1 −1 0 | 7.1332 | 12.40 | 2 | 62.5 | 11.0 | 4.7 | 0.2 |
| 0 1 1 | 6.7367 | 13.13 | 2 | 78.9 | 15.6 | 14.4 | 1.9 |
| 1 0 0 | 6.7008 | 13.20 | 2 | 63.8 | 10.1 | 2.2 | 0.0 |
| −1 1 1 | 6.6816 | 13.24 | 2 | 52.0 | 6.7 | 10.6 | 1.0 |
| 0 1 −2 | 5.6722 | 15.61 | 2 | 45.2 | 3.6 | 11.7 | 0.9 |
| 0 2 −1 | 5.6610 | 15.64 | 2 | 40.9 | 2.9 | 12.5 | 1.0 |
| 0 0 2 | 5.4762 | 16.17 | 2 | 54.8 | 4.9 | 17.2 | 1.8 |
| 0 2 0 | 5.4628 | 16.21 | 2 | 46.2 | 3.5 | 9.2 | 0.5 |
| 1 −1 1 | 5.4571 | 16.23 | 2 | 40.0 | 2.6 | 5.7 | 0.2 |
| 1 −2 0 | 5.4401 | 16.28 | 2 | 93.9 | 14.3 | 21.2 | 2.7 |
| 1 0 −2 | 5.4396 | 16.28 | 2 | 70.2 | 8.0 | 19.1 | 2.2 |
| 1 0 1 | 4.9077 | 18.06 | 2 | 75.4 | 7.4 | 12.5 | 0.8 |
| 1 1 0 | 4.9003 | 18.09 | 2 | 60.1 | 4.7 | 5.3 | 0.1 |
| −1 1 2 | 4.8901 | 18.13 | 2 | 35.9 | 1.7 | 7.8 | 0.3 |
| −1 2 1 | 4.8878 | 18.13 | 2 | 53.0 | 3.6 | 8.7 | 0.4 |
| 1 −2 1 | 4.8567 | 18.25 | 2 | 72.1 | 6.7 | 12.1 | 0.7 |
| 0 1 2 | 4.3700 | 20.31 | 2 | 62.9 | 4.1 | 21.2 | 1.7 |
| 1 −1 2 | 3.9473 | 22.51 | 2 | 43.1 | 1.5 | 13.7 | 0.6 |
| 1 0 −3 | 3.9355 | 22.58 | 2 | 90.0 | 6.7 | 15.4 | 0.8 |
| 1 −3 0 | 3.9320 | 22.60 | 2 | 71.9 | 4.2 | 11.1 | 0.4 |
| 1 1 1 | 3.8863 | 22.86 | 2 | 110.3 | 9.8 | 28.3 | 2.5 |
| 0 1 −3 | 3.8506 | 23.08 | 2 | 60.3 | 2.9 | 22.4 | 1.5 |
| 1 −2 2 | 3.8440 | 23.12 | 2 | 44.6 | 1.6 | 14.2 | 0.6 |
| 1 −3 1 | 3.8358 | 23.17 | 2 | 42.7 | 1.4 | 17.7 | 0.9 |
| 1 1 −3 | 3.8354 | 23.17 | 2 | 45.1 | 1.6 | 9.8 | 0.3 |
| 1 2 −2 | 3.8344 | 23.18 | 2 | 43.3 | 1.5 | 9.1 | 0.2 |
| 0 3 0 | 3.6419 | 24.42 | 2 | 87.9 | 5.4 | 8.7 | 0.2 |
| 2 0 −1 | 3.6370 | 24.46 | 2 | 47.3 | 1.6 | 16.3 | 0.7 |
| −2 1 2 | 3.6318 | 24.49 | 2 | 48.2 | 1.6 | 17.0 | 0.8 |
| 0 2 −3 | 3.6128 | 24.62 | 2 | 107.5 | 7.9 | 25.9 | 1.8 |
| 0 3 −2 | 3.6080 | 24.65 | 2 | 46.5 | 1.5 | 14.6 | 0.6 |
| 1 2 0 | 3.5858 | 24.81 | 2 | 49.7 | 1.7 | 19.8 | 1.0 |
| −1 1 3 | 3.5826 | 24.83 | 2 | 72.7 | 3.6 | 10.1 | 0.3 |
| 2 −2 0 | 3.5666 | 24.95 | 2 | 88.3 | 5.2 | 25.8 | 1.7 |
| 2 0 −2 | 3.5626 | 24.97 | 2 | 127.1 | 10.8 | 30.5 | 2.4 |
| 0 2 2 | 3.3684 | 26.44 | 2 | 67.7 | 2.7 | 35.2 | 2.9 |
| 1 2 −3 | 3.3683 | 26.44 | 2 | 95.9 | 5.4 | 20.9 | 1.0 |
| 2 −2 1 | 3.1923 | 27.93 | 2 | 116.6 | 7.2 | 35.5 | 2.6 |
| 2 −3 0 | 3.1861 | 27.98 | 2 | 152.5 | 12.2 | 36.8 | 2.8 |
| 2 1 −2 | 3.1860 | 27.98 | 2 | 107.8 | 6.1 | 37.0 | 2.9 |
| 2 0 −3 | 3.1839 | 28.00 | 2 | 143.6 | 10.8 | 35.8 | 2.7 |
| 0 1 3 | 3.1723 | 28.11 | 2 | 51.9 | 1.4 | 12.0 | 0.3 |
| 0 3 1 | 3.1671 | 28.15 | 2 | 63.0 | 2.1 | 150.3 | 46.8 |
| 2 −1 1 | 3.1574 | 28.24 | 2 | 160.0 | 13.2 | 184.6 | 70.1 |
| 2 1 −1 | 3.1521 | 28.29 | 2 | 40.6 | 0.8 | 26.5 | 1.4 |
| −2 3 1 | 3.1468 | 28.34 | 2 | 64.3 | 2.1 | 33.9 | 2.4 |
| −2 1 3 | 3.1466 | 28.34 | 2 | 116.3 | 6.9 | 169.1 | 58.4 |
| 0 3 −3 | 3.1229 | 28.56 | 2 | 82.4 | 3.4 | 157.5 | 50.0 |
| 1 1 2 | 3.0507 | 29.25 | 2 | 85.1 | 3.5 | 26.9 | 1.4 |
| 1 −2 3 | 3.0203 | 29.55 | 2 | 67.3 | 2.1 | 16.2 | 0.5 |
| 1 3 −2 | 3.0116 | 29.64 | 2 | 73.4 | 2.5 | 19.4 | 0.7 |
| 1 0 −4 | 2.9879 | 29.88 | 2 | 54.3 | 1.3 | 1.5 | 0.0 |
| 1 −4 0 | 2.9837 | 29.92 | 2 | 59.5 | 1.6 | 17.0 | 0.5 |
| 2 −3 1 | 2.9787 | 29.97 | 2 | 134.7 | 8.2 | 29.1 | 1.6 |
| 2 1 −3 | 2.9741 | 30.02 | 2 | 77.3 | 2.7 | 25.6 | 1.2 |
| 2 0 1 | 2.8959 | 30.85 | 2 | 130.2 | 7.2 | 37.8 | 2.5 |
| 2 1 0 | 2.8934 | 30.88 | 2 | 55.8 | 1.3 | 16.0 | 0.4 |
| 0 1 −4 | 2.8810 | 31.02 | 2 | 70.9 | 2.1 | 20.2 | 0.7 |
| 0 2 −4 | 2.8361 | 31.52 | 2 | 78.7 | 2.5 | 12.6 | 0.3 |
| 1 −3 3 | 2.8335 | 31.55 | 2 | 80.5 | 2.6 | 13.5 | 0.3 |
| 1 −4 2 | 2.8292 | 31.60 | 2 | 52.8 | 1.1 | 29.2 | 1.4 |
| 1 2 −4 | 2.8290 | 31.60 | 2 | 82.5 | 2.7 | 26.6 | 1.2 |
| 1 0 3 | 2.7732 | 32.25 | 2 | 63.6 | 1.6 | 17.0 | 0.5 |
| 1 3 0 | 2.7666 | 32.33 | 2 | 66.2 | 1.7 | 16.6 | 0.4 |
| −1 1 4 | 2.7663 | 32.34 | 2 | 86.0 | 2.8 | 12.4 | 0.2 |
| −1 4 1 | 2.7625 | 32.38 | 2 | 88.2 | 3.0 | 26.2 | 1.1 |
| 0 0 4 | 2.7381 | 32.68 | 2 | 443.6 | 73.9 | 252.8 | 100.0 |
| 0 4 0 | 2.7314 | 32.76 | 2 | 59.8 | 1.3 | 39.7 | 2.5 |
| 2 2 −2 | 2.7217 | 32.88 | 2 | 424.4 | 66.7 | 247.8 | 94.9 |
| 2 −4 0 | 2.7200 | 32.90 | 2 | 423.0 | 66.2 | 246.1 | 93.6 |
| 2 0 −4 | 2.7198 | 32.90 | 2 | 89.7 | 3.0 | 30.4 | 1.4 |
| 0 3 2 | 2.6663 | 33.58 | 2 | 69.2 | 1.7 | 20.0 | 0.6 |
| 2 2 −1 | 2.6495 | 33.80 | 2 | 81.6 | 2.3 | 38.2 | 2.1 |
| −2 1 4 | 2.6458 | 33.85 | 2 | 66.6 | 1.5 | 29.6 | 1.3 |
| 2 −3 2 | 2.6391 | 33.94 | 2 | 70.4 | 1.7 | 16.3 | 0.4 |
| 2 2 −3 | 2.6333 | 34.02 | 2 | 67.9 | 1.6 | 16.0 | 0.4 |
| −1 3 3 | 2.5411 | 35.29 | 2 | 105.2 | 3.5 | 41.7 | 2.4 |
| 2 1 1 | 2.5406 | 35.30 | 2 | 85.2 | 2.3 | 20.9 | 0.6 |
| −3 1 1 | 2.5257 | 35.51 | 2 | 46.0 | 0.7 | 31.6 | 1.3 |
| 0 1 4 | 2.4766 | 36.24 | 2 | 120.5 | 4.4 | 40.9 | 2.2 |
| 0 4 1 | 2.4719 | 36.31 | 2 | 92.6 | 2.6 | 28.0 | 1.0 |
| 1 3 1 | 2.4554 | 36.57 | 2 | 77.0 | 1.7 | 13.6 | 0.2 |
| 2 0 2 | 2.4539 | 36.59 | 2 | 93.3 | 2.6 | 30.0 | 1.1 |
| 2 2 0 | 2.4502 | 36.65 | 2 | 80.3 | 1.9 | 31.9 | 1.3 |
| 3 −2 0 | 2.4399 | 36.81 | 2 | 61.1 | 1.1 | 32.7 | 1.3 |
| 1 −2 4 | 2.4379 | 36.84 | 2 | 105.2 | 3.2 | 29.5 | 1.1 |
| −3 2 3 | 2.3787 | 37.79 | 2 | 76.8 | 1.6 | 26.0 | 0.8 |
| 1 −3 4 | 2.3712 | 37.91 | 2 | 83.0 | 1.9 | 15.7 | 0.3 |
| 0 4 −4 | 2.3422 | 38.40 | 2 | 54.0 | 0.8 | 48.9 | 2.8 |
| 2 3 −2 | 2.3049 | 39.05 | 2 | 130.3 | 4.3 | 31.6 | 1.1 |
| 2 −5 0 | 2.3029 | 39.08 | 2 | 99.1 | 2.5 | 37.2 | 1.6 |
| 2 −3 3 | 2.2875 | 39.36 | 2 | 64.0 | 1.0 | 52.9 | 3.1 |
| 0 5 −1 | 2.2871 | 39.36 | 2 | 102.8 | 2.6 | 67.5 | 5.1 |
| 2 −5 1 | 2.2815 | 39.47 | 2 | 98.7 | 2.4 | 37.8 | 1.6 |
| 2 3 −3 | 2.2814 | 39.47 | 2 | 106.9 | 2.8 | 25.3 | 0.7 |
| 2 1 −5 | 2.2813 | 39.47 | 2 | 71.7 | 1.3 | 49.3 | 2.7 |
| 3 −2 1 | 2.2450 | 40.13 | 2 | 80.7 | 1.6 | 20.8 | 0.5 |
| 2 3 −1 | 2.2305 | 40.41 | 2 | 106.3 | 2.7 | 29.7 | 0.9 |
| −3 3 3 | 2.2272 | 40.47 | 2 | 77.0 | 1.4 | 22.6 | 0.5 |
| −2 5 1 | 2.2267 | 40.48 | 2 | 74.8 | 1.3 | 29.2 | 0.9 |
| 3 −3 1 | 2.2251 | 40.51 | 2 | 84.1 | 1.7 | 25.4 | 0.7 |
| 1 −5 3 | 2.2104 | 40.79 | 2 | 95.2 | 2.1 | 32.0 | 1.1 |
| 2 1 2 | 2.1975 | 41.04 | 2 | 113.5 | 2.9 | 41.3 | 1.8 |
| −2 3 4 | 2.1903 | 41.18 | 2 | 91.5 | 1.9 | 28.2 | 0.8 |
| 0 2 4 | 2.1850 | 41.29 | 2 | 94.2 | 2.0 | 30.0 | 0.9 |
| −3 2 4 | 2.1668 | 41.65 | 2 | 86.8 | 1.7 | 44.4 | 2.0 |
| −1 3 4 | 2.1404 | 42.19 | 2 | 94.7 | 1.9 | 27.6 | 0.7 |
| 3 0 1 | 2.0349 | 44.49 | 2 | 85.6 | 1.4 | 27.2 | 0.7 |
| 0 1 5 | 2.0270 | 44.67 | 2 | 92.9 | 1.6 | 25.1 | 0.6 |
| 1 −5 4 | 2.0107 | 45.05 | 2 | 86.2 | 1.4 | 28.9 | 0.7 |
| 2 −6 0 | 1.9660 | 46.13 | 2 | 127.2 | 2.8 | 38.7 | 1.3 |
| 2 2 2 | 1.9431 | 46.71 | 2 | 344.3 | 20.2 | 235.6 | 45.7 |
| −2 4 4 | 1.9375 | 46.85 | 2 | 384.6 | 25.0 | 247.7 | 50.3 |
| −4 2 2 | 1.9273 | 47.12 | 2 | 340.7 | 19.4 | 232.9 | 44.0 |
| 2 −4 4 | 1.9220 | 47.25 | 2 | 355.8 | 21.0 | 237.6 | 45.6 |
| 0 6 −2 | 1.9206 | 47.29 | 2 | 420.0 | 29.2 | 262.1 | 55.4 |
| 2 2 −6 | 1.9177 | 47.37 | 2 | 379.5 | 23.7 | 246.3 | 48.8 |
| −2 6 1 | 1.8995 | 47.85 | 2 | 114.5 | 2.1 | 31.8 | 0.8 |
| −4 3 2 | 1.8974 | 47.91 | 2 | 117.4 | 2.2 | 41.4 | 1.4 |
| 0 6 −3 | 1.8870 | 48.19 | 2 | 130.3 | 2.7 | 47.8 | 1.8 |
| 0 5 −5 | 1.8737 | 48.55 | 2 | 44.3 | 0.3 | 54.4 | 2.3 |
| −4 3 3 | 1.8513 | 49.18 | 2 | 104.4 | 1.7 | 35.4 | 0.9 |
| 2 −5 4 | 1.8172 | 50.16 | 2 | 100.1 | 1.5 | 37.0 | 1.0 |
| 0 6 −4 | 1.8040 | 50.55 | 2 | 107.9 | 1.7 | 52.6 | 2.0 |
| 0 6 −5 | 1.6894 | 54.25 | 2 | 71.3 | 0.6 | 48.6 | 1.5 |
| 0 3 5 | 1.6584 | 55.35 | 2 | 101.0 | 1.2 | 159.9 | 15.9 |
| 2 −1 5 | 1.6521 | 55.58 | 2 | 45.4 | 0.2 | 138.7 | 11.9 |
| 4 1 −1 | 1.6483 | 55.72 | 2 | 69.5 | 0.6 | 147.4 | 13.4 |
| 2 5 −1 | 1.6476 | 55.75 | 2 | 119.5 | 1.6 | 165.1 | 16.8 |
| −2 1 7 | 1.6474 | 55.75 | 2 | 53.8 | 0.3 | 132.0 | 10.7 |
| −2 7 1 | 1.6453 | 55.83 | 2 | 83.3 | 0.8 | 150.8 | 13.9 |
| −4 5 3 | 1.6445 | 55.86 | 2 | 82.7 | 0.8 | 152.8 | 14.3 |
| 4 −5 1 | 1.6412 | 55.98 | 2 | 51.5 | 0.3 | 142.0 | 12.3 |
| 0 3 −7 | 1.6392 | 56.06 | 2 | 96.6 | 1.0 | 155.8 | 14.8 |
| 4 1 −5 | 1.6389 | 56.07 | 2 | 80.9 | 0.7 | 150.1 | 13.7 |
| 2 −7 3 | 1.6343 | 56.24 | 2 | 83.6 | 0.8 | 153.4 | 14.3 |
| 2 5 −5 | 1.6335 | 56.27 | 2 | 61.0 | 0.4 | 140.6 | 12.0 |
| 0 6 2 | 1.5836 | 58.21 | 2 | 300.8 | 9.3 | 224.6 | 29.0 |
| 4 −2 2 | 1.5787 | 58.41 | 2 | 318.2 | 10.4 | 232.1 | 30.8 |
| −4 2 6 | 1.5733 | 58.63 | 2 | 291.8 | 8.6 | 219.6 | 27.4 |
| 0 6 −6 | 1.5614 | 59.12 | 2 | 255.7 | 6.5 | 204.6 | 23.5 |
| 0 0 8 | 1.3691 | 68.48 | 2 | 232.1 | 3.9 | 196.2 | 17.5 |
| 4 4 −4 | 1.3608 | 68.95 | 2 | 221.0 | 3.5 | 195.4 | 17.2 |
| 4 −8 0 | 1.3600 | 69.00 | 2 | 238.4 | 4.1 | 199.1 | 17.8 |
| 2 7 −3 | 1.3468 | 69.78 | 2 | 68.4 | 0.3 | 63.2 | 1.8 |
| 2 −9 1 | 1.3459 | 69.82 | 2 | 64.0 | 0.3 | 66.9 | 2.0 |
| 4 −7 3 | 1.3445 | 69.91 | 2 | 66.6 | 0.3 | 65.4 | 1.9 |

### Limits

As a test, six supercells were drawn from the harmonic phonons' own distribution of displacements, with zero-point motion. This is the rms force that the harmonic constants miss in them, as a share of the whole, at the first of 100, 300 and 600 K where it passes 40%. A large share need not shift an element's mean frequency much.

| T (K) | All atoms of ordering F1-1 | Li | Na | Cl | Cu | Ag |
| --- | --- | --- | --- | --- | --- | --- |
| 100 | 36% | 47% | 24% | 36% | 41% | 33% |
| 300 | 87% | 94% | 39% | 86% | 93% | 53% |

| T (K) | All atoms of ordering F1-172 | Li | Na | Cl | Cu | Ag |
| --- | --- | --- | --- | --- | --- | --- |
| 100 | 44% | 44% | 25% | 44% | 59% | 34% |

| T (K) | All atoms of ordering F1-357 | Li | Ag | Na | Cl | Cu |
| --- | --- | --- | --- | --- | --- | --- |
| 100 | 40% | 55% | 33% | 25% | 38% | 48% |
| 300 | 88% | 96% | 59% | 40% | 87% | 94% |

Texture, absorption, anomalous scattering and diffuse scattering are left out. The peaks' angles have no error bar, since the learned potential's relaxed structure is too far from DFT's for their lines to be compared. No thermal expansion could be calculated for ordering F1-357, so its cell is the static one, and a warm sample's lines would shift. Each ordering is periodic, so lines that come only from its order would be weaker, broader or absent in a disordered sample. For these phonons DFT's structure of ordering F1-1 was relaxed afresh in the learned potential, which changed it by 1.2% in volume and up to 0.36 Å in an atom's place. Only the thermal motion and expansion come from the result, which can differ from the search's structure too. For these phonons DFT's structure of ordering F1-172 was relaxed afresh in the learned potential, which changed it by 1.2% in volume and up to 0.58 Å in an atom's place. Only the thermal motion and expansion come from the result, which can differ from the search's structure too. For these phonons DFT's structure of ordering F1-357 was relaxed afresh in the learned potential, which changed it by 1.5% in volume and up to 1.31 Å in an atom's place. Only the thermal motion and expansion come from the result, which can differ from the search's structure too. In ordering F1-1 87% of the rms force at 300 K isn't harmonic, so its values at that temperature and above are rough. For Li in ordering F1-1 47% of the rms force isn't harmonic at 100 K, so that element's motion is rough from there. In ordering F1-172 44% of the rms force at 100 K isn't harmonic, so its values at that temperature and above are rough. In ordering F1-357 88% of the rms force at 300 K isn't harmonic, so its values at that temperature and above are rough. For Li in ordering F1-357 55% of the rms force isn't harmonic at 100 K, so that element's motion is rough from there. No separate long-range electric term is added to the phonons, so the splitting of longitudinal from transverse optical modes is missing at Γ and rough near it.

## Local structure and the atoms' vibrations of polymorph F1

The phonons here are calculated in the learned interatomic potential that was used for the structure search.

Total scattering and X-ray absorption fine structure see distances between atoms, blurred by vibration. Neighbours tend to move together, so the blur is less than their separate motions would give. For two atoms joined by the unit vector d, the mean square relative displacement is σ² = d·U₁·d + d·U₂·d − 2⟨(d·u₁)(d·u₂)⟩, where U is an atom's own mean square displacement and the last term is summed over all the phonons with their phases.

Polymorph F1 is an ensemble of orderings. This covers ordering F1-1 (P1, 48 atoms), ordering F1-172 (P1, 48 atoms) and ordering F1-357 (P1, 48 atoms), which stand for 55%, 38% and 7% of its weight at 300 K, each for itself and for any uncalculated orderings that are assigned to it.

### Ordering F1-1

The phonons are the learned potential's, from a supercell of 336 atoms and a mesh of 10×6×6 wave vectors. Distances are those of its static structure, with no thermal expansion.

#### Near contacts

Each row is a set of contacts that symmetry makes equal, in the first shell of its two elements. Two elements are listed if their shortest distance is within 1.25 times the larger of their nearest-neighbour distances. A shell ends at the widest gap in their distances that begins within 1.35 times the shortest. σ² is in Å². The last column is the share of the two atoms' separate motion at 300 K that their moving together removes.

| Pair | Length (Å) | In the primitive cell | σ² at 20 K | σ² at 100 K | σ² at 200 K | σ² at 300 K | σ² at 450 K | σ² at 600 K | Correlation |
| --- | --- | --- | --- | --- | --- | --- | --- | --- | --- |
| Li–Cl | 2.423 | 1 | 0.0107 | 0.0116 | 0.0152 | 0.0202 | 0.0285 | 0.0371 | 65% |
| Li–Cl | 2.488 | 1 | 0.0135 | 0.0161 | 0.0236 | 0.0327 | 0.0472 | 0.0621 | 44% |
| Li–Cl | 2.508 | 1 | 0.0128 | 0.0147 | 0.0211 | 0.0289 | 0.0415 | 0.0544 | 50% |
| Li–Cl | 2.509 | 1 | 0.0125 | 0.0142 | 0.0201 | 0.0275 | 0.0393 | 0.0516 | 56% |
| Li–Cl | 2.514 | 1 | 0.0142 | 0.0172 | 0.0257 | 0.0358 | 0.0519 | 0.0683 | 40% |
| Li–Cl | 2.528 | 1 | 0.0141 | 0.0173 | 0.0259 | 0.0362 | 0.0524 | 0.0690 | 34% |
| Li–Cl | 2.529 | 1 | 0.0149 | 0.0182 | 0.0275 | 0.0385 | 0.0559 | 0.0737 | 38% |
| Li–Cl | 2.530 | 1 | 0.0145 | 0.0175 | 0.0261 | 0.0365 | 0.0528 | 0.0695 | 38% |
| Li–Cl | 2.543 | 1 | 0.0152 | 0.0195 | 0.0302 | 0.0426 | 0.0620 | 0.0818 | 37% |
| Li–Cl | 2.563 | 1 | 0.0148 | 0.0175 | 0.0262 | 0.0366 | 0.0530 | 0.0698 | 33% |
| Li–Cl | 2.576 | 1 | 0.0146 | 0.0183 | 0.0279 | 0.0391 | 0.0567 | 0.0748 | 34% |
| Li–Cl | 2.580 | 1 | 0.0154 | 0.0186 | 0.0283 | 0.0397 | 0.0576 | 0.0759 | 28% |
| Li–Cl | 2.601 | 1 | 0.0168 | 0.0211 | 0.0331 | 0.0469 | 0.0685 | 0.0905 | 23% |
| Li–Cl | 2.614 | 1 | 0.0195 | 0.0269 | 0.0445 | 0.0639 | 0.0940 | 0.1245 | 20% |
| Li–Cl | 2.616 | 1 | 0.0158 | 0.0200 | 0.0312 | 0.0440 | 0.0642 | 0.0846 | 21% |
| Li–Cl | 2.623 | 1 | 0.0154 | 0.0207 | 0.0327 | 0.0464 | 0.0677 | 0.0894 | 16% |
| Li–Cl | 2.631 | 1 | 0.0164 | 0.0213 | 0.0336 | 0.0476 | 0.0695 | 0.0918 | 16% |
| Li–Cl | 2.631 | 1 | 0.0151 | 0.0210 | 0.0334 | 0.0473 | 0.0691 | 0.0912 | 20% |
| Li–Cl | 2.638 | 1 | 0.0158 | 0.0211 | 0.0335 | 0.0476 | 0.0695 | 0.0917 | 16% |
| Li–Cl | 2.639 | 1 | 0.0161 | 0.0210 | 0.0331 | 0.0468 | 0.0684 | 0.0903 | 19% |
| Li–Cl | 2.650 | 1 | 0.0143 | 0.0197 | 0.0312 | 0.0442 | 0.0644 | 0.0850 | 14% |
| Li–Cl | 2.651 | 1 | 0.0174 | 0.0228 | 0.0365 | 0.0520 | 0.0760 | 0.1005 | 13% |
| Li–Cl | 2.667 | 1 | 0.0237 | 0.0414 | 0.0733 | 0.1072 | 0.1589 | 0.2109 | 5% |
| Li–Cl | 2.705 | 1 | 0.0246 | 0.0444 | 0.0794 | 0.1163 | 0.1726 | 0.2292 | −2% |
| Li–Cl | 2.707 | 1 | 0.0171 | 0.0259 | 0.0429 | 0.0616 | 0.0906 | 0.1199 | 7% |
| Li–Cl | 2.710 | 1 | 0.0192 | 0.0281 | 0.0471 | 0.0679 | 0.0999 | 0.1323 | 2% |
| Li–Cl | 2.714 | 1 | 0.0169 | 0.0248 | 0.0408 | 0.0584 | 0.0857 | 0.1133 | 13% |
| Li–Cl | 2.748 | 1 | 0.0242 | 0.0397 | 0.0699 | 0.1021 | 0.1512 | 0.2007 | −14% |
| Li–Cl | 2.846 | 1 | 0.0187 | 0.0338 | 0.0587 | 0.0854 | 0.1261 | 0.1673 | −16% |
| Li–Cl | 2.852 | 1 | 0.0203 | 0.0332 | 0.0573 | 0.0832 | 0.1230 | 0.1631 | −16% |
| Na–Cl | 2.705 | 1 | 0.0060 | 0.0071 | 0.0106 | 0.0147 | 0.0213 | 0.0280 | 57% |
| Na–Cl | 2.706 | 1 | 0.0061 | 0.0072 | 0.0108 | 0.0150 | 0.0217 | 0.0286 | 56% |
| Na–Cl | 2.706 | 1 | 0.0061 | 0.0073 | 0.0109 | 0.0153 | 0.0221 | 0.0291 | 62% |
| Na–Cl | 2.711 | 1 | 0.0062 | 0.0073 | 0.0109 | 0.0152 | 0.0220 | 0.0290 | 56% |
| Na–Cl | 2.714 | 1 | 0.0063 | 0.0073 | 0.0109 | 0.0153 | 0.0221 | 0.0291 | 56% |
| Na–Cl | 2.715 | 1 | 0.0063 | 0.0074 | 0.0111 | 0.0155 | 0.0225 | 0.0297 | 56% |
| Na–Cl | 2.715 | 1 | 0.0064 | 0.0075 | 0.0114 | 0.0159 | 0.0230 | 0.0303 | 63% |
| Na–Cl | 2.716 | 1 | 0.0063 | 0.0074 | 0.0111 | 0.0156 | 0.0226 | 0.0297 | 56% |
| Na–Cl | 2.717 | 1 | 0.0063 | 0.0075 | 0.0112 | 0.0156 | 0.0226 | 0.0298 | 55% |
| Na–Cl | 2.717 | 1 | 0.0063 | 0.0075 | 0.0112 | 0.0157 | 0.0228 | 0.0300 | 54% |
| Na–Cl | 2.718 | 1 | 0.0063 | 0.0075 | 0.0112 | 0.0156 | 0.0226 | 0.0298 | 55% |
| Na–Cl | 2.718 | 1 | 0.0063 | 0.0074 | 0.0110 | 0.0154 | 0.0223 | 0.0294 | 55% |
| Na–Cl | 2.718 | 1 | 0.0063 | 0.0074 | 0.0112 | 0.0156 | 0.0226 | 0.0298 | 55% |
| Na–Cl | 2.721 | 1 | 0.0065 | 0.0079 | 0.0120 | 0.0169 | 0.0246 | 0.0324 | 62% |
| Na–Cl | 2.724 | 1 | 0.0063 | 0.0076 | 0.0114 | 0.0160 | 0.0232 | 0.0305 | 57% |
| Na–Cl | 2.728 | 1 | 0.0063 | 0.0074 | 0.0112 | 0.0156 | 0.0226 | 0.0298 | 54% |
| Na–Cl | 2.730 | 1 | 0.0066 | 0.0079 | 0.0121 | 0.0170 | 0.0247 | 0.0326 | 66% |
| Na–Cl | 2.732 | 1 | 0.0066 | 0.0079 | 0.0120 | 0.0169 | 0.0245 | 0.0323 | 55% |
| Na–Cl | 2.735 | 1 | 0.0065 | 0.0077 | 0.0117 | 0.0164 | 0.0238 | 0.0314 | 53% |
| Na–Cl | 2.736 | 1 | 0.0064 | 0.0077 | 0.0116 | 0.0162 | 0.0236 | 0.0310 | 53% |
| Na–Cl | 2.737 | 1 | 0.0066 | 0.0081 | 0.0124 | 0.0174 | 0.0254 | 0.0335 | 60% |
| Na–Cl | 2.738 | 1 | 0.0065 | 0.0077 | 0.0116 | 0.0163 | 0.0236 | 0.0312 | 51% |
| Na–Cl | 2.739 | 1 | 0.0065 | 0.0079 | 0.0120 | 0.0168 | 0.0244 | 0.0321 | 51% |
| Na–Cl | 2.740 | 1 | 0.0068 | 0.0083 | 0.0128 | 0.0181 | 0.0263 | 0.0347 | 57% |
| Na–Cl | 2.741 | 1 | 0.0066 | 0.0082 | 0.0126 | 0.0177 | 0.0258 | 0.0341 | 59% |
| Na–Cl | 2.744 | 1 | 0.0066 | 0.0079 | 0.0121 | 0.0170 | 0.0248 | 0.0327 | 53% |
| Na–Cl | 2.744 | 1 | 0.0071 | 0.0087 | 0.0137 | 0.0193 | 0.0282 | 0.0372 | 62% |
| Na–Cl | 2.745 | 1 | 0.0065 | 0.0080 | 0.0123 | 0.0173 | 0.0251 | 0.0331 | 52% |
| Na–Cl | 2.745 | 1 | 0.0065 | 0.0078 | 0.0119 | 0.0167 | 0.0243 | 0.0320 | 51% |
| Na–Cl | 2.747 | 1 | 0.0066 | 0.0079 | 0.0120 | 0.0169 | 0.0246 | 0.0324 | 51% |
| Na–Cl | 2.752 | 1 | 0.0066 | 0.0082 | 0.0126 | 0.0178 | 0.0259 | 0.0341 | 53% |
| Na–Cl | 2.752 | 1 | 0.0073 | 0.0092 | 0.0145 | 0.0206 | 0.0301 | 0.0398 | 60% |
| Na–Cl | 2.754 | 1 | 0.0067 | 0.0083 | 0.0128 | 0.0181 | 0.0264 | 0.0348 | 54% |
| Na–Cl | 2.755 | 1 | 0.0067 | 0.0081 | 0.0124 | 0.0174 | 0.0254 | 0.0334 | 50% |
| Na–Cl | 2.760 | 1 | 0.0069 | 0.0084 | 0.0131 | 0.0185 | 0.0269 | 0.0355 | 52% |
| Na–Cl | 2.760 | 1 | 0.0071 | 0.0089 | 0.0139 | 0.0197 | 0.0288 | 0.0381 | 57% |
| Na–Cl | 2.763 | 1 | 0.0069 | 0.0084 | 0.0130 | 0.0184 | 0.0268 | 0.0354 | 51% |
| Na–Cl | 2.763 | 1 | 0.0069 | 0.0085 | 0.0131 | 0.0185 | 0.0269 | 0.0355 | 52% |
| Na–Cl | 2.764 | 1 | 0.0070 | 0.0086 | 0.0134 | 0.0190 | 0.0277 | 0.0365 | 52% |
| Na–Cl | 2.765 | 1 | 0.0068 | 0.0083 | 0.0128 | 0.0181 | 0.0263 | 0.0347 | 49% |
| Na–Cl | 2.768 | 1 | 0.0074 | 0.0094 | 0.0148 | 0.0211 | 0.0309 | 0.0408 | 59% |
| Na–Cl | 2.768 | 1 | 0.0069 | 0.0085 | 0.0133 | 0.0188 | 0.0274 | 0.0361 | 52% |
| Na–Cl | 2.770 | 1 | 0.0068 | 0.0084 | 0.0130 | 0.0184 | 0.0268 | 0.0353 | 46% |
| Na–Cl | 2.771 | 1 | 0.0073 | 0.0091 | 0.0144 | 0.0204 | 0.0298 | 0.0393 | 50% |
| Na–Cl | 2.774 | 1 | 0.0071 | 0.0090 | 0.0143 | 0.0202 | 0.0296 | 0.0391 | 54% |
| Na–Cl | 2.774 | 1 | 0.0072 | 0.0095 | 0.0151 | 0.0215 | 0.0315 | 0.0416 | 51% |
| Na–Cl | 2.774 | 1 | 0.0072 | 0.0090 | 0.0142 | 0.0201 | 0.0294 | 0.0389 | 59% |
| Na–Cl | 2.775 | 1 | 0.0070 | 0.0087 | 0.0136 | 0.0193 | 0.0281 | 0.0371 | 51% |
| Na–Cl | 2.779 | 1 | 0.0070 | 0.0087 | 0.0137 | 0.0193 | 0.0282 | 0.0373 | 48% |
| Na–Cl | 2.780 | 1 | 0.0070 | 0.0089 | 0.0140 | 0.0199 | 0.0291 | 0.0384 | 48% |
| Na–Cl | 2.781 | 1 | 0.0069 | 0.0085 | 0.0132 | 0.0187 | 0.0272 | 0.0359 | 46% |
| Na–Cl | 2.783 | 1 | 0.0076 | 0.0100 | 0.0161 | 0.0230 | 0.0337 | 0.0445 | 57% |
| Na–Cl | 2.784 | 1 | 0.0071 | 0.0090 | 0.0142 | 0.0202 | 0.0295 | 0.0390 | 51% |
| Na–Cl | 2.785 | 1 | 0.0069 | 0.0086 | 0.0135 | 0.0191 | 0.0278 | 0.0367 | 46% |
| Na–Cl | 2.786 | 1 | 0.0078 | 0.0101 | 0.0163 | 0.0233 | 0.0341 | 0.0451 | 49% |
| Na–Cl | 2.787 | 1 | 0.0072 | 0.0094 | 0.0149 | 0.0212 | 0.0310 | 0.0410 | 48% |
| Na–Cl | 2.787 | 1 | 0.0070 | 0.0087 | 0.0135 | 0.0191 | 0.0279 | 0.0369 | 45% |
| Na–Cl | 2.788 | 1 | 0.0072 | 0.0091 | 0.0145 | 0.0205 | 0.0300 | 0.0396 | 49% |
| Na–Cl | 2.788 | 1 | 0.0072 | 0.0093 | 0.0147 | 0.0209 | 0.0305 | 0.0404 | 46% |
| Na–Cl | 2.790 | 1 | 0.0070 | 0.0089 | 0.0140 | 0.0198 | 0.0290 | 0.0383 | 44% |
| Na–Cl | 2.792 | 1 | 0.0070 | 0.0087 | 0.0137 | 0.0193 | 0.0282 | 0.0372 | 44% |
| Na–Cl | 2.793 | 1 | 0.0070 | 0.0088 | 0.0137 | 0.0195 | 0.0284 | 0.0375 | 43% |
| Na–Cl | 2.795 | 1 | 0.0073 | 0.0093 | 0.0148 | 0.0210 | 0.0307 | 0.0405 | 47% |
| Na–Cl | 2.796 | 1 | 0.0073 | 0.0095 | 0.0152 | 0.0216 | 0.0316 | 0.0417 | 47% |
| Na–Cl | 2.799 | 1 | 0.0075 | 0.0095 | 0.0152 | 0.0216 | 0.0317 | 0.0419 | 46% |
| Na–Cl | 2.799 | 1 | 0.0074 | 0.0096 | 0.0154 | 0.0220 | 0.0322 | 0.0425 | 48% |
| Na–Cl | 2.808 | 1 | 0.0076 | 0.0100 | 0.0160 | 0.0229 | 0.0336 | 0.0444 | 44% |
| Na–Cl | 2.813 | 1 | 0.0084 | 0.0119 | 0.0199 | 0.0287 | 0.0422 | 0.0559 | 52% |
| Na–Cl | 2.814 | 1 | 0.0073 | 0.0093 | 0.0148 | 0.0210 | 0.0307 | 0.0406 | 42% |
| Na–Cl | 2.816 | 1 | 0.0076 | 0.0098 | 0.0158 | 0.0225 | 0.0330 | 0.0436 | 43% |
| Na–Cl | 2.817 | 1 | 0.0077 | 0.0102 | 0.0165 | 0.0236 | 0.0346 | 0.0457 | 44% |
| Na–Cl | 2.824 | 1 | 0.0079 | 0.0105 | 0.0172 | 0.0246 | 0.0362 | 0.0479 | 42% |
| Na–Cl | 2.827 | 1 | 0.0077 | 0.0105 | 0.0170 | 0.0244 | 0.0358 | 0.0474 | 49% |
| Na–Cl | 2.831 | 1 | 0.0078 | 0.0103 | 0.0166 | 0.0238 | 0.0349 | 0.0462 | 43% |
| Na–Cl | 2.836 | 1 | 0.0082 | 0.0111 | 0.0183 | 0.0263 | 0.0386 | 0.0511 | 49% |
| Na–Cl | 2.836 | 1 | 0.0087 | 0.0124 | 0.0208 | 0.0301 | 0.0443 | 0.0587 | 44% |
| Na–Cl | 2.860 | 1 | 0.0085 | 0.0122 | 0.0204 | 0.0294 | 0.0434 | 0.0575 | 36% |
| Na–Cl | 2.862 | 1 | 0.0085 | 0.0119 | 0.0199 | 0.0286 | 0.0421 | 0.0558 | 39% |
| Cu–Cl | 2.171 | 1 | 0.0025 | 0.0028 | 0.0038 | 0.0050 | 0.0070 | 0.0091 | 85% |
| Cu–Cl | 2.185 | 1 | 0.0026 | 0.0031 | 0.0044 | 0.0059 | 0.0084 | 0.0110 | 84% |
| Cu–Cl | 2.217 | 1 | 0.0029 | 0.0036 | 0.0052 | 0.0072 | 0.0103 | 0.0135 | 83% |
| Cu–Cl | 2.220 | 1 | 0.0029 | 0.0036 | 0.0051 | 0.0069 | 0.0099 | 0.0130 | 89% |
| Cu–Cl | 2.227 | 1 | 0.0030 | 0.0037 | 0.0054 | 0.0075 | 0.0108 | 0.0141 | 84% |
| Cu–Cl | 2.237 | 1 | 0.0032 | 0.0046 | 0.0072 | 0.0101 | 0.0146 | 0.0193 | 81% |
| Cu–Cl | 2.238 | 1 | 0.0030 | 0.0035 | 0.0050 | 0.0068 | 0.0097 | 0.0127 | 84% |
| Cu–Cl | 2.258 | 1 | 0.0032 | 0.0039 | 0.0056 | 0.0078 | 0.0112 | 0.0147 | 83% |
| Cu–Cl | 2.380 | 1 | 0.0053 | 0.0097 | 0.0171 | 0.0250 | 0.0369 | 0.0490 | 68% |
| Cu–Cl | 2.418 | 1 | 0.0069 | 0.0154 | 0.0285 | 0.0420 | 0.0625 | 0.0831 | 66% |
| Cu–Cl | 2.498 | 1 | 0.0092 | 0.0239 | 0.0454 | 0.0673 | 0.1005 | 0.1338 | 49% |
| Ag–Cl | 2.680 | 1 | 0.0044 | 0.0065 | 0.0110 | 0.0158 | 0.0233 | 0.0309 | 63% |
| Ag–Cl | 2.685 | 1 | 0.0046 | 0.0076 | 0.0132 | 0.0191 | 0.0283 | 0.0375 | 64% |
| Ag–Cl | 2.709 | 1 | 0.0047 | 0.0075 | 0.0130 | 0.0189 | 0.0279 | 0.0370 | 68% |
| Ag–Cl | 2.717 | 1 | 0.0047 | 0.0072 | 0.0124 | 0.0180 | 0.0266 | 0.0352 | 59% |
| Ag–Cl | 2.720 | 1 | 0.0048 | 0.0080 | 0.0139 | 0.0203 | 0.0300 | 0.0398 | 60% |
| Ag–Cl | 2.729 | 1 | 0.0052 | 0.0091 | 0.0162 | 0.0237 | 0.0352 | 0.0467 | 53% |
| Ag–Cl | 2.756 | 1 | 0.0049 | 0.0080 | 0.0140 | 0.0204 | 0.0302 | 0.0400 | 53% |
| Ag–Cl | 2.765 | 1 | 0.0061 | 0.0115 | 0.0209 | 0.0307 | 0.0456 | 0.0606 | 46% |
| Ag–Cl | 2.800 | 1 | 0.0062 | 0.0117 | 0.0213 | 0.0313 | 0.0465 | 0.0618 | 45% |
| Ag–Cl | 2.821 | 1 | 0.0056 | 0.0103 | 0.0186 | 0.0273 | 0.0405 | 0.0538 | 38% |
| Ag–Cl | 2.888 | 1 | 0.0065 | 0.0139 | 0.0258 | 0.0381 | 0.0567 | 0.0755 | 36% |
| Ag–Cl | 2.978 | 1 | 0.0066 | 0.0138 | 0.0256 | 0.0377 | 0.0562 | 0.0747 | 35% |
| Cu–Ag | 2.849 | 1 | 0.0061 | 0.0146 | 0.0278 | 0.0414 | 0.0617 | 0.0822 | 62% |
| Cu–Ag | 2.994 | 1 | 0.0070 | 0.0181 | 0.0347 | 0.0516 | 0.0771 | 0.1027 | 34% |

Where a shell is narrow, a measurement sees its thermal σ² and the static variance of its lengths added together. By kind, and split at any gap of over 0.2 Å, these are:

| Pair | Contacts in the primitive cell | Mean length (Å) | Static variance (Å²) | Thermal σ² at 20 K (Å²) | At 300 K | Range of lengths (Å) | Range of σ² at 300 K |
| --- | --- | --- | --- | --- | --- | --- | --- |
| Li–Cl | 30 | 2.618 | 0.0096 | 0.0165 | 0.0528 | 2.423 to 2.852 | 0.0202 to 0.1163 |
| Na–Cl | 78 | 2.765 | 0.0014 | 0.0070 | 0.0194 | 2.705 to 2.862 | 0.0147 to 0.0301 |
| Cu–Cl | 11 | 2.277 | 0.0102 | 0.0041 | 0.0174 | 2.171 to 2.498 | 0.0050 to 0.0673 |
| Ag–Cl | 12 | 2.771 | 0.0072 | 0.0054 | 0.0251 | 2.680 to 2.978 | 0.0158 to 0.0381 |
| Cu–Ag | 2 | 2.921 | 0.0053 | 0.0065 | 0.0465 | 2.849 to 2.994 | 0.0414 to 0.0516 |

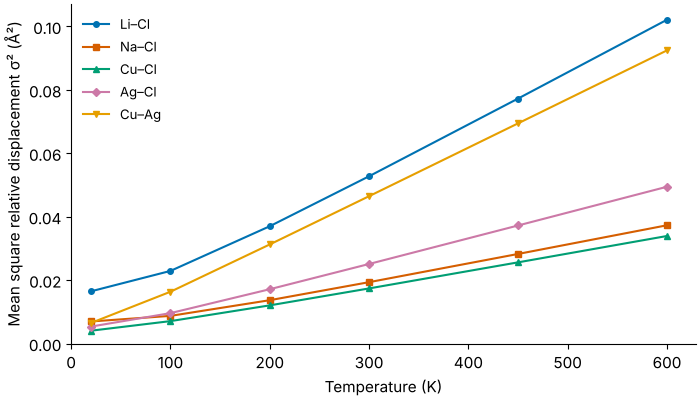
The mean σ² of each kind of near contact in ordering F1-1. A stiff bond has a small value that rises slowly.

#### Pair distribution

Every pair within 13.5 Å adds a Gaussian of variance σ² at its distance. With ρᵢⱼ(r) the pairs of two elements per Å and per atom, each counted from both of its atoms, ρ the atoms per Å³ and w an element's weight, G(r) = Σ wᵢ·wⱼ·ρᵢⱼ(r)/(⟨w⟩²·r) − 4πr·ρ. Here ρ = 1/20.495. For X-rays w is taken as the atomic number, and for neutrons it is the natural element's scattering length in pymatgen's table. That length is negative for Li, whose pairs with the other elements give negative peaks. At 300 K, in 1/Å²:

| r (Å) | X-rays | neutrons |
| --- | --- | --- |
| 1.20 | −0.74 | −0.74 |
| 1.30 | −0.80 | −0.80 |
| 1.40 | −0.86 | −0.86 |
| 1.50 | −0.92 | −0.92 |
| 1.60 | −0.98 | −0.98 |
| 1.70 | −1.04 | −1.04 |
| 1.80 | −1.09 | −1.10 |
| 1.90 | −1.14 | −1.15 |
| 2.00 | −1.13 | −1.15 |
| 2.10 | −0.63 | −0.72 |
| 2.20 | 0.12 | −0.10 |
| 2.30 | −0.29 | −0.62 |
| 2.40 | −0.70 | −1.20 |
| 2.50 | −0.17 | −0.91 |
| 2.60 | 1.17 | 0.23 |
| 2.70 | 2.41 | 1.43 |
| 2.80 | 2.27 | 1.41 |
| 2.90 | 0.96 | 0.25 |
| 3.00 | −0.31 | −0.87 |
| 3.10 | −1.02 | −1.44 |
| 3.20 | −1.33 | −1.62 |
| 3.30 | −1.37 | −1.53 |
| 3.40 | −1.12 | −1.04 |
| 3.50 | −0.47 | 0.01 |
| 3.60 | 0.54 | 1.54 |
| 3.70 | 1.66 | 3.14 |
| 3.80 | 2.44 | 4.22 |
| 3.90 | 2.47 | 4.23 |
| 4.00 | 1.68 | 3.06 |
| 4.10 | 0.53 | 1.35 |
| 4.20 | −0.39 | −0.08 |
| 4.30 | −0.82 | −0.92 |
| 4.40 | −0.85 | −1.30 |
| 4.50 | −0.55 | −1.25 |
| 4.60 | −0.10 | −0.94 |
| 4.70 | 0.18 | −0.69 |
| 4.80 | 0.12 | −0.68 |
| 4.90 | −0.25 | −0.91 |
| 5.00 | −0.73 | −1.21 |
| 5.10 | −1.11 | −1.41 |
| 5.20 | −1.28 | −1.41 |
| 5.30 | −1.20 | −1.13 |
| 5.40 | −0.99 | −0.70 |
| 5.50 | −0.89 | −0.48 |
| 5.60 | −0.98 | −0.71 |
| 5.70 | −0.96 | −1.05 |
| 5.80 | −0.49 | −1.00 |
| 5.90 | 0.45 | −0.46 |
| 6.00 | 1.49 | 0.29 |
| 6.10 | 2.08 | 0.80 |
| 6.20 | 1.95 | 0.86 |
| 6.30 | 1.37 | 0.77 |
| 6.40 | 0.99 | 1.09 |
| 6.50 | 1.13 | 2.01 |
| 6.60 | 1.56 | 3.11 |
| 6.70 | 1.71 | 3.62 |
| 6.80 | 1.20 | 3.03 |
| 6.90 | 0.10 | 1.46 |
| 7.00 | −1.13 | −0.39 |
| 7.10 | −2.07 | −1.84 |
| 7.20 | −2.55 | −2.62 |
| 7.30 | −2.59 | −2.75 |
| 7.40 | −2.31 | −2.42 |
| 7.50 | −1.81 | −1.78 |
| 7.60 | −1.21 | −1.05 |
| 7.70 | −0.68 | −0.48 |
| 7.80 | −0.27 | −0.26 |
| 7.90 | 0.09 | −0.28 |
| 8.00 | 0.57 | −0.23 |

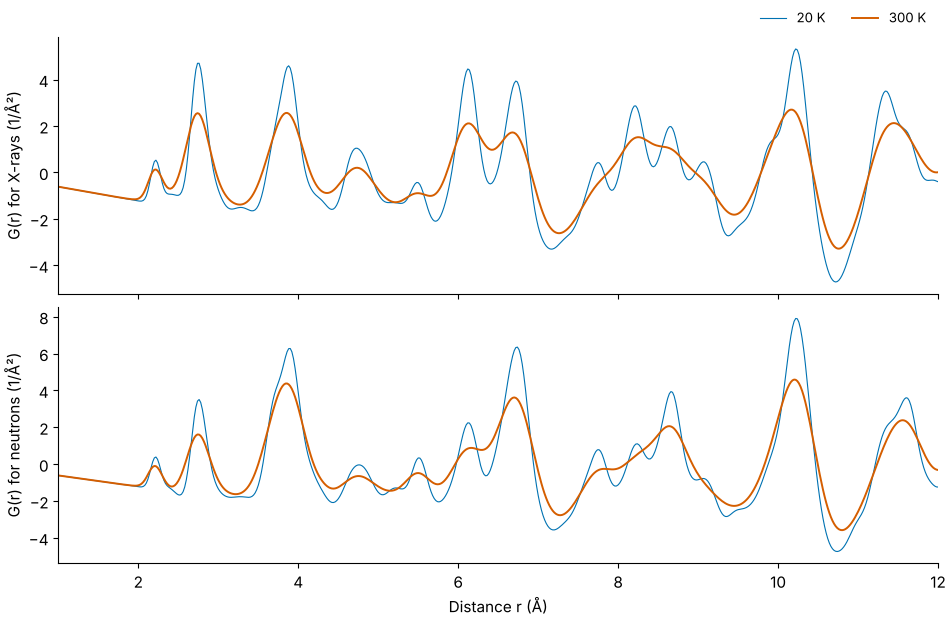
The reduced pair distribution function of ordering F1-1 at 20 and 300 K, weighted for X-rays and for neutrons. The peaks' widths come from harmonic vibration alone, with no instrument's blur.

#### Kinetic energies and isotopes

An atom's kinetic energy K is half of its share of every mode's energy, and its mean force constant is its mass times its mean square angular frequency. K exceeds the classical 3kT/2 by an amount that, when hot, goes as the force constant over the mass, so among one element's sites the stiffest draws the heavy isotopes most. Modes too soft to count elsewhere are given their classical energy here. For a nominal isotope one unit heavier than the element's mean mass m, whether or not it has one, ln β = (K/kT − 3/2)/(m + 1), to first order in the mass. For the first site below at 300 K that is (42.570/25.852 − 1.5)/(6.94 + 1) = 18.47×10⁻³. Between two phases at equilibrium the difference of their 1000 ln β is the vibrational part of the fractionation, per thousand. In the heaviest elements the nucleus's size matters more.

| Element | Atoms | Nearest neighbour (Å) | K at 20 K (meV) | K at 300 K | K at 600 K | Force constant (N/m) | 1000 ln β at 300 K | At 600 K |
| --- | --- | --- | --- | --- | --- | --- | --- | --- |
| Li | 1 | 2.423 | 20.059 | 42.570 | 79.490 | 21 | 18.47 | 4.71 |
| Li | 1 | 2.514 | 19.916 | 42.310 | 79.351 | 20 | 17.21 | 4.37 |
| Li | 1 | 2.508 | 19.707 | 42.319 | 79.358 | 20 | 17.25 | 4.39 |
| Li | 1 | 2.509 | 19.273 | 42.213 | 79.304 | 19 | 16.74 | 4.26 |
| Li | 1 | 2.488 | 20.416 | 42.508 | 79.454 | 21 | 18.17 | 4.62 |
| Na | 1 | 2.714 | 15.279 | 40.938 | 78.648 | 40 | 3.48 | 0.88 |
| Na | 1 | 2.711 | 15.268 | 40.938 | 78.648 | 40 | 3.48 | 0.88 |
| Na | 1 | 2.718 | 15.744 | 41.059 | 78.709 | 42 | 3.68 | 0.93 |
| Na | 1 | 2.745 | 15.345 | 40.950 | 78.654 | 40 | 3.50 | 0.88 |
| Na | 1 | 2.736 | 15.602 | 41.018 | 78.689 | 41 | 3.61 | 0.91 |
| Na | 1 | 2.716 | 15.377 | 40.956 | 78.657 | 40 | 3.51 | 0.89 |
| Na | 1 | 2.744 | 14.470 | 40.705 | 78.529 | 36 | 3.11 | 0.78 |
| Na | 1 | 2.760 | 15.347 | 40.941 | 78.649 | 40 | 3.49 | 0.88 |
| Na | 1 | 2.715 | 15.337 | 40.946 | 78.651 | 40 | 3.49 | 0.88 |
| Na | 1 | 2.735 | 15.843 | 41.081 | 78.720 | 43 | 3.71 | 0.94 |
| Na | 1 | 2.706 | 15.741 | 41.094 | 78.728 | 43 | 3.73 | 0.94 |
| Na | 1 | 2.705 | 15.865 | 41.120 | 78.741 | 43 | 3.78 | 0.96 |
| Na | 1 | 2.721 | 14.890 | 40.844 | 78.600 | 38 | 3.33 | 0.84 |
| Cl | 1 | 2.711 | 13.274 | 40.487 | 78.419 | 49 | 1.81 | 0.46 |
| Cl | 1 | 2.667 | 13.555 | 40.507 | 78.428 | 49 | 1.83 | 0.46 |
| Cl | 1 | 2.529 | 13.506 | 40.493 | 78.422 | 49 | 1.82 | 0.46 |
| Cl | 1 | 2.423 | 13.645 | 40.612 | 78.483 | 52 | 1.95 | 0.49 |
| Cl | 1 | 2.755 | 13.460 | 40.454 | 78.401 | 48 | 1.78 | 0.45 |
| Cl | 1 | 2.563 | 13.152 | 40.385 | 78.366 | 46 | 1.71 | 0.43 |
| Cl | 1 | 2.680 | 13.986 | 40.606 | 78.478 | 52 | 1.94 | 0.49 |
| Cl | 1 | 2.580 | 13.480 | 40.467 | 78.408 | 48 | 1.79 | 0.45 |
| Cl | 1 | 2.735 | 12.946 | 40.377 | 78.362 | 45 | 1.70 | 0.43 |
| Cl | 1 | 2.380 | 13.382 | 40.539 | 78.446 | 50 | 1.87 | 0.47 |
| Cl | 1 | 2.685 | 12.252 | 40.231 | 78.289 | 41 | 1.54 | 0.39 |
| Cl | 1 | 2.720 | 14.130 | 40.634 | 78.493 | 53 | 1.97 | 0.50 |
| Cl | 1 | 2.530 | 13.465 | 40.487 | 78.419 | 49 | 1.81 | 0.46 |
| Cl | 1 | 2.227 | 15.360 | 41.231 | 78.803 | 70 | 2.60 | 0.66 |
| Cl | 1 | 2.185 | 15.501 | 41.343 | 78.864 | 74 | 2.72 | 0.69 |
| Cl | 1 | 2.514 | 12.877 | 40.345 | 78.346 | 45 | 1.66 | 0.42 |
| Cl | 1 | 2.217 | 14.606 | 41.026 | 78.698 | 65 | 2.39 | 0.61 |
| Cl | 1 | 2.220 | 14.946 | 41.104 | 78.737 | 67 | 2.47 | 0.63 |
| Cl | 1 | 2.171 | 15.136 | 41.302 | 78.844 | 73 | 2.68 | 0.68 |
| Cl | 1 | 2.238 | 14.927 | 41.069 | 78.719 | 66 | 2.43 | 0.62 |
| Cl | 1 | 2.258 | 14.879 | 41.032 | 78.699 | 65 | 2.39 | 0.61 |
| Cl | 1 | 2.528 | 12.873 | 40.324 | 78.335 | 44 | 1.64 | 0.41 |
| Cl | 1 | 2.488 | 13.416 | 40.470 | 78.410 | 48 | 1.80 | 0.45 |
| Cl | 1 | 2.237 | 15.148 | 41.132 | 78.752 | 68 | 2.50 | 0.63 |
| Cu | 1 | 2.220 | 8.630 | 39.941 | 78.149 | 60 | 0.70 | 0.18 |
| Cu | 1 | 2.238 | 8.508 | 39.846 | 78.099 | 55 | 0.64 | 0.16 |
| Cu | 1 | 2.217 | 8.267 | 39.908 | 78.133 | 59 | 0.68 | 0.17 |
| Cu | 1 | 2.171 | 9.252 | 40.317 | 78.348 | 81 | 0.92 | 0.24 |
| Ag | 1 | 2.685 | 6.503 | 39.220 | 77.778 | 38 | 0.16 | 0.04 |
| Ag | 1 | 2.680 | 6.260 | 39.196 | 77.766 | 36 | 0.15 | 0.04 |

### Ordering F1-172

The phonons are the learned potential's, from a supercell of 336 atoms and a mesh of 10×6×6 wave vectors. Distances are those of its static structure, with no thermal expansion.

#### Near contacts

Each row is a set of contacts that symmetry makes equal, in the first shell of its two elements. Two elements are listed if their shortest distance is within 1.25 times the larger of their nearest-neighbour distances. A shell ends at the widest gap in their distances that begins within 1.35 times the shortest. σ² is in Å². The last column is the share of the two atoms' separate motion at 300 K that their moving together removes.

| Pair | Length (Å) | In the primitive cell | σ² at 20 K | σ² at 100 K | σ² at 200 K | σ² at 300 K | σ² at 450 K | σ² at 600 K | Correlation |
| --- | --- | --- | --- | --- | --- | --- | --- | --- | --- |
| Li–Cl | 2.430 | 1 | 0.0113 | 0.0123 | 0.0164 | 0.0220 | 0.0312 | 0.0407 | 67% |
| Li–Cl | 2.479 | 1 | 0.0139 | 0.0170 | 0.0255 | 0.0356 | 0.0514 | 0.0677 | 50% |
| Li–Cl | 2.506 | 1 | 0.0131 | 0.0154 | 0.0224 | 0.0308 | 0.0444 | 0.0583 | 51% |
| Li–Cl | 2.509 | 1 | 0.0119 | 0.0135 | 0.0187 | 0.0254 | 0.0363 | 0.0475 | 52% |
| Li–Cl | 2.531 | 1 | 0.0143 | 0.0168 | 0.0249 | 0.0346 | 0.0500 | 0.0657 | 36% |
| Li–Cl | 2.532 | 1 | 0.0163 | 0.0208 | 0.0326 | 0.0462 | 0.0674 | 0.0889 | 40% |
| Li–Cl | 2.546 | 1 | 0.0149 | 0.0180 | 0.0271 | 0.0380 | 0.0551 | 0.0726 | 37% |
| Li–Cl | 2.546 | 1 | 0.0145 | 0.0178 | 0.0270 | 0.0377 | 0.0547 | 0.0721 | 49% |
| Li–Cl | 2.552 | 1 | 0.0130 | 0.0157 | 0.0231 | 0.0320 | 0.0462 | 0.0607 | 34% |
| Li–Cl | 2.566 | 1 | 0.0161 | 0.0198 | 0.0306 | 0.0432 | 0.0629 | 0.0829 | 33% |
| Li–Cl | 2.577 | 1 | 0.0151 | 0.0192 | 0.0297 | 0.0418 | 0.0608 | 0.0802 | 24% |
| Li–Cl | 2.584 | 1 | 0.0161 | 0.0201 | 0.0312 | 0.0441 | 0.0642 | 0.0848 | 28% |
| Li–Cl | 2.585 | 1 | 0.0184 | 0.0249 | 0.0406 | 0.0582 | 0.0854 | 0.1129 | 29% |
| Li–Cl | 2.589 | 1 | 0.0154 | 0.0196 | 0.0303 | 0.0428 | 0.0623 | 0.0821 | 30% |
| Li–Cl | 2.591 | 1 | 0.0148 | 0.0203 | 0.0319 | 0.0451 | 0.0658 | 0.0869 | 26% |
| Li–Cl | 2.645 | 1 | 0.0172 | 0.0229 | 0.0368 | 0.0525 | 0.0769 | 0.1016 | 15% |
| Li–Cl | 2.655 | 1 | 0.0221 | 0.0347 | 0.0599 | 0.0871 | 0.1287 | 0.1707 | 5% |
| Li–Cl | 2.660 | 1 | 0.0248 | 0.0419 | 0.0743 | 0.1087 | 0.1612 | 0.2140 | −6% |
| Li–Cl | 2.661 | 1 | 0.0174 | 0.0235 | 0.0380 | 0.0543 | 0.0795 | 0.1052 | 13% |
| Li–Cl | 2.668 | 1 | 0.0168 | 0.0224 | 0.0359 | 0.0511 | 0.0747 | 0.0987 | 13% |
| Li–Cl | 2.672 | 1 | 0.0180 | 0.0265 | 0.0441 | 0.0633 | 0.0931 | 0.1233 | 5% |
| Li–Cl | 2.687 | 1 | 0.0184 | 0.0254 | 0.0417 | 0.0597 | 0.0877 | 0.1160 | 9% |
| Li–Cl | 2.689 | 1 | 0.0165 | 0.0241 | 0.0394 | 0.0563 | 0.0826 | 0.1093 | 13% |
| Li–Cl | 2.691 | 1 | 0.0172 | 0.0242 | 0.0396 | 0.0566 | 0.0830 | 0.1098 | 6% |
| Li–Cl | 2.695 | 1 | 0.0212 | 0.0310 | 0.0526 | 0.0762 | 0.1123 | 0.1489 | 5% |
| Li–Cl | 2.707 | 1 | 0.0181 | 0.0301 | 0.0516 | 0.0746 | 0.1100 | 0.1458 | −5% |
| Li–Cl | 2.720 | 1 | 0.0232 | 0.0362 | 0.0628 | 0.0914 | 0.1352 | 0.1794 | −2% |
| Li–Cl | 2.807 | 1 | 0.0256 | 0.0459 | 0.0823 | 0.1207 | 0.1791 | 0.2379 | −24% |
| Li–Cl | 2.895 | 1 | 0.0227 | 0.0434 | 0.0776 | 0.1137 | 0.1686 | 0.2240 | −30% |
| Li–Cl | 2.914 | 1 | 0.0236 | 0.0417 | 0.0741 | 0.1084 | 0.1607 | 0.2134 | −21% |
| Na–Cl | 2.669 | 1 | 0.0057 | 0.0066 | 0.0096 | 0.0133 | 0.0192 | 0.0252 | 69% |
| Na–Cl | 2.697 | 1 | 0.0062 | 0.0074 | 0.0111 | 0.0155 | 0.0224 | 0.0295 | 66% |
| Na–Cl | 2.697 | 1 | 0.0060 | 0.0071 | 0.0105 | 0.0147 | 0.0212 | 0.0279 | 62% |
| Na–Cl | 2.707 | 1 | 0.0060 | 0.0071 | 0.0106 | 0.0147 | 0.0213 | 0.0281 | 58% |
| Na–Cl | 2.707 | 1 | 0.0061 | 0.0072 | 0.0106 | 0.0148 | 0.0215 | 0.0282 | 59% |
| Na–Cl | 2.708 | 1 | 0.0063 | 0.0075 | 0.0114 | 0.0160 | 0.0232 | 0.0305 | 64% |
| Na–Cl | 2.712 | 1 | 0.0062 | 0.0073 | 0.0110 | 0.0153 | 0.0221 | 0.0292 | 56% |
| Na–Cl | 2.714 | 1 | 0.0061 | 0.0073 | 0.0109 | 0.0151 | 0.0219 | 0.0289 | 57% |
| Na–Cl | 2.715 | 1 | 0.0063 | 0.0074 | 0.0110 | 0.0154 | 0.0223 | 0.0294 | 57% |
| Na–Cl | 2.724 | 1 | 0.0064 | 0.0076 | 0.0115 | 0.0160 | 0.0233 | 0.0307 | 55% |
| Na–Cl | 2.724 | 1 | 0.0063 | 0.0077 | 0.0117 | 0.0164 | 0.0238 | 0.0313 | 59% |
| Na–Cl | 2.727 | 1 | 0.0064 | 0.0076 | 0.0115 | 0.0161 | 0.0234 | 0.0308 | 57% |
| Na–Cl | 2.731 | 1 | 0.0064 | 0.0077 | 0.0116 | 0.0163 | 0.0236 | 0.0311 | 54% |
| Na–Cl | 2.734 | 1 | 0.0066 | 0.0080 | 0.0122 | 0.0172 | 0.0249 | 0.0329 | 58% |
| Na–Cl | 2.735 | 1 | 0.0065 | 0.0080 | 0.0123 | 0.0173 | 0.0251 | 0.0332 | 60% |
| Na–Cl | 2.735 | 1 | 0.0063 | 0.0077 | 0.0116 | 0.0163 | 0.0237 | 0.0312 | 57% |
| Na–Cl | 2.736 | 1 | 0.0065 | 0.0081 | 0.0125 | 0.0175 | 0.0255 | 0.0336 | 59% |
| Na–Cl | 2.736 | 1 | 0.0068 | 0.0084 | 0.0130 | 0.0184 | 0.0268 | 0.0354 | 57% |
| Na–Cl | 2.737 | 1 | 0.0067 | 0.0082 | 0.0127 | 0.0178 | 0.0260 | 0.0342 | 60% |
| Na–Cl | 2.738 | 1 | 0.0064 | 0.0078 | 0.0118 | 0.0166 | 0.0241 | 0.0317 | 60% |
| Na–Cl | 2.742 | 1 | 0.0065 | 0.0078 | 0.0119 | 0.0167 | 0.0243 | 0.0320 | 53% |
| Na–Cl | 2.743 | 1 | 0.0065 | 0.0078 | 0.0119 | 0.0167 | 0.0243 | 0.0320 | 51% |
| Na–Cl | 2.743 | 1 | 0.0066 | 0.0079 | 0.0121 | 0.0170 | 0.0248 | 0.0327 | 52% |
| Na–Cl | 2.744 | 1 | 0.0066 | 0.0079 | 0.0120 | 0.0169 | 0.0246 | 0.0324 | 51% |
| Na–Cl | 2.744 | 1 | 0.0066 | 0.0080 | 0.0123 | 0.0173 | 0.0251 | 0.0331 | 54% |
| Na–Cl | 2.744 | 1 | 0.0065 | 0.0079 | 0.0120 | 0.0168 | 0.0244 | 0.0321 | 53% |
| Na–Cl | 2.746 | 1 | 0.0067 | 0.0080 | 0.0123 | 0.0173 | 0.0252 | 0.0332 | 54% |
| Na–Cl | 2.746 | 1 | 0.0066 | 0.0080 | 0.0122 | 0.0172 | 0.0250 | 0.0329 | 54% |
| Na–Cl | 2.746 | 1 | 0.0066 | 0.0080 | 0.0122 | 0.0172 | 0.0250 | 0.0330 | 52% |
| Na–Cl | 2.747 | 1 | 0.0067 | 0.0080 | 0.0123 | 0.0173 | 0.0252 | 0.0332 | 52% |
| Na–Cl | 2.748 | 1 | 0.0070 | 0.0087 | 0.0135 | 0.0192 | 0.0280 | 0.0369 | 62% |
| Na–Cl | 2.748 | 1 | 0.0068 | 0.0083 | 0.0127 | 0.0179 | 0.0261 | 0.0345 | 55% |
| Na–Cl | 2.748 | 1 | 0.0067 | 0.0083 | 0.0129 | 0.0183 | 0.0266 | 0.0351 | 53% |
| Na–Cl | 2.750 | 1 | 0.0067 | 0.0081 | 0.0125 | 0.0176 | 0.0256 | 0.0338 | 55% |
| Na–Cl | 2.754 | 1 | 0.0069 | 0.0087 | 0.0137 | 0.0194 | 0.0283 | 0.0374 | 64% |
| Na–Cl | 2.758 | 1 | 0.0069 | 0.0085 | 0.0133 | 0.0188 | 0.0274 | 0.0362 | 54% |
| Na–Cl | 2.760 | 1 | 0.0067 | 0.0083 | 0.0128 | 0.0180 | 0.0262 | 0.0346 | 53% |
| Na–Cl | 2.763 | 1 | 0.0071 | 0.0090 | 0.0141 | 0.0200 | 0.0292 | 0.0385 | 60% |
| Na–Cl | 2.763 | 1 | 0.0068 | 0.0083 | 0.0129 | 0.0182 | 0.0265 | 0.0349 | 54% |
| Na–Cl | 2.764 | 1 | 0.0068 | 0.0084 | 0.0129 | 0.0182 | 0.0266 | 0.0351 | 49% |
| Na–Cl | 2.767 | 1 | 0.0068 | 0.0087 | 0.0136 | 0.0193 | 0.0281 | 0.0371 | 52% |
| Na–Cl | 2.769 | 1 | 0.0068 | 0.0085 | 0.0132 | 0.0186 | 0.0271 | 0.0358 | 48% |
| Na–Cl | 2.771 | 1 | 0.0071 | 0.0088 | 0.0138 | 0.0195 | 0.0285 | 0.0376 | 54% |
| Na–Cl | 2.771 | 1 | 0.0071 | 0.0088 | 0.0139 | 0.0196 | 0.0287 | 0.0379 | 53% |
| Na–Cl | 2.771 | 1 | 0.0075 | 0.0096 | 0.0153 | 0.0218 | 0.0319 | 0.0421 | 53% |
| Na–Cl | 2.774 | 1 | 0.0069 | 0.0085 | 0.0133 | 0.0188 | 0.0273 | 0.0361 | 47% |
| Na–Cl | 2.774 | 1 | 0.0069 | 0.0086 | 0.0134 | 0.0190 | 0.0277 | 0.0365 | 48% |
| Na–Cl | 2.774 | 1 | 0.0073 | 0.0093 | 0.0148 | 0.0210 | 0.0307 | 0.0405 | 53% |
| Na–Cl | 2.775 | 1 | 0.0069 | 0.0086 | 0.0134 | 0.0189 | 0.0276 | 0.0364 | 45% |
| Na–Cl | 2.775 | 1 | 0.0070 | 0.0088 | 0.0138 | 0.0195 | 0.0284 | 0.0376 | 52% |
| Na–Cl | 2.778 | 1 | 0.0074 | 0.0102 | 0.0165 | 0.0236 | 0.0346 | 0.0458 | 58% |
| Na–Cl | 2.780 | 1 | 0.0070 | 0.0086 | 0.0135 | 0.0190 | 0.0278 | 0.0366 | 49% |
| Na–Cl | 2.781 | 1 | 0.0075 | 0.0096 | 0.0154 | 0.0220 | 0.0321 | 0.0425 | 51% |
| Na–Cl | 2.781 | 1 | 0.0076 | 0.0099 | 0.0160 | 0.0229 | 0.0335 | 0.0443 | 51% |
| Na–Cl | 2.782 | 1 | 0.0073 | 0.0094 | 0.0150 | 0.0213 | 0.0312 | 0.0412 | 48% |
| Na–Cl | 2.782 | 1 | 0.0073 | 0.0094 | 0.0149 | 0.0212 | 0.0310 | 0.0410 | 54% |
| Na–Cl | 2.783 | 1 | 0.0070 | 0.0087 | 0.0136 | 0.0193 | 0.0282 | 0.0372 | 46% |
| Na–Cl | 2.784 | 1 | 0.0070 | 0.0089 | 0.0139 | 0.0197 | 0.0288 | 0.0381 | 47% |
| Na–Cl | 2.784 | 1 | 0.0070 | 0.0087 | 0.0136 | 0.0193 | 0.0282 | 0.0372 | 48% |
| Na–Cl | 2.785 | 1 | 0.0074 | 0.0097 | 0.0155 | 0.0222 | 0.0324 | 0.0429 | 52% |
| Na–Cl | 2.788 | 1 | 0.0080 | 0.0110 | 0.0180 | 0.0259 | 0.0381 | 0.0504 | 59% |
| Na–Cl | 2.788 | 1 | 0.0070 | 0.0088 | 0.0138 | 0.0195 | 0.0284 | 0.0375 | 45% |
| Na–Cl | 2.789 | 1 | 0.0072 | 0.0092 | 0.0146 | 0.0208 | 0.0304 | 0.0401 | 49% |
| Na–Cl | 2.790 | 1 | 0.0072 | 0.0097 | 0.0156 | 0.0223 | 0.0327 | 0.0432 | 54% |
| Na–Cl | 2.792 | 1 | 0.0077 | 0.0102 | 0.0165 | 0.0235 | 0.0345 | 0.0456 | 50% |
| Na–Cl | 2.794 | 1 | 0.0075 | 0.0096 | 0.0153 | 0.0218 | 0.0319 | 0.0422 | 55% |
| Na–Cl | 2.802 | 1 | 0.0075 | 0.0100 | 0.0161 | 0.0229 | 0.0336 | 0.0444 | 47% |
| Na–Cl | 2.804 | 1 | 0.0076 | 0.0098 | 0.0158 | 0.0226 | 0.0330 | 0.0437 | 49% |
| Na–Cl | 2.821 | 1 | 0.0077 | 0.0104 | 0.0170 | 0.0244 | 0.0358 | 0.0474 | 42% |
| Na–Cl | 2.822 | 1 | 0.0083 | 0.0119 | 0.0199 | 0.0286 | 0.0421 | 0.0558 | 48% |
| Na–Cl | 2.825 | 1 | 0.0082 | 0.0118 | 0.0198 | 0.0285 | 0.0419 | 0.0555 | 43% |
| Na–Cl | 2.826 | 1 | 0.0085 | 0.0122 | 0.0204 | 0.0295 | 0.0434 | 0.0575 | 53% |
| Na–Cl | 2.830 | 1 | 0.0079 | 0.0107 | 0.0176 | 0.0252 | 0.0370 | 0.0490 | 39% |
| Na–Cl | 2.832 | 1 | 0.0083 | 0.0117 | 0.0196 | 0.0282 | 0.0415 | 0.0549 | 42% |
| Na–Cl | 2.835 | 1 | 0.0079 | 0.0112 | 0.0184 | 0.0265 | 0.0389 | 0.0516 | 48% |
| Na–Cl | 2.836 | 1 | 0.0085 | 0.0122 | 0.0205 | 0.0296 | 0.0435 | 0.0577 | 45% |
| Na–Cl | 2.868 | 1 | 0.0085 | 0.0122 | 0.0204 | 0.0295 | 0.0434 | 0.0575 | 42% |
| Na–Cl | 2.870 | 1 | 0.0087 | 0.0130 | 0.0221 | 0.0320 | 0.0471 | 0.0625 | 39% |
| Na–Cu | 3.141 | 1 | 0.0073 | 0.0119 | 0.0206 | 0.0300 | 0.0443 | 0.0588 | 46% |
| Na–Cu | 3.163 | 1 | 0.0077 | 0.0134 | 0.0236 | 0.0344 | 0.0510 | 0.0677 | 43% |
| Na–Cu | 3.248 | 1 | 0.0079 | 0.0150 | 0.0268 | 0.0392 | 0.0582 | 0.0773 | 47% |
| Na–Cu | 3.498 | 1 | 0.0096 | 0.0206 | 0.0380 | 0.0561 | 0.0835 | 0.1110 | 31% |
| Na–Cu | 3.632 | 1 | 0.0100 | 0.0210 | 0.0388 | 0.0572 | 0.0851 | 0.1131 | 36% |
| Na–Cu | 3.642 | 1 | 0.0184 | 0.0616 | 0.1198 | 0.1788 | 0.2675 | 0.3563 | 31% |
| Na–Cu | 3.735 | 1 | 0.0095 | 0.0192 | 0.0351 | 0.0517 | 0.0770 | 0.1023 | 21% |
| Na–Cu | 3.778 | 1 | 0.0191 | 0.0658 | 0.1283 | 0.1914 | 0.2865 | 0.3817 | 26% |
| Cu–Cl | 2.154 | 1 | 0.0023 | 0.0025 | 0.0031 | 0.0040 | 0.0056 | 0.0072 | 88% |
| Cu–Cl | 2.171 | 1 | 0.0024 | 0.0027 | 0.0036 | 0.0047 | 0.0066 | 0.0086 | 87% |
| Cu–Cl | 2.177 | 1 | 0.0028 | 0.0046 | 0.0072 | 0.0102 | 0.0148 | 0.0195 | 81% |
| Cu–Cl | 2.189 | 1 | 0.0031 | 0.0052 | 0.0085 | 0.0121 | 0.0177 | 0.0234 | 76% |
| Cu–Cl | 2.212 | 1 | 0.0028 | 0.0035 | 0.0050 | 0.0068 | 0.0097 | 0.0127 | 83% |
| Cu–Cl | 2.218 | 1 | 0.0029 | 0.0038 | 0.0055 | 0.0076 | 0.0109 | 0.0143 | 83% |
| Cu–Cl | 2.227 | 1 | 0.0029 | 0.0034 | 0.0048 | 0.0065 | 0.0093 | 0.0121 | 83% |
| Cu–Cl | 2.235 | 1 | 0.0031 | 0.0038 | 0.0056 | 0.0077 | 0.0111 | 0.0146 | 84% |
| Cu–Cl | 2.397 | 1 | 0.0058 | 0.0112 | 0.0201 | 0.0295 | 0.0437 | 0.0581 | 63% |
| Cu–Cl | 2.462 | 1 | 0.0084 | 0.0207 | 0.0390 | 0.0578 | 0.0862 | 0.1147 | 46% |
| Ag–Cl | 2.596 | 1 | 0.0039 | 0.0051 | 0.0083 | 0.0118 | 0.0173 | 0.0229 | 78% |
| Ag–Cl | 2.691 | 1 | 0.0045 | 0.0069 | 0.0118 | 0.0171 | 0.0252 | 0.0335 | 68% |
| Ag–Cl | 2.692 | 1 | 0.0046 | 0.0075 | 0.0130 | 0.0189 | 0.0279 | 0.0371 | 58% |
| Ag–Cl | 2.697 | 1 | 0.0045 | 0.0068 | 0.0116 | 0.0167 | 0.0247 | 0.0327 | 62% |
| Ag–Cl | 2.703 | 1 | 0.0048 | 0.0081 | 0.0142 | 0.0206 | 0.0305 | 0.0405 | 55% |
| Ag–Cl | 2.758 | 1 | 0.0056 | 0.0116 | 0.0211 | 0.0310 | 0.0461 | 0.0613 | 57% |
| Ag–Cl | 2.791 | 1 | 0.0051 | 0.0085 | 0.0149 | 0.0218 | 0.0323 | 0.0429 | 53% |
| Ag–Cl | 2.800 | 1 | 0.0060 | 0.0109 | 0.0197 | 0.0289 | 0.0430 | 0.0571 | 46% |
| Ag–Cl | 2.815 | 1 | 0.0064 | 0.0133 | 0.0246 | 0.0362 | 0.0539 | 0.0717 | 48% |
| Ag–Cl | 2.846 | 1 | 0.0067 | 0.0164 | 0.0307 | 0.0454 | 0.0677 | 0.0901 | 41% |
| Ag–Cl | 2.889 | 1 | 0.0067 | 0.0143 | 0.0266 | 0.0393 | 0.0585 | 0.0778 | 27% |
| Ag–Cl | 2.935 | 1 | 0.0084 | 0.0205 | 0.0389 | 0.0577 | 0.0861 | 0.1146 | 19% |
| Cu–Ag | 3.071 | 1 | 0.0071 | 0.0186 | 0.0358 | 0.0533 | 0.0796 | 0.1061 | 24% |
| Cu–Ag | 3.079 | 1 | 0.0107 | 0.0364 | 0.0713 | 0.1066 | 0.1596 | 0.2127 | 41% |

Where a shell is narrow, a measurement sees its thermal σ² and the static variance of its lengths added together. By kind, and split at any gap of over 0.2 Å, these are:

| Pair | Contacts in the primitive cell | Mean length (Å) | Static variance (Å²) | Thermal σ² at 20 K (Å²) | At 300 K | Range of lengths (Å) | Range of σ² at 300 K |
| --- | --- | --- | --- | --- | --- | --- | --- |
| Li–Cl | 30 | 2.630 | 0.0121 | 0.0174 | 0.0584 | 2.430 to 2.914 | 0.0220 to 0.1207 |
| Na–Cl | 78 | 2.765 | 0.0015 | 0.0070 | 0.0198 | 2.669 to 2.870 | 0.0133 to 0.0320 |
| Na–Cu from 3.14 Å | 3 | 3.184 | 0.0021 | 0.0077 | 0.0345 | 3.141 to 3.248 | 0.0300 to 0.0392 |
| Na–Cu from 3.50 Å | 5 | 3.657 | 0.0094 | 0.0133 | 0.1070 | 3.498 to 3.778 | 0.0517 to 0.1914 |
| Cu–Cl | 10 | 2.244 | 0.0094 | 0.0037 | 0.0147 | 2.154 to 2.462 | 0.0040 to 0.0578 |
| Ag–Cl | 12 | 2.768 | 0.0086 | 0.0056 | 0.0288 | 2.596 to 2.935 | 0.0118 to 0.0577 |
| Cu–Ag | 2 | 3.075 | 0.0000 | 0.0089 | 0.0799 | 3.071 to 3.079 | 0.0533 to 0.1066 |

#### Pair distribution

Every pair within 13.5 Å adds a Gaussian of variance σ² at its distance. With ρᵢⱼ(r) the pairs of two elements per Å and per atom, each counted from both of its atoms, ρ the atoms per Å³ and w an element's weight, G(r) = Σ wᵢ·wⱼ·ρᵢⱼ(r)/(⟨w⟩²·r) − 4πr·ρ. Here ρ = 1/20.539. For X-rays w is taken as the atomic number, and for neutrons it is the natural element's scattering length in pymatgen's table. That length is negative for Li, whose pairs with the other elements give negative peaks. At 300 K, in 1/Å²:

| r (Å) | X-rays | neutrons |
| --- | --- | --- |
| 1.20 | −0.73 | −0.73 |
| 1.30 | −0.79 | −0.79 |
| 1.40 | −0.85 | −0.85 |
| 1.50 | −0.91 | −0.91 |
| 1.60 | −0.97 | −0.97 |
| 1.70 | −1.03 | −1.03 |
| 1.80 | −1.09 | −1.09 |
| 1.90 | −1.13 | −1.14 |
| 2.00 | −1.07 | −1.10 |
| 2.10 | −0.46 | −0.56 |
| 2.20 | 0.09 | −0.13 |
| 2.30 | −0.52 | −0.84 |
| 2.40 | −0.80 | −1.29 |
| 2.50 | −0.19 | −0.91 |
| 2.60 | 1.10 | 0.23 |
| 2.70 | 2.17 | 1.35 |
| 2.80 | 1.98 | 1.30 |
| 2.90 | 0.80 | 0.21 |
| 3.00 | −0.30 | −0.81 |
| 3.10 | −0.88 | −1.33 |
| 3.20 | −1.12 | −1.48 |
| 3.30 | −1.16 | −1.40 |
| 3.40 | −0.94 | −0.94 |
| 3.50 | −0.34 | 0.08 |
| 3.60 | 0.62 | 1.61 |
| 3.70 | 1.67 | 3.21 |
| 3.80 | 2.36 | 4.22 |
| 3.90 | 2.31 | 4.12 |
| 4.00 | 1.53 | 2.93 |
| 4.10 | 0.48 | 1.30 |
| 4.20 | −0.33 | −0.04 |
| 4.30 | −0.74 | −0.87 |
| 4.40 | −0.82 | −1.29 |
| 4.50 | −0.61 | −1.30 |
| 4.60 | −0.29 | −1.07 |
| 4.70 | −0.10 | −0.89 |
| 4.80 | −0.18 | −0.89 |
| 4.90 | −0.47 | −1.05 |
| 5.00 | −0.82 | −1.24 |
| 5.10 | −1.08 | −1.33 |
| 5.20 | −1.16 | −1.24 |
| 5.30 | −1.04 | −0.92 |
| 5.40 | −0.83 | −0.50 |
| 5.50 | −0.76 | −0.36 |
| 5.60 | −0.85 | −0.64 |
| 5.70 | −0.83 | −0.99 |
| 5.80 | −0.38 | −0.96 |
| 5.90 | 0.47 | −0.46 |
| 6.00 | 1.39 | 0.24 |
| 6.10 | 1.91 | 0.72 |
| 6.20 | 1.82 | 0.81 |
| 6.30 | 1.40 | 0.81 |
| 6.40 | 1.15 | 1.18 |
| 6.50 | 1.28 | 2.02 |
| 6.60 | 1.58 | 2.91 |
| 6.70 | 1.62 | 3.25 |
| 6.80 | 1.11 | 2.69 |
| 6.90 | 0.15 | 1.37 |
| 7.00 | −0.94 | −0.21 |
| 7.10 | −1.85 | −1.54 |
| 7.20 | −2.38 | −2.35 |
| 7.30 | −2.54 | −2.60 |
| 7.40 | −2.36 | −2.39 |
| 7.50 | −1.93 | −1.84 |
| 7.60 | −1.36 | −1.14 |
| 7.70 | −0.81 | −0.57 |
| 7.80 | −0.36 | −0.30 |
| 7.90 | 0.06 | −0.25 |
| 8.00 | 0.56 | −0.15 |

#### Kinetic energies and isotopes

An atom's kinetic energy K is half of its share of every mode's energy, and its mean force constant is its mass times its mean square angular frequency. K exceeds the classical 3kT/2 by an amount that, when hot, goes as the force constant over the mass, so among one element's sites the stiffest draws the heavy isotopes most. Modes too soft to count elsewhere are given their classical energy here. For a nominal isotope one unit heavier than the element's mean mass m, whether or not it has one, ln β = (K/kT − 3/2)/(m + 1), to first order in the mass. For the first site below at 300 K that is (42.643/25.852 − 1.5)/(6.94 + 1) = 18.83×10⁻³. Between two phases at equilibrium the difference of their 1000 ln β is the vibrational part of the fractionation, per thousand. In the heaviest elements the nucleus's size matters more.

| Element | Atoms | Nearest neighbour (Å) | K at 20 K (meV) | K at 300 K | K at 600 K | Force constant (N/m) | 1000 ln β at 300 K | At 600 K |
| --- | --- | --- | --- | --- | --- | --- | --- | --- |
| Li | 1 | 2.430 | 20.476 | 42.643 | 79.526 | 22 | 18.83 | 4.80 |
| Li | 1 | 2.509 | 20.335 | 42.538 | 79.471 | 21 | 18.32 | 4.66 |
| Li | 1 | 2.546 | 18.654 | 41.960 | 79.172 | 18 | 15.50 | 3.94 |
| Li | 1 | 2.531 | 18.737 | 42.019 | 79.203 | 18 | 15.79 | 4.01 |
| Li | 1 | 2.506 | 18.720 | 41.997 | 79.192 | 18 | 15.68 | 3.98 |
| Na | 1 | 2.727 | 15.341 | 40.960 | 78.659 | 40 | 3.52 | 0.89 |
| Na | 1 | 2.697 | 15.231 | 40.939 | 78.649 | 40 | 3.48 | 0.88 |
| Na | 1 | 2.731 | 14.954 | 40.857 | 78.606 | 38 | 3.35 | 0.85 |
| Na | 1 | 2.715 | 15.331 | 40.944 | 78.650 | 40 | 3.49 | 0.88 |
| Na | 1 | 2.707 | 16.188 | 41.189 | 78.776 | 45 | 3.89 | 0.98 |
| Na | 1 | 2.743 | 15.557 | 41.014 | 78.686 | 41 | 3.60 | 0.91 |
| Na | 1 | 2.734 | 14.917 | 40.822 | 78.588 | 38 | 3.30 | 0.83 |
| Na | 1 | 2.750 | 15.272 | 40.925 | 78.641 | 40 | 3.46 | 0.87 |
| Na | 1 | 2.712 | 14.999 | 40.858 | 78.607 | 38 | 3.35 | 0.85 |
| Na | 1 | 2.742 | 15.753 | 41.061 | 78.710 | 42 | 3.68 | 0.93 |
| Na | 1 | 2.669 | 16.669 | 41.369 | 78.869 | 48 | 4.18 | 1.06 |
| Na | 1 | 2.771 | 14.819 | 40.785 | 78.569 | 37 | 3.24 | 0.82 |
| Na | 1 | 2.697 | 15.686 | 41.060 | 78.710 | 42 | 3.68 | 0.93 |
| Cl | 1 | 2.596 | 13.910 | 40.621 | 78.486 | 52 | 1.96 | 0.49 |
| Cl | 1 | 2.532 | 13.571 | 40.521 | 78.436 | 50 | 1.85 | 0.47 |
| Cl | 1 | 2.479 | 12.916 | 40.370 | 78.359 | 45 | 1.69 | 0.43 |
| Cl | 1 | 2.430 | 13.455 | 40.557 | 78.455 | 51 | 1.89 | 0.48 |
| Cl | 1 | 2.695 | 13.397 | 40.464 | 78.407 | 48 | 1.79 | 0.45 |
| Cl | 1 | 2.661 | 13.600 | 40.534 | 78.442 | 50 | 1.86 | 0.47 |
| Cl | 1 | 2.668 | 13.307 | 40.451 | 78.400 | 48 | 1.78 | 0.45 |
| Cl | 1 | 2.585 | 13.539 | 40.485 | 78.417 | 49 | 1.81 | 0.46 |
| Cl | 1 | 2.748 | 13.573 | 40.482 | 78.416 | 48 | 1.81 | 0.46 |
| Cl | 1 | 2.462 | 12.303 | 40.240 | 78.293 | 42 | 1.55 | 0.39 |
| Cl | 1 | 2.397 | 12.767 | 40.384 | 78.367 | 46 | 1.70 | 0.43 |
| Cl | 1 | 2.720 | 13.324 | 40.450 | 78.400 | 48 | 1.77 | 0.45 |
| Cl | 1 | 2.552 | 12.867 | 40.413 | 78.382 | 47 | 1.73 | 0.44 |
| Cl | 1 | 2.171 | 15.875 | 41.453 | 78.920 | 77 | 2.84 | 0.72 |
| Cl | 1 | 2.189 | 15.488 | 41.308 | 78.844 | 73 | 2.68 | 0.68 |
| Cl | 1 | 2.645 | 13.778 | 40.557 | 78.454 | 51 | 1.89 | 0.48 |
| Cl | 1 | 2.235 | 13.988 | 40.861 | 78.614 | 60 | 2.21 | 0.56 |
| Cl | 1 | 2.154 | 15.581 | 41.499 | 78.948 | 79 | 2.89 | 0.74 |
| Cl | 1 | 2.177 | 14.853 | 41.255 | 78.820 | 72 | 2.63 | 0.67 |
| Cl | 1 | 2.218 | 14.470 | 41.025 | 78.699 | 65 | 2.38 | 0.61 |
| Cl | 1 | 2.212 | 14.638 | 41.117 | 78.747 | 67 | 2.48 | 0.63 |
| Cl | 1 | 2.531 | 12.738 | 40.295 | 78.321 | 43 | 1.61 | 0.41 |
| Cl | 1 | 2.577 | 13.083 | 40.403 | 78.376 | 46 | 1.72 | 0.44 |
| Cl | 1 | 2.227 | 15.703 | 41.323 | 78.850 | 73 | 2.70 | 0.69 |
| Cu | 1 | 2.154 | 9.742 | 40.481 | 78.435 | 89 | 1.02 | 0.26 |
| Cu | 1 | 2.212 | 8.872 | 40.013 | 78.187 | 64 | 0.74 | 0.19 |
| Cu | 1 | 2.227 | 8.917 | 39.933 | 78.144 | 60 | 0.69 | 0.18 |
| Cu | 1 | 2.177 | 8.846 | 40.222 | 78.299 | 76 | 0.87 | 0.22 |
| Ag | 1 | 2.691 | 6.464 | 39.228 | 77.782 | 39 | 0.16 | 0.04 |
| Ag | 1 | 2.596 | 6.046 | 39.193 | 77.765 | 36 | 0.15 | 0.04 |

### Ordering F1-357

The phonons are the learned potential's, from a supercell of 336 atoms and a mesh of 10×6×6 wave vectors. Distances are those of its static structure, with no thermal expansion.

#### Near contacts

Each row is a set of contacts that symmetry makes equal, in the first shell of its two elements. Two elements are listed if their shortest distance is within 1.25 times the larger of their nearest-neighbour distances. A shell ends at the widest gap in their distances that begins within 1.35 times the shortest. σ² is in Å². The last column is the share of the two atoms' separate motion at 300 K that their moving together removes.

| Pair | Length (Å) | In the primitive cell | σ² at 20 K | σ² at 100 K | σ² at 200 K | σ² at 300 K | σ² at 450 K | σ² at 600 K | Correlation |
| --- | --- | --- | --- | --- | --- | --- | --- | --- | --- |
| Li–Cl | 2.443 | 1 | 0.0111 | 0.0122 | 0.0164 | 0.0220 | 0.0312 | 0.0407 | 59% |
| Li–Cl | 2.445 | 1 | 0.0115 | 0.0126 | 0.0171 | 0.0229 | 0.0325 | 0.0425 | 61% |
| Li–Cl | 2.484 | 1 | 0.0122 | 0.0137 | 0.0190 | 0.0258 | 0.0369 | 0.0483 | 59% |
| Li–Cl | 2.519 | 1 | 0.0144 | 0.0168 | 0.0248 | 0.0345 | 0.0499 | 0.0657 | 41% |
| Li–Cl | 2.520 | 1 | 0.0126 | 0.0144 | 0.0204 | 0.0279 | 0.0400 | 0.0525 | 54% |
| Li–Cl | 2.545 | 1 | 0.0162 | 0.0200 | 0.0310 | 0.0437 | 0.0637 | 0.0841 | 40% |
| Li–Cl | 2.556 | 1 | 0.0171 | 0.0232 | 0.0373 | 0.0532 | 0.0779 | 0.1029 | 34% |
| Li–Cl | 2.571 | 1 | 0.0151 | 0.0186 | 0.0285 | 0.0400 | 0.0582 | 0.0767 | 31% |
| Li–Cl | 2.580 | 1 | 0.0185 | 0.0267 | 0.0443 | 0.0637 | 0.0936 | 0.1239 | 27% |
| Li–Cl | 2.591 | 1 | 0.0147 | 0.0184 | 0.0280 | 0.0392 | 0.0570 | 0.0751 | 31% |
| Li–Cl | 2.595 | 1 | 0.0195 | 0.0273 | 0.0454 | 0.0653 | 0.0960 | 0.1272 | 29% |
| Li–Cl | 2.606 | 1 | 0.0149 | 0.0196 | 0.0305 | 0.0431 | 0.0627 | 0.0827 | 21% |
| Li–Cl | 2.610 | 1 | 0.0158 | 0.0200 | 0.0312 | 0.0440 | 0.0641 | 0.0846 | 24% |
| Li–Cl | 2.617 | 1 | 0.0198 | 0.0279 | 0.0466 | 0.0671 | 0.0987 | 0.1308 | 15% |
| Li–Cl | 2.625 | 1 | 0.0153 | 0.0205 | 0.0323 | 0.0457 | 0.0666 | 0.0880 | 27% |
| Li–Cl | 2.626 | 1 | 0.0139 | 0.0182 | 0.0281 | 0.0394 | 0.0573 | 0.0755 | 22% |
| Li–Cl | 2.643 | 1 | 0.0262 | 0.0467 | 0.0838 | 0.1228 | 0.1824 | 0.2423 | 15% |
| Li–Cl | 2.655 | 1 | 0.0160 | 0.0223 | 0.0360 | 0.0513 | 0.0751 | 0.0992 | 16% |
| Li–Cl | 2.666 | 1 | 0.0221 | 0.0336 | 0.0578 | 0.0839 | 0.1240 | 0.1645 | 3% |
| Li–Cl | 2.672 | 1 | 0.0152 | 0.0213 | 0.0342 | 0.0487 | 0.0711 | 0.0940 | 12% |
| Li–Cl | 2.686 | 1 | 0.0220 | 0.0330 | 0.0566 | 0.0821 | 0.1212 | 0.1608 | 5% |
| Li–Cl | 2.702 | 1 | 0.0215 | 0.0323 | 0.0552 | 0.0800 | 0.1181 | 0.1565 | 2% |
| Li–Cl | 2.707 | 1 | 0.0272 | 0.0507 | 0.0917 | 0.1348 | 0.2002 | 0.2661 | 8% |
| Li–Cl | 2.724 | 1 | 0.0225 | 0.0402 | 0.0712 | 0.1041 | 0.1542 | 0.2047 | −15% |
| Li–Cl | 2.733 | 1 | 0.0193 | 0.0288 | 0.0485 | 0.0700 | 0.1030 | 0.1365 | −7% |
| Li–Cl | 2.750 | 1 | 0.0213 | 0.0341 | 0.0590 | 0.0857 | 0.1267 | 0.1680 | −12% |
| Li–Cl | 2.790 | 1 | 0.0311 | 0.0648 | 0.1199 | 0.1771 | 0.2637 | 0.3507 | −20% |
| Li–Cl | 2.794 | 1 | 0.0315 | 0.0653 | 0.1210 | 0.1786 | 0.2660 | 0.3538 | −18% |
| Li–Cl | 2.808 | 1 | 0.0231 | 0.0418 | 0.0743 | 0.1087 | 0.1611 | 0.2140 | −24% |
| Li–Cl | 2.830 | 1 | 0.0243 | 0.0424 | 0.0754 | 0.1103 | 0.1635 | 0.2171 | −15% |
| Na–Cl | 2.674 | 1 | 0.0057 | 0.0068 | 0.0100 | 0.0139 | 0.0200 | 0.0263 | 68% |
| Na–Cl | 2.677 | 1 | 0.0058 | 0.0067 | 0.0099 | 0.0136 | 0.0197 | 0.0259 | 70% |
| Na–Cl | 2.688 | 1 | 0.0060 | 0.0071 | 0.0106 | 0.0147 | 0.0213 | 0.0281 | 67% |
| Na–Cl | 2.701 | 1 | 0.0063 | 0.0074 | 0.0112 | 0.0156 | 0.0226 | 0.0298 | 71% |
| Na–Cl | 2.702 | 1 | 0.0060 | 0.0072 | 0.0108 | 0.0150 | 0.0217 | 0.0286 | 61% |
| Na–Cl | 2.707 | 1 | 0.0062 | 0.0074 | 0.0112 | 0.0157 | 0.0228 | 0.0300 | 64% |
| Na–Cl | 2.708 | 1 | 0.0062 | 0.0073 | 0.0108 | 0.0151 | 0.0219 | 0.0288 | 56% |
| Na–Cl | 2.713 | 1 | 0.0062 | 0.0073 | 0.0109 | 0.0153 | 0.0221 | 0.0291 | 56% |
| Na–Cl | 2.717 | 1 | 0.0063 | 0.0075 | 0.0113 | 0.0158 | 0.0228 | 0.0301 | 56% |
| Na–Cl | 2.717 | 1 | 0.0063 | 0.0074 | 0.0111 | 0.0155 | 0.0224 | 0.0295 | 57% |
| Na–Cl | 2.718 | 1 | 0.0065 | 0.0078 | 0.0119 | 0.0166 | 0.0242 | 0.0319 | 60% |
| Na–Cl | 2.719 | 1 | 0.0062 | 0.0073 | 0.0109 | 0.0153 | 0.0221 | 0.0291 | 56% |
| Na–Cl | 2.720 | 1 | 0.0062 | 0.0074 | 0.0111 | 0.0155 | 0.0225 | 0.0296 | 55% |
| Na–Cl | 2.725 | 1 | 0.0063 | 0.0078 | 0.0119 | 0.0168 | 0.0244 | 0.0321 | 60% |
| Na–Cl | 2.738 | 1 | 0.0066 | 0.0080 | 0.0122 | 0.0171 | 0.0248 | 0.0327 | 59% |
| Na–Cl | 2.739 | 1 | 0.0073 | 0.0094 | 0.0149 | 0.0211 | 0.0309 | 0.0409 | 66% |
| Na–Cl | 2.739 | 1 | 0.0065 | 0.0081 | 0.0124 | 0.0175 | 0.0254 | 0.0336 | 55% |
| Na–Cl | 2.745 | 1 | 0.0068 | 0.0083 | 0.0128 | 0.0180 | 0.0262 | 0.0345 | 58% |
| Na–Cl | 2.746 | 1 | 0.0066 | 0.0080 | 0.0122 | 0.0172 | 0.0249 | 0.0329 | 51% |
| Na–Cl | 2.746 | 1 | 0.0066 | 0.0080 | 0.0122 | 0.0171 | 0.0249 | 0.0328 | 52% |
| Na–Cl | 2.746 | 1 | 0.0066 | 0.0080 | 0.0123 | 0.0173 | 0.0251 | 0.0331 | 55% |
| Na–Cl | 2.747 | 1 | 0.0069 | 0.0086 | 0.0133 | 0.0188 | 0.0274 | 0.0362 | 60% |
| Na–Cl | 2.748 | 1 | 0.0069 | 0.0085 | 0.0131 | 0.0185 | 0.0270 | 0.0356 | 55% |
| Na–Cl | 2.750 | 1 | 0.0065 | 0.0080 | 0.0122 | 0.0171 | 0.0249 | 0.0328 | 54% |
| Na–Cl | 2.750 | 1 | 0.0066 | 0.0080 | 0.0123 | 0.0173 | 0.0252 | 0.0332 | 54% |
| Na–Cl | 2.751 | 1 | 0.0068 | 0.0082 | 0.0126 | 0.0178 | 0.0259 | 0.0341 | 54% |
| Na–Cl | 2.754 | 1 | 0.0067 | 0.0084 | 0.0131 | 0.0184 | 0.0269 | 0.0355 | 55% |
| Na–Cl | 2.755 | 1 | 0.0070 | 0.0087 | 0.0135 | 0.0191 | 0.0278 | 0.0367 | 56% |
| Na–Cl | 2.758 | 1 | 0.0068 | 0.0083 | 0.0128 | 0.0180 | 0.0262 | 0.0346 | 53% |
| Na–Cl | 2.758 | 1 | 0.0072 | 0.0090 | 0.0143 | 0.0202 | 0.0295 | 0.0390 | 55% |
| Na–Cl | 2.758 | 1 | 0.0071 | 0.0090 | 0.0141 | 0.0201 | 0.0293 | 0.0387 | 54% |
| Na–Cl | 2.759 | 1 | 0.0067 | 0.0082 | 0.0127 | 0.0179 | 0.0261 | 0.0345 | 59% |
| Na–Cl | 2.762 | 1 | 0.0068 | 0.0083 | 0.0128 | 0.0180 | 0.0262 | 0.0346 | 51% |
| Na–Cl | 2.763 | 1 | 0.0068 | 0.0084 | 0.0130 | 0.0183 | 0.0267 | 0.0353 | 50% |
| Na–Cl | 2.767 | 1 | 0.0068 | 0.0089 | 0.0140 | 0.0198 | 0.0289 | 0.0382 | 51% |
| Na–Cl | 2.769 | 1 | 0.0068 | 0.0085 | 0.0132 | 0.0186 | 0.0271 | 0.0358 | 46% |
| Na–Cl | 2.769 | 1 | 0.0071 | 0.0088 | 0.0139 | 0.0196 | 0.0286 | 0.0378 | 55% |
| Na–Cl | 2.769 | 1 | 0.0075 | 0.0100 | 0.0161 | 0.0229 | 0.0336 | 0.0444 | 60% |
| Na–Cl | 2.769 | 1 | 0.0069 | 0.0088 | 0.0138 | 0.0195 | 0.0285 | 0.0376 | 50% |
| Na–Cl | 2.769 | 1 | 0.0071 | 0.0090 | 0.0142 | 0.0201 | 0.0294 | 0.0388 | 53% |
| Na–Cl | 2.770 | 1 | 0.0069 | 0.0085 | 0.0132 | 0.0186 | 0.0272 | 0.0359 | 52% |
| Na–Cl | 2.773 | 1 | 0.0071 | 0.0088 | 0.0138 | 0.0195 | 0.0285 | 0.0376 | 54% |
| Na–Cl | 2.774 | 1 | 0.0070 | 0.0088 | 0.0137 | 0.0194 | 0.0283 | 0.0374 | 50% |
| Na–Cl | 2.775 | 1 | 0.0074 | 0.0093 | 0.0148 | 0.0211 | 0.0308 | 0.0407 | 52% |
| Na–Cl | 2.776 | 1 | 0.0070 | 0.0088 | 0.0137 | 0.0194 | 0.0283 | 0.0374 | 54% |
| Na–Cl | 2.776 | 1 | 0.0070 | 0.0088 | 0.0138 | 0.0195 | 0.0284 | 0.0375 | 53% |
| Na–Cl | 2.777 | 1 | 0.0071 | 0.0089 | 0.0139 | 0.0197 | 0.0287 | 0.0379 | 51% |
| Na–Cl | 2.777 | 1 | 0.0072 | 0.0089 | 0.0140 | 0.0198 | 0.0289 | 0.0382 | 54% |
| Na–Cl | 2.782 | 1 | 0.0076 | 0.0099 | 0.0160 | 0.0228 | 0.0334 | 0.0442 | 55% |
| Na–Cl | 2.783 | 1 | 0.0071 | 0.0088 | 0.0138 | 0.0195 | 0.0285 | 0.0377 | 50% |
| Na–Cl | 2.784 | 1 | 0.0072 | 0.0091 | 0.0143 | 0.0204 | 0.0297 | 0.0393 | 51% |
| Na–Cl | 2.785 | 1 | 0.0073 | 0.0092 | 0.0146 | 0.0207 | 0.0302 | 0.0399 | 50% |
| Na–Cl | 2.785 | 1 | 0.0072 | 0.0091 | 0.0145 | 0.0205 | 0.0300 | 0.0396 | 48% |
| Na–Cl | 2.786 | 1 | 0.0071 | 0.0089 | 0.0140 | 0.0198 | 0.0289 | 0.0381 | 47% |
| Na–Cl | 2.789 | 1 | 0.0072 | 0.0090 | 0.0141 | 0.0201 | 0.0293 | 0.0387 | 49% |
| Na–Cl | 2.789 | 1 | 0.0077 | 0.0100 | 0.0162 | 0.0231 | 0.0338 | 0.0447 | 53% |
| Na–Cl | 2.792 | 1 | 0.0075 | 0.0097 | 0.0155 | 0.0221 | 0.0323 | 0.0427 | 50% |
| Na–Cl | 2.795 | 1 | 0.0075 | 0.0094 | 0.0150 | 0.0213 | 0.0312 | 0.0413 | 47% |
| Na–Cl | 2.797 | 1 | 0.0075 | 0.0096 | 0.0153 | 0.0218 | 0.0320 | 0.0423 | 49% |
| Na–Cl | 2.800 | 1 | 0.0074 | 0.0102 | 0.0166 | 0.0238 | 0.0349 | 0.0461 | 57% |
| Na–Cl | 2.802 | 1 | 0.0076 | 0.0096 | 0.0154 | 0.0219 | 0.0321 | 0.0424 | 47% |
| Na–Cl | 2.802 | 1 | 0.0075 | 0.0095 | 0.0152 | 0.0217 | 0.0317 | 0.0419 | 48% |
| Na–Cl | 2.803 | 1 | 0.0078 | 0.0103 | 0.0167 | 0.0239 | 0.0350 | 0.0463 | 54% |
| Na–Cl | 2.803 | 1 | 0.0077 | 0.0105 | 0.0171 | 0.0245 | 0.0360 | 0.0477 | 49% |
| Na–Cl | 2.804 | 1 | 0.0078 | 0.0106 | 0.0173 | 0.0247 | 0.0363 | 0.0480 | 54% |
| Na–Cl | 2.806 | 1 | 0.0078 | 0.0109 | 0.0180 | 0.0258 | 0.0379 | 0.0501 | 52% |
| Na–Cl | 2.807 | 1 | 0.0076 | 0.0100 | 0.0161 | 0.0230 | 0.0338 | 0.0446 | 45% |
| Na–Cl | 2.807 | 1 | 0.0077 | 0.0102 | 0.0166 | 0.0237 | 0.0347 | 0.0459 | 48% |
| Na–Cl | 2.814 | 1 | 0.0078 | 0.0103 | 0.0167 | 0.0239 | 0.0351 | 0.0464 | 50% |
| Na–Cl | 2.821 | 1 | 0.0078 | 0.0107 | 0.0175 | 0.0251 | 0.0369 | 0.0488 | 48% |
| Na–Cl | 2.823 | 1 | 0.0076 | 0.0105 | 0.0172 | 0.0246 | 0.0361 | 0.0477 | 49% |
| Na–Cl | 2.824 | 1 | 0.0080 | 0.0105 | 0.0171 | 0.0245 | 0.0359 | 0.0475 | 48% |
| Na–Cl | 2.829 | 1 | 0.0078 | 0.0102 | 0.0165 | 0.0236 | 0.0346 | 0.0458 | 42% |
| Na–Cl | 2.834 | 1 | 0.0085 | 0.0117 | 0.0194 | 0.0280 | 0.0411 | 0.0545 | 43% |
| Na–Cl | 2.839 | 1 | 0.0080 | 0.0111 | 0.0184 | 0.0264 | 0.0388 | 0.0514 | 44% |
| Na–Cl | 2.847 | 1 | 0.0079 | 0.0110 | 0.0181 | 0.0260 | 0.0383 | 0.0506 | 45% |
| Na–Cl | 2.855 | 1 | 0.0088 | 0.0131 | 0.0222 | 0.0321 | 0.0474 | 0.0628 | 42% |
| Na–Cl | 2.857 | 1 | 0.0083 | 0.0112 | 0.0185 | 0.0265 | 0.0390 | 0.0517 | 41% |
| Na–Cu | 3.099 | 1 | 0.0076 | 0.0131 | 0.0231 | 0.0337 | 0.0499 | 0.0662 | 46% |
| Na–Cu | 3.141 | 1 | 0.0075 | 0.0126 | 0.0220 | 0.0320 | 0.0474 | 0.0629 | 45% |
| Na–Cu | 3.269 | 1 | 0.0078 | 0.0134 | 0.0235 | 0.0343 | 0.0509 | 0.0675 | 44% |
| Na–Cu | 3.385 | 1 | 0.0084 | 0.0151 | 0.0270 | 0.0396 | 0.0588 | 0.0780 | 39% |
| Cu–Cl | 2.132 | 1 | 0.0021 | 0.0022 | 0.0026 | 0.0033 | 0.0045 | 0.0058 | 90% |
| Cu–Cl | 2.142 | 1 | 0.0022 | 0.0023 | 0.0028 | 0.0036 | 0.0049 | 0.0064 | 89% |
| Cu–Cl | 2.209 | 1 | 0.0028 | 0.0036 | 0.0052 | 0.0072 | 0.0103 | 0.0135 | 83% |
| Cu–Cl | 2.213 | 1 | 0.0029 | 0.0039 | 0.0058 | 0.0080 | 0.0116 | 0.0152 | 84% |
| Cu–Cl | 2.221 | 1 | 0.0031 | 0.0043 | 0.0065 | 0.0091 | 0.0131 | 0.0173 | 81% |
| Cu–Cl | 2.227 | 1 | 0.0031 | 0.0044 | 0.0068 | 0.0095 | 0.0138 | 0.0181 | 83% |
| Cu–Cl | 2.231 | 1 | 0.0029 | 0.0034 | 0.0049 | 0.0066 | 0.0094 | 0.0123 | 83% |
| Cu–Cl | 2.240 | 1 | 0.0031 | 0.0037 | 0.0053 | 0.0072 | 0.0103 | 0.0135 | 85% |
| Cu–Cl | 2.388 | 1 | 0.0053 | 0.0089 | 0.0155 | 0.0226 | 0.0334 | 0.0443 | 69% |
| Cu–Cl | 2.461 | 1 | 0.0086 | 0.0226 | 0.0427 | 0.0634 | 0.0946 | 0.1259 | 54% |
| Cu–Cl | 2.464 | 1 | 0.0105 | 0.0294 | 0.0563 | 0.0838 | 0.1252 | 0.1667 | 39% |
| Ag–Cl | 2.686 | 1 | 0.0044 | 0.0068 | 0.0117 | 0.0169 | 0.0249 | 0.0330 | 69% |
| Ag–Cl | 2.688 | 1 | 0.0046 | 0.0077 | 0.0133 | 0.0194 | 0.0287 | 0.0380 | 59% |
| Ag–Cl | 2.697 | 1 | 0.0045 | 0.0068 | 0.0116 | 0.0168 | 0.0247 | 0.0328 | 61% |
| Ag–Cl | 2.708 | 1 | 0.0047 | 0.0075 | 0.0130 | 0.0189 | 0.0280 | 0.0371 | 56% |
| Ag–Cl | 2.711 | 1 | 0.0046 | 0.0073 | 0.0125 | 0.0182 | 0.0269 | 0.0356 | 63% |
| Ag–Cl | 2.712 | 1 | 0.0045 | 0.0071 | 0.0123 | 0.0178 | 0.0263 | 0.0348 | 62% |
| Ag–Cl | 2.724 | 1 | 0.0046 | 0.0075 | 0.0130 | 0.0189 | 0.0279 | 0.0370 | 68% |
| Ag–Cl | 2.758 | 1 | 0.0052 | 0.0087 | 0.0154 | 0.0225 | 0.0333 | 0.0442 | 51% |
| Ag–Cl | 2.788 | 1 | 0.0056 | 0.0103 | 0.0186 | 0.0273 | 0.0406 | 0.0539 | 47% |
| Ag–Cl | 2.789 | 1 | 0.0054 | 0.0092 | 0.0163 | 0.0238 | 0.0353 | 0.0469 | 48% |
| Ag–Cl | 2.804 | 1 | 0.0052 | 0.0088 | 0.0155 | 0.0227 | 0.0336 | 0.0446 | 50% |
| Ag–Cl | 2.904 | 1 | 0.0062 | 0.0134 | 0.0248 | 0.0366 | 0.0545 | 0.0725 | 36% |
| Cu–Ag | 2.898 | 1 | 0.0066 | 0.0173 | 0.0332 | 0.0494 | 0.0739 | 0.0984 | 46% |

Where a shell is narrow, a measurement sees its thermal σ² and the static variance of its lengths added together. By kind, and split at any gap of over 0.2 Å, these are:

| Pair | Contacts in the primitive cell | Mean length (Å) | Static variance (Å²) | Thermal σ² at 20 K (Å²) | At 300 K | Range of lengths (Å) | Range of σ² at 300 K |
| --- | --- | --- | --- | --- | --- | --- | --- |
| Li–Cl | 30 | 2.636 | 0.0104 | 0.0189 | 0.0705 | 2.443 to 2.830 | 0.0220 to 0.1786 |
| Na–Cl | 78 | 2.769 | 0.0016 | 0.0071 | 0.0200 | 2.674 to 2.857 | 0.0136 to 0.0321 |
| Na–Cu | 4 | 3.224 | 0.0126 | 0.0078 | 0.0349 | 3.099 to 3.385 | 0.0320 to 0.0396 |
| Cu–Cl | 11 | 2.266 | 0.0124 | 0.0042 | 0.0204 | 2.132 to 2.464 | 0.0033 to 0.0838 |
| Ag–Cl | 12 | 2.747 | 0.0038 | 0.0049 | 0.0216 | 2.686 to 2.904 | 0.0168 to 0.0366 |
| Cu–Ag | 1 | 2.898 | 0.0000 | 0.0066 | 0.0494 | 2.898 to 2.898 | 0.0494 to 0.0494 |

#### Pair distribution

Every pair within 13.5 Å adds a Gaussian of variance σ² at its distance. With ρᵢⱼ(r) the pairs of two elements per Å and per atom, each counted from both of its atoms, ρ the atoms per Å³ and w an element's weight, G(r) = Σ wᵢ·wⱼ·ρᵢⱼ(r)/(⟨w⟩²·r) − 4πr·ρ. Here ρ = 1/20.585. For X-rays w is taken as the atomic number, and for neutrons it is the natural element's scattering length in pymatgen's table. That length is negative for Li, whose pairs with the other elements give negative peaks. At 300 K, in 1/Å²:

| r (Å) | X-rays | neutrons |
| --- | --- | --- |
| 1.20 | −0.73 | −0.73 |
| 1.30 | −0.79 | −0.79 |
| 1.40 | −0.85 | −0.85 |
| 1.50 | −0.92 | −0.92 |
| 1.60 | −0.98 | −0.98 |
| 1.70 | −1.03 | −1.04 |
| 1.80 | −1.09 | −1.10 |
| 1.90 | −1.14 | −1.15 |
| 2.00 | −1.10 | −1.13 |
| 2.10 | −0.40 | −0.51 |
| 2.20 | 0.02 | −0.20 |
| 2.30 | −0.47 | −0.78 |
| 2.40 | −0.79 | −1.25 |
| 2.50 | −0.24 | −0.92 |
| 2.60 | 1.11 | 0.22 |
| 2.70 | 2.34 | 1.39 |
| 2.80 | 2.15 | 1.36 |
| 2.90 | 0.81 | 0.24 |
| 3.00 | −0.44 | −0.85 |
| 3.10 | −1.09 | −1.41 |
| 3.20 | −1.31 | −1.56 |
| 3.30 | −1.30 | −1.45 |
| 3.40 | −1.04 | −0.99 |
| 3.50 | −0.42 | −0.02 |
| 3.60 | 0.55 | 1.43 |
| 3.70 | 1.66 | 3.03 |
| 3.80 | 2.48 | 4.23 |
| 3.90 | 2.58 | 4.38 |
| 4.00 | 1.82 | 3.29 |
| 4.10 | 0.66 | 1.52 |
| 4.20 | −0.29 | −0.01 |
| 4.30 | −0.77 | −0.96 |
| 4.40 | −0.84 | −1.37 |
| 4.50 | −0.58 | −1.31 |
| 4.60 | −0.20 | −1.04 |
| 4.70 | 0.03 | −0.82 |
| 4.80 | −0.04 | −0.82 |
| 4.90 | −0.39 | −1.01 |
| 5.00 | −0.82 | −1.27 |
| 5.10 | −1.15 | −1.41 |
| 5.20 | −1.27 | −1.34 |
| 5.30 | −1.16 | −1.01 |
| 5.40 | −0.96 | −0.57 |
| 5.50 | −0.86 | −0.37 |
| 5.60 | −0.93 | −0.57 |
| 5.70 | −0.91 | −0.92 |
| 5.80 | −0.50 | −0.96 |
| 5.90 | 0.35 | −0.55 |
| 6.00 | 1.29 | 0.08 |
| 6.10 | 1.84 | 0.53 |
| 6.20 | 1.78 | 0.65 |
| 6.30 | 1.38 | 0.73 |
| 6.40 | 1.16 | 1.22 |
| 6.50 | 1.36 | 2.18 |
| 6.60 | 1.75 | 3.19 |
| 6.70 | 1.83 | 3.56 |
| 6.80 | 1.29 | 2.90 |
| 6.90 | 0.23 | 1.41 |
| 7.00 | −0.96 | −0.30 |
| 7.10 | −1.91 | −1.68 |
| 7.20 | −2.45 | −2.47 |
| 7.30 | −2.59 | −2.69 |
| 7.40 | −2.36 | −2.40 |
| 7.50 | −1.86 | −1.74 |
| 7.60 | −1.25 | −1.00 |
| 7.70 | −0.73 | −0.51 |
| 7.80 | −0.35 | −0.38 |
| 7.90 | 0.04 | −0.40 |
| 8.00 | 0.59 | −0.28 |

#### Kinetic energies and isotopes

An atom's kinetic energy K is half of its share of every mode's energy, and its mean force constant is its mass times its mean square angular frequency. K exceeds the classical 3kT/2 by an amount that, when hot, goes as the force constant over the mass, so among one element's sites the stiffest draws the heavy isotopes most. Modes too soft to count elsewhere are given their classical energy here. For a nominal isotope one unit heavier than the element's mean mass m, whether or not it has one, ln β = (K/kT − 3/2)/(m + 1), to first order in the mass. For the first site below at 300 K that is (42.381/25.852 − 1.5)/(6.94 + 1) = 17.55×10⁻³. Between two phases at equilibrium the difference of their 1000 ln β is the vibrational part of the fractionation, per thousand. In the heaviest elements the nucleus's size matters more.

| Element | Atoms | Nearest neighbour (Å) | K at 20 K (meV) | K at 300 K | K at 600 K | Force constant (N/m) | 1000 ln β at 300 K | At 600 K |
| --- | --- | --- | --- | --- | --- | --- | --- | --- |
| Li | 1 | 2.443 | 19.449 | 42.381 | 79.393 | 20 | 17.55 | 4.47 |
| Li | 1 | 2.484 | 19.490 | 42.269 | 79.332 | 20 | 17.01 | 4.33 |
| Li | 1 | 2.445 | 18.527 | 42.130 | 79.264 | 19 | 16.33 | 4.16 |
| Li | 1 | 2.519 | 17.020 | 41.542 | 78.959 | 16 | 13.46 | 3.42 |
| Li | 1 | 2.520 | 19.291 | 42.195 | 79.293 | 19 | 16.65 | 4.23 |
| Na | 1 | 2.701 | 15.409 | 40.980 | 78.669 | 41 | 3.55 | 0.90 |
| Na | 1 | 2.739 | 14.020 | 40.602 | 78.476 | 34 | 2.94 | 0.74 |
| Na | 1 | 2.708 | 15.448 | 40.999 | 78.679 | 41 | 3.58 | 0.91 |
| Na | 1 | 2.751 | 15.188 | 40.899 | 78.628 | 39 | 3.42 | 0.86 |
| Na | 1 | 2.719 | 15.920 | 41.102 | 78.731 | 43 | 3.75 | 0.95 |
| Na | 1 | 2.746 | 15.392 | 40.963 | 78.661 | 40 | 3.52 | 0.89 |
| Na | 1 | 2.718 | 15.073 | 40.871 | 78.613 | 39 | 3.37 | 0.85 |
| Na | 1 | 2.717 | 15.447 | 40.978 | 78.668 | 41 | 3.55 | 0.90 |
| Na | 1 | 2.773 | 14.731 | 40.765 | 78.559 | 37 | 3.20 | 0.81 |
| Na | 1 | 2.677 | 16.809 | 41.402 | 78.885 | 49 | 4.23 | 1.07 |
| Na | 1 | 2.674 | 15.938 | 41.132 | 78.747 | 44 | 3.80 | 0.96 |
| Na | 1 | 2.745 | 14.983 | 40.846 | 78.601 | 38 | 3.33 | 0.84 |
| Na | 1 | 2.748 | 14.930 | 40.832 | 78.594 | 38 | 3.31 | 0.84 |
| Cl | 1 | 2.445 | 12.850 | 40.395 | 78.373 | 46 | 1.72 | 0.43 |
| Cl | 1 | 2.556 | 13.564 | 40.506 | 78.428 | 49 | 1.83 | 0.46 |
| Cl | 1 | 2.580 | 12.713 | 40.291 | 78.319 | 43 | 1.61 | 0.40 |
| Cl | 1 | 2.443 | 13.053 | 40.433 | 78.392 | 47 | 1.76 | 0.44 |
| Cl | 1 | 2.717 | 13.477 | 40.466 | 78.407 | 48 | 1.79 | 0.45 |
| Cl | 1 | 2.697 | 14.017 | 40.615 | 78.483 | 52 | 1.95 | 0.49 |
| Cl | 1 | 2.745 | 13.412 | 40.451 | 78.400 | 48 | 1.78 | 0.45 |
| Cl | 1 | 2.751 | 13.377 | 40.439 | 78.394 | 47 | 1.76 | 0.44 |
| Cl | 1 | 2.718 | 13.015 | 40.399 | 78.374 | 46 | 1.72 | 0.43 |
| Cl | 1 | 2.464 | 11.812 | 40.154 | 78.250 | 39 | 1.46 | 0.37 |
| Cl | 1 | 2.388 | 12.735 | 40.379 | 78.365 | 46 | 1.70 | 0.43 |
| Cl | 1 | 2.666 | 12.696 | 40.316 | 78.332 | 44 | 1.63 | 0.41 |
| Cl | 1 | 2.655 | 13.104 | 40.414 | 78.382 | 47 | 1.74 | 0.44 |
| Cl | 1 | 2.142 | 15.833 | 41.565 | 78.983 | 81 | 2.96 | 0.76 |
| Cl | 1 | 2.227 | 15.301 | 41.189 | 78.781 | 69 | 2.56 | 0.65 |
| Cl | 1 | 2.610 | 13.874 | 40.585 | 78.468 | 51 | 1.92 | 0.48 |
| Cl | 1 | 2.240 | 15.018 | 41.077 | 78.722 | 66 | 2.44 | 0.62 |
| Cl | 1 | 2.132 | 15.769 | 41.685 | 79.048 | 85 | 3.09 | 0.79 |
| Cl | 1 | 2.209 | 14.592 | 41.162 | 78.771 | 69 | 2.53 | 0.64 |
| Cl | 1 | 2.213 | 14.409 | 41.023 | 78.698 | 65 | 2.38 | 0.61 |
| Cl | 1 | 2.221 | 15.256 | 41.192 | 78.783 | 69 | 2.56 | 0.65 |
| Cl | 1 | 2.571 | 13.032 | 40.380 | 78.364 | 46 | 1.70 | 0.43 |
| Cl | 1 | 2.606 | 13.653 | 40.525 | 78.438 | 50 | 1.85 | 0.47 |
| Cl | 1 | 2.231 | 15.179 | 41.208 | 78.792 | 70 | 2.58 | 0.66 |
| Cu | 1 | 2.132 | 10.362 | 40.719 | 78.562 | 103 | 1.16 | 0.30 |
| Cu | 1 | 2.213 | 8.803 | 40.000 | 78.180 | 63 | 0.73 | 0.19 |
| Cu | 1 | 2.231 | 9.020 | 39.938 | 78.146 | 60 | 0.70 | 0.18 |
| Cu | 1 | 2.209 | 8.396 | 39.925 | 78.142 | 59 | 0.69 | 0.18 |
| Ag | 1 | 2.686 | 6.675 | 39.257 | 77.797 | 41 | 0.17 | 0.04 |
| Ag | 1 | 2.708 | 6.355 | 39.207 | 77.772 | 37 | 0.15 | 0.04 |

### Limits

As a test, six supercells were drawn from the harmonic phonons' own distribution of displacements, with zero-point motion. This is the rms force that the harmonic constants miss in them, as a share of the whole, at the first of 100, 300 and 600 K where it passes 40%. A large share need not shift an element's mean frequency much.

| T (K) | All atoms of ordering F1-1 | Li | Na | Cl | Cu | Ag |
| --- | --- | --- | --- | --- | --- | --- |
| 100 | 36% | 47% | 24% | 36% | 41% | 33% |
| 300 | 87% | 94% | 39% | 86% | 93% | 53% |

| T (K) | All atoms of ordering F1-172 | Li | Na | Cl | Cu | Ag |
| --- | --- | --- | --- | --- | --- | --- |
| 100 | 44% | 44% | 25% | 44% | 59% | 34% |

| T (K) | All atoms of ordering F1-357 | Li | Ag | Na | Cl | Cu |
| --- | --- | --- | --- | --- | --- | --- |
| 100 | 40% | 55% | 33% | 25% | 38% | 48% |
| 300 | 88% | 96% | 59% | 40% | 87% | 94% |

The motion is harmonic, so the peaks are symmetric. These values have no error bar of their own. For these phonons DFT's structure of ordering F1-1 was relaxed afresh in the learned potential, which changed it by 1.2% in volume and up to 0.36 Å in an atom's place. The phonons are those of the result, which can differ from the search's structure too. For these phonons DFT's structure of ordering F1-172 was relaxed afresh in the learned potential, which changed it by 1.2% in volume and up to 0.58 Å in an atom's place. The phonons are those of the result, which can differ from the search's structure too. For these phonons DFT's structure of ordering F1-357 was relaxed afresh in the learned potential, which changed it by 1.5% in volume and up to 1.31 Å in an atom's place. The phonons are those of the result, which can differ from the search's structure too. In ordering F1-1 87% of the rms force at 300 K isn't harmonic, so its values at that temperature and above are rough. For Li in ordering F1-1 47% of the rms force isn't harmonic at 100 K, so that element's motion is rough from there. In ordering F1-172 44% of the rms force at 100 K isn't harmonic, so its values at that temperature and above are rough. In ordering F1-357 88% of the rms force at 300 K isn't harmonic, so its values at that temperature and above are rough. For Li in ordering F1-357 55% of the rms force isn't harmonic at 100 K, so that element's motion is rough from there. No separate long-range electric term is added to the phonons, so the splitting of longitudinal from transverse optical modes is missing at Γ and rough near it.

## Optical properties of Na13Li5Cu4Ag2Cl24 in polymorph F1

Values are weighted means over 2 orderings of this polymorph, ordering F1-1 (P1) (55%) and ordering F1-172 (P1) (38%), which together stand for 93% of its weight at 300 K. Each one's share includes the orderings that it stands for, which have no DFT of their own.

### Ordering F1-1 (P1)

#### Set-up

The cell has 48 atoms, and these vectors in Å, which fix the axes x, y and z and all fractional coordinates: a₁ = (7.7446, -0.0107, 0.0005); a₂ = (-3.8174, 11.5229, 0.0054); a₃ = (-3.8516, -3.9051, 10.8907). The ground state is that of r²SCAN+rVV10 in VASP, at 600 eV on a 4×2×2 mesh, with 356 valence electrons.

```
       N       E                     dE             d eps       ncg     rms          rms(c)
DAV:   1    -0.363730180652E+03   -0.36373E+03   -0.11019E+01  7470   0.160E+01    0.673E+00
DAV:   2    -0.363539385701E+03    0.19079E+00   -0.35516E+00  8010   0.150E+01    0.430E+00
DAV:   3    -0.363491342366E+03    0.48043E-01   -0.63352E-01  8730   0.530E+00    0.230E+00
DAV:   4    -0.363488992520E+03    0.23498E-02   -0.15507E-01  9030   0.219E+00    0.992E-01
DAV:   5    -0.363486310898E+03    0.26816E-02   -0.54486E-02  8400   0.126E+00    0.366E-01
DAV:   6    -0.363484445605E+03    0.18653E-02   -0.62811E-03  9135   0.521E-01    0.253E-01
DAV:   7    -0.363483268307E+03    0.11773E-02   -0.22127E-03  7995   0.246E-01    0.120E-01
DAV:   8    -0.363482684612E+03    0.58370E-03   -0.68151E-04  8310   0.190E-01    0.538E-02
DAV:   9    -0.363482547421E+03    0.13719E-03   -0.25701E-04  7905   0.100E-01    0.438E-02
DAV:  10    -0.363482512604E+03    0.34817E-04   -0.15644E-04  7605   0.692E-02    0.220E-02
DAV:  11    -0.363482449945E+03    0.62660E-04   -0.15318E-04  8250   0.788E-02    0.217E-02
DAV:  12    -0.363482439718E+03    0.10226E-04   -0.35895E-05  5085   0.329E-02
   1 F= -.36348244E+03 E0= -.36348244E+03  d E =-.977833E-19
```

Its density was then held while many empty bands were found on other meshes. ε₂ is the sum of the squared dipoles of all the vertical transitions at each energy, integrated by tetrahedra, and ε₁ follows from it by the Kramers–Kronig relation. This treats electrons and holes as independent, so it has no excitons, no local fields and no transitions that need a phonon. These are the optical run's main settings.

```
ENCUT = 600
NBANDS = 451
ISMEAR = -5
SIGMA = 0.03
METAGGA = R2SCAN
LUSE_VDW = True
BPARAM = 11.95
CPARAM = 0.0093
ICHARG = 11
LOPTICS = True
OMEGAMAX = 120
NEDOS = 12001
CSHIFT = 1e-06
```

#### Convergence

On the 2×2×2 mesh VASP's real part begins with the static tensor:

```
  frequency dependent      REAL DIELECTRIC FUNCTION (independent particle, no local field effects) density-density
     E(ev)        X           Y           Z          XY          YZ          ZX
    0.000000    3.062229    3.079722    3.112941    0.005276   -0.016734    0.000137
```

On the 4×2×2 mesh VASP's real part begins with the static tensor:

```
  frequency dependent      REAL DIELECTRIC FUNCTION (independent particle, no local field effects) density-density
     E(ev)        X           Y           Z          XY          YZ          ZX
    0.000000    3.049909    3.079678    3.112518    0.005350   -0.016594    0.000037
```

| Mesh | Distinct points | Bands | Complete to (eV) | Least direct gap (eV) | ε₁(0) along x | Along y | Along z | Mean |
| --- | --- | --- | --- | --- | --- | --- | --- | --- |
| 2×2×2 | 8 | 480 | 23.72 | 2.534 | 3.062 | 3.080 | 3.113 | 3.085 |
| 4×2×2 | 12 | 480 | 23.62 | 2.534 | 3.050 | 3.080 | 3.112 | 3.081 |

A run is complete up to its top band's lowest level, measured from the valence top. VASP rounds the number of bands up to suit its processors, so two meshes can have unlike numbers. The finer mesh is the one used from here on. As a check, the static limit was also summed directly from the dipoles at the mesh's points, as ε = 1 + (8π e²/V) Σ w r²/ΔE, where r² is the squared dipole as a mean over x, y and z, with e² = 14.400 eV Å, V = 971.63 Å³ and w each point's weight with its spins. That gives 3.082, against 3.081 from VASP. Up to 21 eV, where both runs are complete, this sum is 3.036 on the coarser mesh and 3.029 on the finer. The table shows how this sum and the oscillator strengths build up with the transitions' energy.

| Up to (eV) | ε₁(0) so far | Electrons' worth of strength |
| --- | --- | --- |
| 3 | 1.007 | 0.04 |
| 4 | 1.042 | 0.34 |
| 5 | 1.098 | 1.14 |
| 6 | 1.196 | 3.30 |
| 7 | 1.335 | 7.46 |
| 8 | 1.512 | 14.54 |
| 9 | 1.749 | 26.69 |
| 10 | 2.036 | 44.97 |
| 12 | 2.511 | 85.40 |
| 14 | 2.791 | 117.92 |
| 16 | 2.898 | 134.61 |
| 18 | 2.964 | 147.92 |
| 20 | 3.011 | 160.01 |
| 22 | 3.041 | 169.06 |
| 24 | 3.057 | 175.00 |
| 26 | 3.066 | 178.86 |
| 28 | 3.069 | 180.52 |
| 30 | 3.070 | 181.04 |
| all | 3.082 | 196.22 |

A complete set of bands would give about the cell's 356 electrons, so 160 are missing, all in transitions above 23.62 eV. One electron's strength at the energy ΔE adds (4π e² ħ²/mV)/ΔE² = 1.42 eV²/ΔE² to the static permittivity. So the permittivity here is too low, by at most 160 × 1.42/23.62² = 0.41, and by less as far as those transitions lie higher.

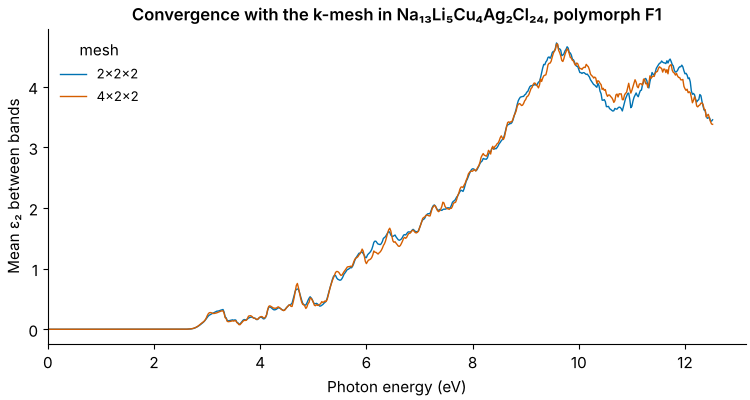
Ordering F1-1 (P1). The mean ε₂ of transitions between bands on each k-mesh, as calculated, with no shift and no further smoothing.

#### The gap

The band edges were sought on the finer mesh and in a further run at the held density, at Γ and at the band edges' own points. These are VASP's levels in eV round the gap, where the edges and the least direct gap lie.

```
 k-point     2 :       0.5000    0.5000    0.5000
  band No.  band energies     occupation
    177       2.2509      2.00000
    178       2.3775      2.00000
    179       5.5838      0.00000
    180       6.1223      0.00000
 k-point     1 :       0.0000    0.0000    0.0000
  band No.  band energies     occupation
    177       2.2234      2.00000
    178       2.3673      2.00000
    179       4.9011      0.00000
    180       5.8366      0.00000
```

So r²SCAN+rVV10 has the valence top at (0.5, 0.5, 0.5) and the conduction bottom at Γ, and its gap is 4.9011 − 2.3775 = 2.524 eV. The least direct gap is 2.534 eV, at Γ.

A semilocal functional tends to make gaps too narrow, so the levels were calculated again in the hybrid HSE06. A gap needs fewer k-points than a spectrum does. It was run at 500 eV on a 2×2×2 mesh, with the band edges' own points added at no weight where the mesh lacks them. r²SCAN was run first with the same settings and no rVV10, to give the starting orbitals and a gap to compare with.

```
 k-point     8 :       0.5000    0.5000    0.5000
  band No.  band energies     occupation
    177       2.2791      2.00000
    178       2.4076      2.00000
    179       5.6240      0.00000
    180       6.1615      0.00000
 k-point     1 :       0.0000    0.0000    0.0000
  band No.  band energies     occupation
    177       2.2513      2.00000
    178       2.3976      2.00000
    179       4.9586      0.00000
    180       5.8779      0.00000
```

Its gap is 4.9586 − 2.4076 = 2.551 eV, and its least direct gap among these few points 2.561 eV. The hybrid then took these settings and cycles.

```
ENCUT = 500
NBANDS = 195
GGA = PE
LHFCALC = True
HFSCREEN = 0.20787
PRECFOCK = Fast
```

```
       N       E                     dE             d eps       ncg     rms          rms(c)
DAV:   1    -0.188264656810E+03   -0.18826E+03   -0.41015E+00  4830   0.138E+01    0.383E+00
DAV:   2    -0.188322487488E+03   -0.57831E-01   -0.87963E-01  4245   0.551E+00    0.399E+00
DAV:   3    -0.188317271589E+03    0.52159E-02   -0.10027E-01  5160   0.171E+00    0.325E+00
DAV:   4    -0.188314849306E+03    0.24223E-02   -0.15106E-02  4020   0.647E-01    0.252E+00
DAV:   5    -0.188313318400E+03    0.15309E-02   -0.27258E-03  2715   0.403E-01    0.190E+00
DAV:   6    -0.188312530828E+03    0.78757E-03   -0.11282E-03  2070   0.210E-01    0.142E+00
DAV:   7    -0.188312171039E+03    0.35979E-03   -0.86757E-04  1935   0.138E-01
   1 F= -.18831217E+03 E0= -.18831217E+03  d E =-.104623E-18
```

These are its levels at every point that was run.

```
 k-point     1 :       0.0000    0.0000    0.0000
  band No.  band energies     occupation
    177       1.0954      2.00000
    178       1.2064      2.00000
    179       5.1600      0.00000
    180       6.1672      0.00000
 k-point     2 :       0.5000    0.0000    0.0000
  band No.  band energies     occupation
    177       1.1357      2.00000
    178       1.2174      2.00000
    179       5.9278      0.00000
    180       6.4274      0.00000
 k-point     3 :       0.0000    0.5000    0.0000
  band No.  band energies     occupation
    177       1.1094      2.00000
    178       1.2004      2.00000
    179       5.5233      0.00000
    180       6.1403      0.00000
 k-point     4 :       0.5000    0.5000    0.0000
  band No.  band energies     occupation
    177       1.1422      2.00000
    178       1.2142      2.00000
    179       5.9366      0.00000
    180       6.3903      0.00000
 k-point     5 :       0.0000    0.0000    0.5000
  band No.  band energies     occupation
    177       1.0877      2.00000
    178       1.2105      2.00000
    179       5.4477      0.00000
    180       6.1589      0.00000
 k-point     6 :       0.5000    0.0000    0.5000
  band No.  band energies     occupation
    177       1.1330      2.00000
    178       1.2170      2.00000
    179       5.9136      0.00000
    180       6.5110      0.00000
 k-point     7 :       0.0000    0.5000    0.5000
  band No.  band energies     occupation
    177       1.1138      2.00000
    178       1.2161      2.00000
    179       5.5848      0.00000
    180       6.2093      0.00000
 k-point     8 :       0.5000    0.5000    0.5000
  band No.  band energies     occupation
    177       1.1420      2.00000
    178       1.2195      2.00000
    179       5.9400      0.00000
    180       6.4793      0.00000
```

The valence top lies at (0.5, 0.5, 0.5) and the conduction bottom at Γ, so the gap is 5.1600 − 1.2195 = 3.941 eV. Among these points the least direct gap is 3.954 eV, at Γ. At the same settings the hybrid thus changes the gap by +1.389 eV. Those settings, with no rVV10, a lower cutoff and fewer points, take the gap from r²SCAN+rVV10's 2.524 to 2.551 eV, which no error bar here covers. Against the gap of the spectrum's own bands, HSE06's lies 3.9405 − 2.5236 = 1.4169 eV higher. Moving all their empty levels up by that puts their least direct gap at 2.534 + 1.417 = 3.95 eV.

For an error bar both were run again on a 2×1×1 mesh. First r²SCAN, then HSE06:

```
 k-point     3 :       0.5000    0.5000    0.5000
  band No.  band energies     occupation
    177       2.2796      2.00000
    178       2.4107      2.00000
    179       5.6229      0.00000
    180       6.1602      0.00000
 k-point     1 :       0.0000    0.0000    0.0000
  band No.  band energies     occupation
    177       2.2516      2.00000
    178       2.4007      2.00000
    179       4.9579      0.00000
    180       5.8766      0.00000
```

```
 k-point     3 :       0.5000    0.5000    0.5000
  band No.  band energies     occupation
    177       1.1426      2.00000
    178       1.2223      2.00000
    179       5.9394      0.00000
    180       6.4783      0.00000
 k-point     1 :       0.0000    0.0000    0.0000
  band No.  band energies     occupation
    177       1.0946      2.00000
    178       1.2080      2.00000
    179       5.1627      0.00000
    180       6.1673      0.00000
```

Here the gaps are 4.9579 − 2.4107 = 2.547 eV and 5.1627 − 1.2223 = 3.940 eV, so the hybrid's change is +1.393 eV. HSE06's gaps on the two meshes differ by |3.9405 − 3.9404| = 0.0001 eV.

Spin–orbit coupling was left out, since no p, d or f shell of arsenic or a heavier element makes up 5% of either band edge.

#### Which transitions are allowed

A transition's oscillator strength along an axis is f = ΔE |r|² / (ħ²/2m), with r the dipole between its two states, read from VASP's file WAVEDER. It is added up over degenerate levels, for one spin. ħ²/2m is 3.810 eV Å². Here and below, physical constants are CODATA's. V1 is the highest filled band and C1 the lowest empty one. Here a transition counts as allowed if f reaches 0.05 along some axis, as forbidden if it stays under 0.001, and as weak in between. These are the lowest at the points of the further run, among those from at most the 11 highest filled bands to at most the 7 lowest empty ones, with r²SCAN+rVV10's own energies.

At Γ:

| ΔE (eV) | From | To | r² along x, y, z (Å²) | f along x | f along y | f along z | Kind |
| --- | --- | --- | --- | --- | --- | --- | --- |
| 2.534 | V1 (Cu d 90%) | C1 (Cl s 27%, Cu s 18%, Ag s 17%, Cl p 13% and Cu d 13%) | 0.0211, 0.0469, 0.0015 | 0.0140 | 0.0312 | 0.0010 | weak |
| 2.678 | V2 (Cu d 88%) | C1 (Cl s 27%, Cu s 18%, Ag s 17%, Cl p 13% and Cu d 13%) | 0.0314, 0.1155, 0.0349 | 0.0221 | 0.0812 | 0.0245 | allowed |
| 2.711 | V3 (Cu d 89%) | C1 (Cl s 27%, Cu s 18%, Ag s 17%, Cl p 13% and Cu d 13%) | 0.0087, 0.0747, 0.0623 | 0.0062 | 0.0532 | 0.0443 | allowed |
| 2.798 | V4 (Cu d 90%) | C1 (Cl s 27%, Cu s 18%, Ag s 17%, Cl p 13% and Cu d 13%) | 0.0264, 0.0073, 0.0010 | 0.0194 | 0.0053 | 0.0007 | weak |
| 2.865 | V5 (Cu d 89%) | C1 (Cl s 27%, Cu s 18%, Ag s 17%, Cl p 13% and Cu d 13%) | 0.0739, 0.0019, 0.0101 | 0.0556 | 0.0014 | 0.0076 | allowed |
| 2.936 | V6 (Cu d 89%) | C1 (Cl s 27%, Cu s 18%, Ag s 17%, Cl p 13% and Cu d 13%) | 0.0038, 0.0239, 0.0002 | 0.0030 | 0.0184 | 0.0002 | weak |
| 3.009 | V7 (Cu d 93%) | C1 (Cl s 27%, Cu s 18%, Ag s 17%, Cl p 13% and Cu d 13%) | 0.0013, 0.0050, 0.0011 | 0.0010 | 0.0039 | 0.0009 | weak |
| 3.027 | V8 (Cu d 93%) | C1 (Cl s 27%, Cu s 18%, Ag s 17%, Cl p 13% and Cu d 13%) | 0.0008, 0.0023, 0.0000 | 0.0007 | 0.0018 | 0.0000 | weak |
| 3.134 | V9 (Cu d 91%) | C1 (Cl s 27%, Cu s 18%, Ag s 17%, Cl p 13% and Cu d 13%) | 0.0048, 0.0001, 0.0001 | 0.0039 | 0.0001 | 0.0001 | weak |
| 3.165 | V10 (Cu d 93%) | C1 (Cl s 27%, Cu s 18%, Ag s 17%, Cl p 13% and Cu d 13%) | 0.0046, 0.0014, 0.0003 | 0.0039 | 0.0011 | 0.0002 | weak |
| 3.180 | V11 (Cu d 91%) | C1 (Cl s 27%, Cu s 18%, Ag s 17%, Cl p 13% and Cu d 13%) | 0.0123, 0.0005, 0.0043 | 0.0102 | 0.0004 | 0.0036 | weak |
| 3.469 | V1 (Cu d 90%) | C2 (Ag s 36%, Cl p 20% and Cu p 15%) | 0.0034, 0.0000, 0.0000 | 0.0031 | 0.0000 | 0.0000 | weak |

At (0.5, 0.5, 0.5):

| ΔE (eV) | From | To | r² along x, y, z (Å²) | f along x | f along y | f along z | Kind |
| --- | --- | --- | --- | --- | --- | --- | --- |
| 3.206 | V1 (Cu d 89%) | C1 (Cl p 26%, Cu s 21%, Ag s 18%, Cl s 14% and Cu d 11%) | 0.0021, 0.0009, 0.0002 | 0.0017 | 0.0007 | 0.0001 | weak |
| 3.333 | V2 (Cu d 88%) | C1 (Cl p 26%, Cu s 21%, Ag s 18%, Cl s 14% and Cu d 11%) | 0.0235, 0.0971, 0.0007 | 0.0206 | 0.0850 | 0.0006 | allowed |
| 3.370 | V3 (Cu d 88%) | C1 (Cl p 26%, Cu s 21%, Ag s 18%, Cl s 14% and Cu d 11%) | 0.0160, 0.0403, 0.0017 | 0.0141 | 0.0357 | 0.0015 | weak |
| 3.497 | V4 (Cu d 90%) | C1 (Cl p 26%, Cu s 21%, Ag s 18%, Cl s 14% and Cu d 11%) | 0.0211, 0.0011, 0.0064 | 0.0193 | 0.0010 | 0.0059 | weak |
| 3.559 | V5 (Cu d 91%) | C1 (Cl p 26%, Cu s 21%, Ag s 18%, Cl s 14% and Cu d 11%) | 0.0409, 0.0009, 0.0103 | 0.0382 | 0.0008 | 0.0097 | weak |
| 3.600 | V6 (Cu d 88%) | C1 (Cl p 26%, Cu s 21%, Ag s 18%, Cl s 14% and Cu d 11%) | 0.0031, 0.0407, 0.0000 | 0.0029 | 0.0384 | 0.0000 | weak |
| 3.716 | V7 (Cu d 95%) | C1 (Cl p 26%, Cu s 21%, Ag s 18%, Cl s 14% and Cu d 11%) | 0.0002, 0.0001, 0.0002 | 0.0002 | 0.0001 | 0.0002 | forbidden |
| 3.725 | V8 (Cu d 92%) | C1 (Cl p 26%, Cu s 21%, Ag s 18%, Cl s 14% and Cu d 11%) | 0.0000, 0.0059, 0.0085 | 0.0000 | 0.0058 | 0.0083 | weak |
| 3.745 | V1 (Cu d 89%) | C2 (Ag s 33%, Cl p 29% and Cl s 11%) | 0.0010, 0.0038, 0.0028 | 0.0009 | 0.0037 | 0.0027 | weak |
| 3.812 | V9 (Cu d 92%) | C1 (Cl p 26%, Cu s 21%, Ag s 18%, Cl s 14% and Cu d 11%) | 0.0000, 0.0030, 0.0065 | 0.0000 | 0.0030 | 0.0065 | weak |
| 3.848 | V10 (Cu d 93%) | C1 (Cl p 26%, Cu s 21%, Ag s 18%, Cl s 14% and Cu d 11%) | 0.0032, 0.0132, 0.0018 | 0.0032 | 0.0134 | 0.0018 | weak |
| 3.871 | V2 (Cu d 88%) | C2 (Ag s 33%, Cl p 29% and Cl s 11%) | 0.0022, 0.0102, 0.0054 | 0.0022 | 0.0104 | 0.0055 | weak |

The lowest transition, at Γ, goes from Cu d 90% to Cl s 27%, Cu s 18%, Ag s 17%, Cl p 13% and Cu d 13%. It is weak, with f = 0.031 along y. The lowest allowed one at the points listed lies 0.144 eV higher, at Γ.

#### The spectrum

These are rows of VASP's imaginary part, every 0.1 eV and then every 0.5, on the 4×2×2 mesh, from just under the gap, before any shift.

```
  frequency dependent IMAGINARY DIELECTRIC FUNCTION (independent particle, no local field effects) density-density
     E(ev)      X         Y         Z        XY        YZ        ZX
    2.300000    0.000000    0.000000    0.000000    0.000000    0.000000    0.000000
    2.400000    0.000000    0.000000    0.000000    0.000000    0.000000    0.000000
    2.500000    0.000000    0.000000    0.000000    0.000000    0.000000    0.000000
    2.600000    0.001033    0.001903    0.000219    0.001358   -0.000425   -0.000291
    2.700000    0.006705    0.013070    0.001543    0.008195   -0.002413   -0.001986
    2.800000    0.024663    0.071444    0.013027    0.008448   -0.003732   -0.008143
    2.900000    0.065347    0.197234    0.046463   -0.007482   -0.007311   -0.016915
    3.000000    0.124020    0.440885    0.094847   -0.087482    0.000944   -0.019629
    3.100000    0.202222    0.484727    0.106585   -0.032095   -0.024424   -0.003034
    3.200000    0.313124    0.434134    0.086184    0.061697   -0.001629    0.038539
    3.300000    0.314114    0.515082    0.084299    0.084150    0.010005    0.040750
    3.400000    0.199599    0.114587    0.060424    0.045736    0.040549    0.070347
    3.500000    0.184485    0.148160    0.064279    0.038754    0.050783    0.042114
    3.600000    0.079077    0.081955    0.053871    0.002638    0.039595    0.004189
    3.700000    0.139154    0.168101    0.135602    0.044380    0.047828    0.007076
    3.800000    0.254155    0.214771    0.196289    0.074383    0.070046    0.015560
    3.900000    0.254778    0.198216    0.092597    0.073934   -0.013806    0.008251
    4.000000    0.271326    0.231237    0.110243    0.087866   -0.023260   -0.045624
    4.100000    0.335434    0.125284    0.140242   -0.003142   -0.024850   -0.019577
    4.200000    0.748520    0.219192    0.169972    0.006436   -0.030375    0.081875
    4.300000    0.598168    0.262207    0.169683   -0.019414   -0.005027    0.166860
    4.400000    0.515434    0.275403    0.193403   -0.032359    0.050539    0.081921
    4.500000    0.486072    0.317423    0.287341   -0.008232    0.038468    0.039397
    4.600000    0.397006    0.414220    0.291298   -0.009116   -0.043499    0.019153
    4.700000    0.660788    0.991724    0.667040   -0.101555    0.137424   -0.134820
    4.800000    0.440293    0.269893    0.513581    0.015211    0.045148    0.049897
    4.900000    0.367379    0.420774    0.502735   -0.045396   -0.065025    0.018259
    5.000000    0.476609    0.362232    0.503018   -0.018465   -0.068642    0.102192
    5.100000    0.368362    0.340717    0.475543    0.001794   -0.055710   -0.059893
    5.200000    0.496574    0.364674    0.482567    0.042114   -0.078656   -0.028164
    5.300000    0.664859    0.526714    0.699114    0.061015   -0.043602   -0.130346
    5.400000    0.987073    0.723888    0.987501    0.089409    0.025715   -0.062977
    5.500000    0.954661    0.839774    0.933195    0.055685    0.056216   -0.026138
    5.600000    1.034692    1.015910    0.873162    0.044892    0.125417    0.003742
    5.700000    1.045725    1.123234    0.966472    0.096291    0.108667    0.035253
    5.800000    1.112858    1.313809    1.090227    0.159468    0.165160    0.009331
    5.900000    1.208480    1.391753    1.224096    0.191915    0.148972   -0.006741
    6.000000    1.055645    0.997321    1.165596    0.123547    0.008713   -0.022794
    6.100000    1.150456    1.053615    1.342050    0.011666    0.064967   -0.022782
    6.200000    1.151467    1.145888    1.467617   -0.005813    0.056763   -0.000498
    6.300000    1.181560    1.327360    1.490895    0.028810   -0.001919   -0.090380
    6.400000    1.380454    1.629223    1.751792   -0.035247   -0.075049   -0.049902
    6.500000    1.300089    1.446926    1.599656   -0.105406   -0.099312    0.014409
    6.600000    1.167325    1.389053    1.546583    0.031151   -0.046920   -0.084082
    6.700000    1.267803    1.589252    1.654691    0.067946   -0.018346   -0.032898
    6.800000    1.423169    1.614682    1.712896    0.022527   -0.068298   -0.046942
    6.900000    1.496769    1.623618    1.717215    0.009617   -0.079383   -0.090191
    7.000000    1.588145    1.566256    1.847885   -0.025112   -0.084974   -0.088546
    7.100000    1.721440    1.751285    2.073744   -0.047170   -0.111072   -0.142658
    7.200000    1.859625    1.785449    1.931159   -0.008894   -0.130240   -0.126037
    7.300000    2.069124    1.904531    2.115365    0.082766   -0.132014   -0.115630
    7.400000    1.866893    1.812909    2.255892    0.060393   -0.176982   -0.055939
    7.500000    1.748224    1.900048    2.362088    0.036802   -0.218167   -0.006268
    7.600000    1.804593    1.812743    2.350655    0.120581   -0.273338    0.026661
    7.700000    1.965025    1.965798    2.478856    0.160719   -0.152334    0.038877
    7.800000    2.141167    2.329522    2.566368    0.060812   -0.043197    0.019358
    7.900000    2.130995    2.586362    2.771871   -0.136577   -0.253136    0.066237
    8.000000    2.047176    2.777944    2.972297   -0.110930   -0.310678    0.072851
    8.100000    2.234474    2.857471    2.914844   -0.129330   -0.090322    0.051916
    8.200000    2.355590    3.115139    3.211020   -0.137220   -0.180921   -0.077036
    8.300000    2.560867    3.071239    3.252914   -0.040084   -0.143590   -0.074343
    8.400000    2.700585    2.924616    3.231185   -0.006087   -0.205271   -0.006278
    8.500000    2.798961    3.091654    3.425024   -0.040449   -0.149413   -0.028824
    8.600000    2.873487    3.035722    3.588594   -0.056466   -0.068339   -0.045094
    8.700000    3.000603    3.315881    3.885556   -0.041987   -0.141627    0.035208
    8.800000    3.202085    3.305330    4.147469   -0.034000   -0.215293    0.022079
    8.900000    3.499136    3.399258    4.252759   -0.110924    0.031638    0.015554
    9.000000    3.620066    3.468889    4.261295   -0.107046    0.017639    0.058163
    9.100000    3.719282    3.879363    4.315800   -0.060418   -0.011236   -0.015602
    9.200000    3.962922    3.810920    4.234332   -0.280243   -0.106824    0.120849
    9.300000    4.103984    3.723629    4.381816   -0.217899   -0.122914    0.156214
    9.400000    4.000374    4.196666    4.617418   -0.104191   -0.078464    0.064357
    9.500000    4.223405    4.569174    4.694068   -0.166472   -0.159266    0.196687
    9.600000    4.419258    5.108584    4.595696   -0.342019   -0.491056   -0.029851
    9.700000    4.334928    4.517352    4.409002   -0.098604   -0.134999   -0.176909
    9.800000    4.514006    4.689310    4.597984   -0.096474   -0.177650    0.018850
    9.900000    4.557271    4.400909    4.359181    0.022752    0.003170   -0.045624
   10.000000    4.544134    4.015707    4.423472    0.102515    0.182162   -0.142360
   10.100000    4.626215    4.085523    4.288983    0.085367    0.130955   -0.121750
   10.200000    4.610039    4.034017    4.217595    0.042660    0.115725   -0.164633
   10.300000    4.366497    3.996897    4.047291   -0.024797    0.144609   -0.046715
   10.400000    4.200725    3.940133    3.981058    0.171378    0.148296   -0.147136
   10.500000    3.820607    3.892778    4.174105    0.000317    0.008155   -0.163357
   10.600000    3.647322    3.996836    3.850898   -0.122216   -0.188544    0.031954
   10.700000    3.672980    3.902939    3.960553    0.143759   -0.131519    0.108035
   10.800000    3.963674    3.872152    3.872951    0.049885    0.011450   -0.030778
   10.900000    3.778899    4.011185    3.889824   -0.046851   -0.151253   -0.006508
   11.000000    3.945626    4.123712    3.804555   -0.045168   -0.106634   -0.061135
   11.100000    3.783884    4.185882    4.091178   -0.027518   -0.069405    0.123937
   11.200000    3.960644    4.137632    3.939861    0.000351    0.023067    0.013165
   11.300000    3.912497    4.023189    3.951527   -0.026300    0.107395    0.061875
   11.400000    4.065451    4.386001    4.045282   -0.064177   -0.123709    0.131782
   11.500000    4.132206    4.474266    4.279265   -0.014913   -0.210963    0.288475
   11.600000    4.160778    4.544643    4.158300    0.006449   -0.030297    0.000577
   11.700000    4.144333    4.451111    4.425187   -0.043970   -0.019620    0.113816
   11.800000    4.113430    4.294577    4.296385    0.023139    0.153639    0.116425
   11.900000    4.227404    4.147255    4.122929   -0.009125    0.066192   -0.121683
   12.000000    3.866359    4.164962    3.843658    0.038675    0.222704    0.083497
   12.100000    3.920168    4.040510    3.756280    0.058535    0.213862   -0.020160
   12.200000    3.853157    3.852904    3.638584   -0.043885    0.128273   -0.061051
   12.300000    3.580007    3.767017    3.846867   -0.082126    0.133853    0.064763
   12.400000    3.641863    3.516632    3.308964   -0.019585    0.217087    0.132480
   12.500000    3.395388    3.381576    3.362172    0.113543    0.152249    0.023890
   13.000000    2.933094    2.727400    2.710679    0.009234    0.005398    0.013117
   13.500000    2.289149    2.196131    2.177721   -0.014955   -0.036740   -0.021470
   14.000000    1.787184    1.773322    1.779394   -0.052950   -0.010760    0.065989
   14.500000    1.545038    1.419441    1.435422    0.023674   -0.036128    0.021776
   15.000000    1.230783    1.212898    1.147506    0.008137   -0.000957   -0.031431
   15.500000    1.058159    0.983279    0.933820    0.013391   -0.003474   -0.027477
   16.000000    1.003429    0.916553    0.912838   -0.009730    0.009081   -0.004016
   16.500000    0.889592    0.882472    0.872591   -0.002436    0.009334    0.015196
   17.000000    0.896774    0.886129    0.874405    0.027707   -0.036959    0.014818
   17.500000    0.872130    0.882767    0.852636    0.021440    0.016997   -0.006995
   18.000000    0.799304    0.779963    0.771602    0.018401    0.051043   -0.009307
   18.500000    0.720636    0.732892    0.670171   -0.005693    0.019616    0.013250
   19.000000    0.692042    0.709997    0.685893   -0.003324   -0.026540    0.023166
   19.500000    0.726276    0.692820    0.685104   -0.000174   -0.017379   -0.001349
   20.000000    0.723168    0.644424    0.628347   -0.003291    0.021610   -0.004727
   20.500000    0.581521    0.586818    0.556794   -0.000910    0.032203   -0.017904
   21.000000    0.456954    0.459268    0.481409   -0.004118   -0.010071   -0.005256
   21.500000    0.384318    0.409748    0.369263   -0.006524   -0.004163    0.007314
   22.000000    0.349735    0.341869    0.333857    0.003385    0.013802    0.002962
   22.500000    0.311619    0.317723    0.303156   -0.005836    0.009766    0.005568
   23.000000    0.280781    0.306849    0.282242    0.003538    0.019841    0.004336
   23.500000    0.260582    0.249685    0.254176   -0.001712    0.006969   -0.000131
```

Every transition under 30 eV was moved up by the 1.417 eV that brings the gap to HSE06's, with its dipole kept, and ε₁ was found again. That takes the mean static permittivity from 3.08 to 2.81, with principal values from 2.78 to 2.84.

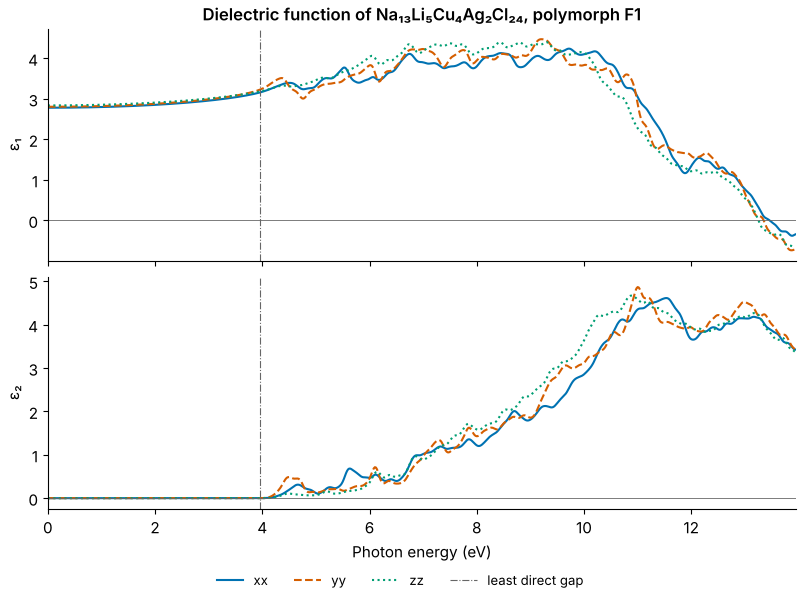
Ordering F1-1 (P1). The real (top) and imaginary (bottom) diagonal parts of the dielectric tensor from independent transitions in r²SCAN+rVV10, moved up by 1.42 eV to HSE06's gap, smoothed by 0.05 eV.

The table gives the tensor that results, in the axes above, each value as a mean over 0.02 eV. The complex index is n + ik = √ε, the absorption coefficient is α = 4πk/λ, and the reflectance face on is |(√ε − 1)/(√ε + 1)|². In the table n, k and α are those of the mean of the tensor's diagonal, and R is the mean over its three principal polarisations.

| Energy (eV) | ε₁ xx | ε₁ yy | ε₁ zz | ε₁ xy | ε₁ xz | ε₁ yz | ε₂ xx | ε₂ yy | ε₂ zz | ε₂ xy | ε₂ xz | ε₂ yz | n | k | α (1/µm) | R (%) |
| --- | --- | --- | --- | --- | --- | --- | --- | --- | --- | --- | --- | --- | --- | --- | --- | --- |
| 0.0 | 2.78 | 2.80 | 2.84 | 0.00 | 0.00 | -0.01 | 0.00 | 0.00 | 0.00 | 0.00 | 0.00 | 0.00 | 1.676 | 0.000 | 0.00 | 6.4 |
| 0.5 | 2.79 | 2.81 | 2.84 | 0.00 | 0.00 | -0.01 | 0.00 | 0.00 | 0.00 | 0.00 | 0.00 | 0.00 | 1.677 | 0.000 | 0.00 | 6.4 |
| 1.0 | 2.80 | 2.82 | 2.85 | 0.00 | 0.00 | -0.01 | 0.00 | 0.00 | 0.00 | 0.00 | 0.00 | 0.00 | 1.681 | 0.000 | 0.00 | 6.4 |
| 1.5 | 2.82 | 2.84 | 2.88 | 0.00 | 0.00 | -0.01 | 0.00 | 0.00 | 0.00 | 0.00 | 0.00 | 0.00 | 1.687 | 0.000 | 0.00 | 6.5 |
| 2.0 | 2.85 | 2.88 | 2.91 | 0.00 | 0.00 | -0.01 | 0.00 | 0.00 | 0.00 | 0.00 | 0.00 | 0.00 | 1.697 | 0.000 | 0.00 | 6.7 |
| 2.5 | 2.90 | 2.92 | 2.95 | 0.01 | 0.00 | -0.01 | 0.00 | 0.00 | 0.00 | 0.00 | 0.00 | 0.00 | 1.710 | 0.000 | 0.00 | 6.9 |
| 3.0 | 2.96 | 2.99 | 3.01 | 0.01 | 0.00 | -0.02 | 0.00 | 0.00 | 0.00 | 0.00 | 0.00 | 0.00 | 1.727 | 0.000 | 0.00 | 7.1 |
| 3.1 | 2.97 | 3.00 | 3.02 | 0.01 | 0.00 | -0.02 | 0.00 | 0.00 | 0.00 | 0.00 | 0.00 | 0.00 | 1.732 | 0.000 | 0.00 | 7.2 |
| 3.2 | 2.99 | 3.02 | 3.04 | 0.01 | 0.00 | -0.02 | 0.00 | 0.00 | 0.00 | 0.00 | 0.00 | 0.00 | 1.736 | 0.000 | 0.00 | 7.2 |
| 3.3 | 3.00 | 3.04 | 3.05 | 0.01 | 0.00 | -0.02 | 0.00 | 0.00 | 0.00 | 0.00 | 0.00 | 0.00 | 1.741 | 0.000 | 0.00 | 7.3 |
| 3.4 | 3.02 | 3.06 | 3.07 | 0.01 | 0.00 | -0.02 | 0.00 | 0.00 | 0.00 | 0.00 | 0.00 | 0.00 | 1.746 | 0.000 | 0.00 | 7.4 |
| 3.5 | 3.04 | 3.08 | 3.08 | 0.01 | 0.00 | -0.02 | 0.00 | 0.00 | 0.00 | 0.00 | 0.00 | 0.00 | 1.751 | 0.000 | 0.00 | 7.5 |
| 3.6 | 3.06 | 3.10 | 3.10 | 0.01 | 0.00 | -0.02 | 0.00 | 0.00 | 0.00 | 0.00 | 0.00 | 0.00 | 1.757 | 0.000 | 0.00 | 7.5 |
| 3.7 | 3.08 | 3.13 | 3.12 | 0.01 | 0.00 | -0.02 | 0.00 | 0.00 | 0.00 | 0.00 | 0.00 | 0.00 | 1.764 | 0.000 | 0.00 | 7.6 |
| 3.8 | 3.11 | 3.16 | 3.14 | 0.01 | 0.00 | -0.02 | 0.00 | 0.00 | 0.00 | 0.00 | 0.00 | 0.00 | 1.772 | 0.000 | 0.00 | 7.7 |
| 3.9 | 3.14 | 3.20 | 3.17 | 0.01 | 0.00 | -0.02 | 0.00 | 0.00 | 0.00 | 0.00 | 0.00 | 0.00 | 1.780 | 0.000 | 0.00 | 7.9 |
| 4.0 | 3.17 | 3.25 | 3.19 | 0.01 | 0.00 | -0.02 | 0.00 | 0.00 | 0.00 | 0.00 | 0.00 | 0.00 | 1.790 | 0.000 | 0.01 | 8.0 |
| 4.1 | 3.22 | 3.32 | 3.23 | 0.01 | 0.00 | -0.02 | 0.01 | 0.01 | 0.00 | 0.01 | 0.00 | 0.00 | 1.804 | 0.002 | 0.06 | 8.2 |
| 4.2 | 3.27 | 3.42 | 3.27 | 0.00 | 0.00 | -0.02 | 0.02 | 0.06 | 0.01 | 0.01 | -0.01 | 0.00 | 1.822 | 0.008 | 0.34 | 8.5 |
| 4.3 | 3.32 | 3.49 | 3.31 | -0.02 | 0.01 | -0.01 | 0.06 | 0.18 | 0.04 | 0.00 | -0.02 | -0.01 | 1.837 | 0.025 | 1.09 | 8.7 |
| 4.4 | 3.38 | 3.56 | 3.33 | -0.01 | 0.02 | -0.01 | 0.11 | 0.36 | 0.08 | -0.07 | -0.02 | 0.00 | 1.851 | 0.050 | 2.22 | 9.0 |
| 4.5 | 3.40 | 3.28 | 3.30 | 0.11 | 0.05 | -0.01 | 0.19 | 0.51 | 0.11 | -0.05 | -0.01 | -0.03 | 1.825 | 0.074 | 3.39 | 8.6 |
| 4.6 | 3.38 | 3.21 | 3.31 | 0.09 | 0.06 | 0.02 | 0.29 | 0.44 | 0.09 | 0.05 | 0.03 | -0.01 | 1.818 | 0.075 | 3.48 | 8.5 |
| 4.7 | 3.26 | 3.09 | 3.33 | 0.02 | 0.03 | 0.02 | 0.32 | 0.50 | 0.09 | 0.08 | 0.04 | 0.01 | 1.799 | 0.084 | 4.02 | 8.3 |
| 4.8 | 3.23 | 3.01 | 3.36 | 0.05 | 0.01 | 0.00 | 0.20 | 0.12 | 0.06 | 0.04 | 0.07 | 0.04 | 1.790 | 0.036 | 1.75 | 8.0 |
| 4.9 | 3.26 | 3.21 | 3.41 | 0.02 | -0.04 | -0.01 | 0.21 | 0.14 | 0.07 | 0.04 | 0.06 | 0.05 | 1.815 | 0.038 | 1.90 | 8.4 |
| 5.0 | 3.30 | 3.21 | 3.45 | 0.00 | -0.04 | -0.04 | 0.08 | 0.14 | 0.06 | 0.02 | 0.01 | 0.05 | 1.823 | 0.026 | 1.32 | 8.5 |
| 5.1 | 3.46 | 3.34 | 3.53 | 0.04 | -0.01 | -0.03 | 0.13 | 0.16 | 0.12 | 0.04 | 0.01 | 0.04 | 1.855 | 0.037 | 1.92 | 9.0 |
| 5.2 | 3.53 | 3.38 | 3.53 | 0.02 | 0.00 | -0.05 | 0.24 | 0.21 | 0.19 | 0.09 | 0.00 | 0.06 | 1.867 | 0.058 | 3.07 | 9.2 |
| 5.3 | 3.48 | 3.38 | 3.51 | -0.01 | -0.03 | -0.08 | 0.26 | 0.19 | 0.10 | 0.07 | 0.01 | -0.01 | 1.859 | 0.049 | 2.64 | 9.1 |
| 5.4 | 3.64 | 3.41 | 3.60 | -0.02 | -0.03 | -0.04 | 0.24 | 0.23 | 0.11 | 0.08 | -0.03 | -0.03 | 1.884 | 0.051 | 2.81 | 9.4 |
| 5.5 | 3.76 | 3.42 | 3.67 | -0.09 | 0.08 | -0.03 | 0.31 | 0.14 | 0.13 | 0.02 | -0.05 | -0.02 | 1.903 | 0.050 | 2.78 | 9.7 |
| 5.6 | 3.63 | 3.55 | 3.70 | -0.05 | 0.10 | -0.01 | 0.77 | 0.21 | 0.17 | 0.01 | 0.07 | -0.03 | 1.907 | 0.101 | 5.74 | 9.9 |
| 5.7 | 3.44 | 3.60 | 3.76 | -0.05 | 0.01 | 0.01 | 0.63 | 0.25 | 0.16 | -0.01 | 0.17 | 0.00 | 1.900 | 0.092 | 5.30 | 9.8 |
| 5.8 | 3.37 | 3.60 | 3.83 | -0.03 | -0.10 | 0.01 | 0.54 | 0.28 | 0.20 | -0.03 | 0.10 | 0.04 | 1.900 | 0.090 | 5.29 | 9.7 |
| 5.9 | 3.47 | 3.73 | 3.95 | 0.01 | -0.07 | -0.03 | 0.46 | 0.29 | 0.26 | -0.02 | 0.03 | 0.04 | 1.931 | 0.088 | 5.25 | 10.2 |
| 6.0 | 3.44 | 3.83 | 4.02 | -0.06 | -0.12 | -0.05 | 0.44 | 0.39 | 0.30 | 0.00 | 0.04 | -0.01 | 1.943 | 0.097 | 5.91 | 10.4 |
| 6.1 | 3.55 | 3.73 | 4.04 | 0.04 | -0.08 | 0.00 | 0.66 | 0.88 | 0.64 | -0.16 | -0.12 | 0.13 | 1.952 | 0.186 | 11.51 | 10.8 |
| 6.2 | 3.47 | 3.36 | 3.78 | 0.01 | 0.01 | -0.19 | 0.45 | 0.32 | 0.56 | 0.04 | 0.04 | 0.08 | 1.885 | 0.118 | 7.41 | 9.6 |
| 6.3 | 3.58 | 3.72 | 3.99 | 0.01 | -0.04 | -0.16 | 0.34 | 0.36 | 0.43 | -0.03 | 0.03 | -0.06 | 1.943 | 0.097 | 6.19 | 10.4 |
| 6.4 | 3.64 | 3.65 | 3.89 | 0.08 | -0.08 | 0.00 | 0.50 | 0.39 | 0.53 | -0.04 | 0.11 | -0.10 | 1.934 | 0.123 | 7.98 | 10.3 |
| 6.5 | 3.74 | 3.81 | 4.04 | 0.04 | -0.14 | -0.04 | 0.38 | 0.34 | 0.47 | 0.01 | -0.05 | -0.05 | 1.968 | 0.100 | 6.60 | 10.7 |
| 6.6 | 3.96 | 3.97 | 4.07 | 0.05 | -0.06 | 0.00 | 0.46 | 0.36 | 0.51 | 0.04 | -0.04 | -0.08 | 2.003 | 0.111 | 7.41 | 11.3 |
| 6.7 | 4.11 | 4.20 | 4.39 | 0.08 | -0.08 | 0.05 | 0.61 | 0.47 | 0.61 | 0.04 | -0.11 | -0.05 | 2.062 | 0.137 | 9.33 | 12.2 |
| 6.8 | 4.10 | 4.23 | 4.32 | 0.04 | 0.04 | 0.07 | 0.95 | 0.69 | 0.94 | 0.08 | -0.09 | 0.02 | 2.064 | 0.208 | 14.32 | 12.5 |
| 6.9 | 3.87 | 4.18 | 4.10 | -0.04 | 0.03 | 0.07 | 0.99 | 0.86 | 0.96 | 0.09 | -0.04 | 0.04 | 2.025 | 0.231 | 16.13 | 12.0 |
| 7.0 | 3.91 | 4.27 | 4.19 | 0.06 | 0.01 | 0.04 | 1.04 | 0.97 | 0.86 | 0.03 | 0.00 | 0.12 | 2.043 | 0.234 | 16.57 | 12.3 |
| 7.1 | 3.84 | 4.17 | 4.26 | 0.05 | -0.02 | -0.03 | 1.06 | 1.10 | 0.94 | 0.09 | 0.04 | 0.12 | 2.038 | 0.254 | 18.25 | 12.3 |
| 7.2 | 3.89 | 4.14 | 4.35 | 0.04 | -0.04 | -0.05 | 1.11 | 1.29 | 1.05 | 0.15 | 0.01 | 0.16 | 2.051 | 0.281 | 20.53 | 12.6 |
| 7.3 | 3.83 | 3.98 | 4.36 | -0.04 | -0.04 | -0.13 | 1.21 | 1.35 | 1.19 | 0.19 | -0.01 | 0.14 | 2.037 | 0.307 | 22.70 | 12.6 |
| 7.4 | 3.70 | 3.71 | 4.27 | -0.17 | -0.06 | -0.21 | 1.11 | 1.05 | 1.18 | 0.16 | -0.01 | 0.02 | 1.992 | 0.279 | 20.96 | 11.8 |
| 7.5 | 3.80 | 4.01 | 4.39 | -0.18 | -0.06 | -0.12 | 1.15 | 1.03 | 1.31 | 0.03 | -0.02 | 0.05 | 2.037 | 0.285 | 21.70 | 12.4 |
| 7.6 | 3.80 | 4.05 | 4.28 | -0.07 | -0.06 | -0.17 | 1.16 | 1.16 | 1.48 | -0.02 | 0.01 | 0.05 | 2.034 | 0.311 | 23.97 | 12.5 |
| 7.7 | 3.87 | 4.21 | 4.36 | -0.09 | -0.07 | -0.22 | 1.17 | 1.29 | 1.46 | 0.03 | -0.08 | 0.02 | 2.060 | 0.317 | 24.74 | 12.9 |
| 7.8 | 3.94 | 4.26 | 4.30 | -0.17 | 0.03 | -0.20 | 1.33 | 1.53 | 1.73 | 0.00 | -0.07 | -0.07 | 2.074 | 0.369 | 29.15 | 13.4 |
| 7.9 | 3.73 | 3.75 | 4.05 | 0.05 | -0.07 | -0.15 | 1.33 | 1.58 | 1.65 | -0.15 | 0.04 | -0.09 | 1.997 | 0.381 | 30.51 | 12.5 |
| 8.0 | 3.77 | 3.94 | 4.09 | 0.05 | -0.06 | -0.09 | 1.19 | 1.40 | 1.58 | 0.02 | -0.08 | -0.05 | 2.014 | 0.346 | 28.04 | 12.5 |
| 8.1 | 3.98 | 4.07 | 4.26 | -0.01 | 0.01 | -0.12 | 1.24 | 1.54 | 1.61 | 0.07 | -0.04 | -0.02 | 2.057 | 0.355 | 29.15 | 13.1 |
| 8.2 | 4.08 | 4.03 | 4.25 | -0.05 | -0.05 | -0.15 | 1.39 | 1.58 | 1.71 | 0.03 | -0.04 | -0.06 | 2.065 | 0.378 | 31.39 | 13.4 |
| 8.3 | 4.06 | 3.94 | 4.24 | -0.07 | -0.07 | -0.17 | 1.49 | 1.67 | 1.74 | 0.01 | -0.07 | -0.06 | 2.059 | 0.396 | 33.33 | 13.4 |
| 8.4 | 4.14 | 4.05 | 4.41 | -0.06 | -0.01 | -0.16 | 1.54 | 1.54 | 1.79 | -0.02 | -0.10 | -0.08 | 2.086 | 0.389 | 33.15 | 13.7 |
| 8.5 | 4.10 | 4.11 | 4.34 | -0.04 | -0.04 | -0.14 | 1.72 | 1.74 | 2.07 | -0.04 | -0.13 | -0.11 | 2.093 | 0.441 | 37.97 | 14.2 |
| 8.6 | 4.12 | 4.08 | 4.22 | 0.03 | 0.04 | -0.17 | 1.84 | 1.79 | 1.98 | -0.02 | -0.14 | -0.12 | 2.084 | 0.449 | 39.09 | 14.2 |
| 8.7 | 3.91 | 4.01 | 4.32 | 0.01 | 0.11 | -0.14 | 2.08 | 1.93 | 2.12 | 0.07 | -0.14 | -0.14 | 2.079 | 0.491 | 43.29 | 14.4 |
| 8.8 | 3.77 | 4.07 | 4.44 | -0.01 | 0.16 | -0.12 | 1.87 | 1.80 | 2.20 | 0.04 | -0.07 | -0.19 | 2.078 | 0.471 | 42.03 | 14.3 |
| 8.9 | 3.77 | 4.01 | 4.26 | -0.08 | 0.12 | -0.12 | 1.78 | 1.93 | 2.35 | 0.06 | -0.01 | -0.21 | 2.063 | 0.490 | 44.24 | 14.2 |
| 9.0 | 3.95 | 4.12 | 4.35 | -0.02 | 0.10 | -0.08 | 1.80 | 1.84 | 2.34 | 0.10 | 0.02 | -0.26 | 2.090 | 0.477 | 43.54 | 14.5 |
| 9.1 | 4.07 | 4.38 | 4.34 | -0.09 | 0.06 | 0.05 | 1.91 | 1.94 | 2.45 | 0.14 | 0.05 | -0.18 | 2.124 | 0.495 | 45.66 | 15.1 |
| 9.2 | 4.05 | 4.48 | 4.28 | -0.24 | 0.04 | 0.00 | 2.13 | 2.30 | 2.60 | 0.06 | 0.04 | -0.07 | 2.137 | 0.548 | 51.12 | 15.7 |
| 9.3 | 3.96 | 4.48 | 4.43 | -0.23 | 0.05 | -0.19 | 2.13 | 2.51 | 2.75 | -0.13 | 0.06 | -0.22 | 2.150 | 0.573 | 54.01 | 16.1 |
| 9.4 | 3.99 | 4.28 | 4.25 | -0.11 | 0.02 | 0.06 | 2.04 | 2.77 | 3.01 | -0.12 | 0.06 | -0.35 | 2.132 | 0.611 | 58.25 | 16.3 |
| 9.5 | 4.16 | 4.24 | 4.17 | -0.09 | -0.08 | 0.14 | 2.20 | 2.83 | 2.92 | -0.12 | 0.07 | -0.15 | 2.138 | 0.619 | 59.64 | 16.4 |
| 9.6 | 4.17 | 4.15 | 4.12 | -0.04 | -0.10 | -0.03 | 2.34 | 3.04 | 3.24 | -0.14 | -0.05 | -0.13 | 2.143 | 0.670 | 65.22 | 17.0 |
| 9.7 | 4.28 | 3.85 | 4.13 | 0.03 | 0.04 | 0.10 | 2.48 | 3.05 | 3.16 | -0.05 | -0.09 | -0.18 | 2.132 | 0.679 | 66.75 | 17.0 |
| 9.8 | 4.16 | 3.81 | 4.11 | -0.02 | 0.06 | 0.01 | 2.76 | 2.98 | 3.29 | -0.02 | -0.07 | -0.16 | 2.128 | 0.707 | 70.25 | 17.3 |
| 9.9 | 4.08 | 3.84 | 4.19 | -0.05 | 0.00 | 0.10 | 2.79 | 3.08 | 3.36 | -0.05 | -0.03 | -0.16 | 2.135 | 0.721 | 72.30 | 17.5 |
| 10.0 | 4.11 | 3.82 | 4.09 | -0.06 | 0.08 | 0.13 | 2.83 | 3.02 | 3.56 | -0.06 | -0.07 | -0.10 | 2.133 | 0.735 | 74.49 | 17.6 |
| 10.1 | 4.13 | 3.74 | 3.96 | -0.06 | 0.09 | 0.05 | 2.97 | 3.34 | 3.95 | -0.06 | 0.04 | -0.16 | 2.141 | 0.798 | 81.74 | 18.5 |
| 10.2 | 4.19 | 3.74 | 3.84 | -0.06 | 0.05 | 0.16 | 3.16 | 3.28 | 4.14 | -0.03 | 0.01 | -0.24 | 2.145 | 0.822 | 85.00 | 18.9 |
| 10.3 | 4.08 | 3.69 | 3.46 | -0.16 | 0.04 | 0.20 | 3.45 | 3.40 | 4.31 | -0.05 | 0.03 | 0.01 | 2.123 | 0.876 | 91.44 | 19.4 |
| 10.4 | 3.90 | 3.74 | 3.43 | -0.06 | 0.04 | 0.11 | 3.62 | 3.45 | 4.24 | -0.12 | 0.05 | 0.01 | 2.117 | 0.890 | 93.81 | 19.5 |
| 10.5 | 3.87 | 3.70 | 3.24 | -0.11 | 0.01 | -0.06 | 3.67 | 3.84 | 4.27 | -0.05 | 0.01 | 0.05 | 2.114 | 0.929 | 98.85 | 20.0 |
| 10.6 | 3.74 | 3.39 | 2.99 | -0.16 | 0.11 | -0.02 | 3.96 | 3.86 | 4.34 | -0.25 | 0.08 | -0.12 | 2.079 | 0.975 | 104.70 | 20.3 |
| 10.7 | 3.45 | 3.49 | 3.10 | 0.05 | -0.02 | 0.00 | 4.20 | 3.75 | 4.42 | -0.22 | 0.16 | -0.10 | 2.080 | 0.991 | 107.51 | 20.6 |
| 10.8 | 3.23 | 3.69 | 2.89 | 0.08 | -0.05 | 0.05 | 3.99 | 4.05 | 4.58 | -0.14 | 0.08 | -0.12 | 2.073 | 1.015 | 111.06 | 20.9 |
| 10.9 | 3.31 | 3.47 | 2.52 | -0.03 | -0.08 | -0.07 | 4.14 | 4.50 | 4.66 | -0.13 | 0.19 | -0.13 | 2.062 | 1.074 | 118.70 | 21.8 |
| 11.0 | 3.06 | 2.92 | 2.28 | 0.11 | -0.25 | -0.01 | 4.40 | 5.10 | 4.61 | -0.34 | 0.02 | -0.44 | 2.025 | 1.161 | 129.43 | 22.9 |
| 11.1 | 2.80 | 2.37 | 2.13 | 0.25 | -0.11 | 0.35 | 4.33 | 4.54 | 4.42 | -0.13 | -0.18 | -0.18 | 1.935 | 1.144 | 128.74 | 22.1 |
| 11.2 | 2.70 | 2.23 | 1.95 | 0.24 | 0.03 | 0.32 | 4.51 | 4.70 | 4.65 | -0.10 | -0.02 | -0.19 | 1.930 | 1.197 | 135.89 | 23.1 |
| 11.3 | 2.46 | 1.78 | 1.84 | 0.23 | -0.09 | 0.38 | 4.52 | 4.46 | 4.31 | 0.03 | -0.01 | -0.01 | 1.858 | 1.193 | 136.60 | 22.7 |
| 11.4 | 2.28 | 1.75 | 1.68 | 0.19 | -0.14 | 0.29 | 4.57 | 4.08 | 4.47 | 0.06 | -0.09 | 0.19 | 1.826 | 1.197 | 138.30 | 22.5 |
| 11.5 | 2.04 | 1.88 | 1.62 | 0.06 | 0.03 | 0.12 | 4.62 | 4.07 | 4.25 | 0.10 | -0.15 | 0.17 | 1.808 | 1.192 | 138.96 | 22.3 |
| 11.6 | 1.68 | 1.74 | 1.41 | 0.00 | 0.04 | 0.04 | 4.63 | 4.09 | 4.25 | 0.08 | -0.15 | 0.15 | 1.764 | 1.225 | 144.00 | 22.8 |
| 11.7 | 1.50 | 1.70 | 1.39 | 0.08 | 0.11 | 0.07 | 4.34 | 4.03 | 4.06 | -0.02 | -0.09 | 0.12 | 1.724 | 1.202 | 142.54 | 22.2 |
| 11.8 | 1.25 | 1.72 | 1.32 | 0.12 | 0.01 | -0.04 | 4.28 | 3.96 | 4.01 | 0.12 | -0.13 | 0.16 | 1.696 | 1.204 | 143.95 | 22.2 |
| 11.9 | 1.11 | 1.68 | 1.34 | -0.08 | 0.12 | -0.05 | 3.90 | 3.85 | 4.07 | 0.05 | -0.15 | -0.03 | 1.666 | 1.183 | 142.70 | 21.7 |
| 12.0 | 1.36 | 1.58 | 1.20 | -0.05 | 0.23 | -0.13 | 3.62 | 4.04 | 3.92 | -0.10 | 0.03 | -0.11 | 1.655 | 1.166 | 141.77 | 21.3 |
| 12.1 | 1.54 | 1.60 | 1.33 | 0.12 | 0.11 | 0.04 | 3.62 | 3.86 | 3.87 | 0.08 | 0.11 | -0.11 | 1.667 | 1.135 | 139.18 | 20.6 |
| 12.2 | 1.53 | 1.59 | 1.09 | -0.11 | 0.00 | 0.08 | 3.92 | 3.83 | 3.89 | 0.08 | -0.04 | -0.01 | 1.663 | 1.167 | 144.31 | 21.4 |
| 12.3 | 1.48 | 1.71 | 1.22 | -0.05 | -0.07 | -0.05 | 3.77 | 4.00 | 3.91 | -0.04 | 0.06 | -0.05 | 1.678 | 1.160 | 144.65 | 21.2 |
| 12.4 | 1.35 | 1.53 | 1.16 | 0.07 | 0.16 | 0.03 | 3.92 | 4.01 | 3.77 | -0.08 | -0.13 | -0.05 | 1.655 | 1.179 | 148.16 | 21.6 |
| 12.5 | 1.17 | 1.29 | 1.15 | -0.03 | 0.15 | 0.20 | 3.88 | 4.29 | 4.02 | 0.05 | 0.10 | -0.10 | 1.649 | 1.232 | 156.03 | 22.7 |
| 12.6 | 1.35 | 1.18 | 1.01 | 0.01 | 0.08 | 0.22 | 3.98 | 4.16 | 3.98 | -0.01 | 0.06 | -0.01 | 1.642 | 1.231 | 157.22 | 22.7 |
| 12.7 | 1.07 | 1.19 | 0.94 | 0.02 | 0.08 | 0.04 | 4.04 | 4.05 | 4.05 | -0.05 | 0.07 | 0.14 | 1.620 | 1.249 | 160.77 | 23.1 |
| 12.8 | 1.12 | 1.20 | 0.78 | -0.04 | 0.13 | -0.03 | 4.05 | 4.32 | 4.12 | -0.02 | 0.13 | -0.10 | 1.631 | 1.276 | 165.58 | 23.7 |
| 12.9 | 0.90 | 1.04 | 0.76 | 0.05 | 0.04 | 0.06 | 4.15 | 4.39 | 4.25 | -0.03 | 0.22 | -0.17 | 1.621 | 1.314 | 171.78 | 24.6 |
| 13.0 | 0.78 | 0.63 | 0.55 | -0.10 | -0.08 | 0.18 | 4.11 | 4.58 | 4.06 | 0.07 | 0.07 | 0.02 | 1.574 | 1.350 | 177.85 | 25.5 |
| 13.1 | 0.67 | 0.40 | 0.52 | -0.09 | 0.03 | 0.18 | 4.05 | 4.44 | 4.21 | -0.06 | 0.10 | 0.02 | 1.548 | 1.366 | 181.42 | 25.9 |
| 13.2 | 0.39 | 0.08 | 0.21 | 0.14 | -0.10 | 0.28 | 4.12 | 4.32 | 4.27 | -0.07 | 0.14 | 0.09 | 1.495 | 1.417 | 189.54 | 27.4 |
| 13.3 | 0.22 | 0.14 | -0.19 | -0.01 | -0.10 | 0.10 | 4.19 | 4.10 | 4.16 | 0.02 | -0.08 | 0.12 | 1.451 | 1.431 | 192.85 | 28.0 |
| 13.4 | 0.03 | -0.26 | -0.26 | 0.10 | 0.03 | 0.14 | 3.92 | 4.24 | 3.84 | -0.04 | 0.05 | 0.21 | 1.385 | 1.444 | 196.08 | 28.8 |
| 13.5 | -0.04 | -0.28 | -0.36 | 0.11 | -0.02 | 0.09 | 3.92 | 4.03 | 3.80 | 0.03 | -0.01 | 0.14 | 1.359 | 1.440 | 197.02 | 28.9 |
| 13.6 | -0.11 | -0.48 | -0.32 | -0.09 | 0.01 | 0.02 | 3.87 | 3.93 | 3.68 | 0.02 | -0.05 | 0.12 | 1.329 | 1.439 | 198.36 | 29.1 |
| 13.7 | -0.29 | -0.40 | -0.34 | 0.05 | 0.07 | 0.10 | 3.56 | 3.79 | 3.76 | -0.07 | 0.04 | 0.14 | 1.299 | 1.425 | 197.92 | 29.0 |
| 13.8 | -0.23 | -0.81 | -0.69 | 0.13 | 0.00 | -0.06 | 3.68 | 3.70 | 3.43 | 0.00 | 0.11 | 0.27 | 1.240 | 1.453 | 203.23 | 30.5 |
| 13.9 | -0.40 | -0.77 | -0.70 | 0.09 | 0.06 | -0.10 | 3.36 | 3.45 | 3.45 | 0.09 | 0.02 | 0.10 | 1.195 | 1.431 | 201.61 | 30.4 |
| 14.0 | -0.44 | -0.98 | -0.73 | -0.06 | 0.05 | -0.19 | 3.37 | 3.41 | 3.36 | 0.11 | 0.10 | 0.08 | 1.170 | 1.444 | 204.95 | 31.1 |
| 14.5 | -0.96 | -1.03 | -0.99 | 0.01 | -0.10 | -0.06 | 2.61 | 2.55 | 2.53 | 0.08 | 0.01 | 0.00 | 0.937 | 1.368 | 201.08 | 33.4 |
| 15.0 | -0.89 | -0.90 | -1.07 | 0.04 | 0.03 | -0.05 | 2.22 | 2.10 | 2.08 | -0.03 | -0.05 | 0.02 | 0.832 | 1.283 | 195.00 | 33.5 |
| 15.5 | -0.70 | -0.85 | -0.90 | 0.05 | 0.01 | 0.00 | 1.77 | 1.63 | 1.67 | 0.01 | 0.12 | 0.01 | 0.728 | 1.161 | 182.34 | 32.9 |
| 16.0 | -0.71 | -0.62 | -0.71 | 0.00 | -0.05 | 0.02 | 1.49 | 1.39 | 1.35 | 0.01 | -0.01 | -0.03 | 0.665 | 1.059 | 171.73 | 31.7 |
| 16.5 | -0.53 | -0.52 | -0.54 | 0.02 | 0.02 | 0.03 | 1.19 | 1.18 | 1.13 | -0.02 | -0.02 | 0.03 | 0.613 | 0.951 | 159.09 | 30.1 |
| 17.0 | -0.29 | -0.30 | -0.28 | 0.00 | 0.01 | 0.01 | 1.01 | 0.97 | 0.98 | 0.02 | -0.03 | -0.01 | 0.608 | 0.814 | 140.21 | 25.1 |
| 17.5 | -0.21 | -0.18 | -0.21 | 0.01 | 0.03 | 0.01 | 1.01 | 0.89 | 0.92 | 0.00 | 0.00 | 0.02 | 0.618 | 0.763 | 135.31 | 22.7 |
| 18.0 | -0.10 | -0.08 | -0.09 | -0.01 | 0.01 | -0.02 | 0.88 | 0.88 | 0.90 | -0.04 | 0.01 | -0.01 | 0.631 | 0.701 | 127.81 | 19.9 |
| 18.5 | -0.01 | -0.01 | -0.02 | 0.00 | 0.00 | 0.02 | 0.90 | 0.88 | 0.88 | 0.01 | 0.02 | -0.02 | 0.660 | 0.668 | 125.34 | 17.5 |
| 19.0 | -0.05 | -0.04 | -0.06 | 0.00 | -0.03 | 0.04 | 0.88 | 0.85 | 0.84 | 0.02 | -0.03 | 0.02 | 0.636 | 0.672 | 129.43 | 18.8 |
| 19.5 | 0.00 | 0.05 | -0.04 | -0.01 | 0.00 | 0.00 | 0.78 | 0.79 | 0.74 | 0.03 | -0.01 | 0.05 | 0.622 | 0.620 | 122.55 | 17.5 |
| 20.0 | 0.05 | 0.04 | 0.07 | -0.01 | 0.00 | -0.03 | 0.72 | 0.73 | 0.67 | 0.00 | 0.01 | 0.01 | 0.618 | 0.572 | 115.92 | 16.0 |
| 20.5 | 0.15 | 0.10 | 0.11 | 0.00 | 0.01 | 0.00 | 0.71 | 0.72 | 0.70 | -0.01 | 0.02 | -0.02 | 0.647 | 0.548 | 113.86 | 14.1 |
| 21.0 | 0.11 | 0.05 | 0.06 | -0.02 | -0.01 | 0.03 | 0.75 | 0.71 | 0.71 | 0.02 | 0.01 | 0.01 | 0.634 | 0.573 | 121.89 | 15.4 |
| 21.5 | 0.01 | 0.07 | 0.05 | -0.01 | 0.00 | 0.04 | 0.74 | 0.65 | 0.64 | -0.02 | 0.01 | 0.05 | 0.599 | 0.564 | 122.83 | 16.8 |
| 22.0 | -0.02 | 0.01 | 0.02 | 0.01 | -0.01 | -0.02 | 0.57 | 0.56 | 0.55 | 0.00 | -0.02 | 0.02 | 0.530 | 0.526 | 117.39 | 19.0 |
| 22.5 | 0.03 | 0.07 | 0.04 | -0.01 | 0.01 | 0.01 | 0.44 | 0.45 | 0.46 | -0.01 | -0.01 | -0.01 | 0.499 | 0.453 | 103.19 | 18.6 |
| 23.0 | 0.10 | 0.09 | 0.10 | 0.00 | 0.00 | 0.01 | 0.39 | 0.39 | 0.37 | 0.00 | 0.01 | 0.00 | 0.496 | 0.383 | 89.36 | 16.8 |
| 23.5 | 0.15 | 0.16 | 0.15 | 0.00 | 0.00 | 0.00 | 0.35 | 0.34 | 0.34 | 0.00 | 0.00 | 0.01 | 0.512 | 0.332 | 79.15 | 14.6 |
| 24.0 | 0.19 | 0.20 | 0.20 | 0.01 | -0.01 | 0.00 | 0.31 | 0.31 | 0.30 | 0.00 | 0.01 | 0.00 | 0.527 | 0.290 | 70.58 | 12.7 |
| 24.5 | 0.24 | 0.22 | 0.23 | 0.00 | 0.00 | 0.00 | 0.28 | 0.30 | 0.28 | 0.00 | -0.01 | 0.01 | 0.548 | 0.262 | 65.17 | 11.1 |
| 25.0 | 0.25 | 0.25 | 0.25 | 0.01 | 0.00 | -0.01 | 0.26 | 0.26 | 0.26 | 0.00 | -0.01 | 0.00 | 0.553 | 0.235 | 59.65 | 10.4 |

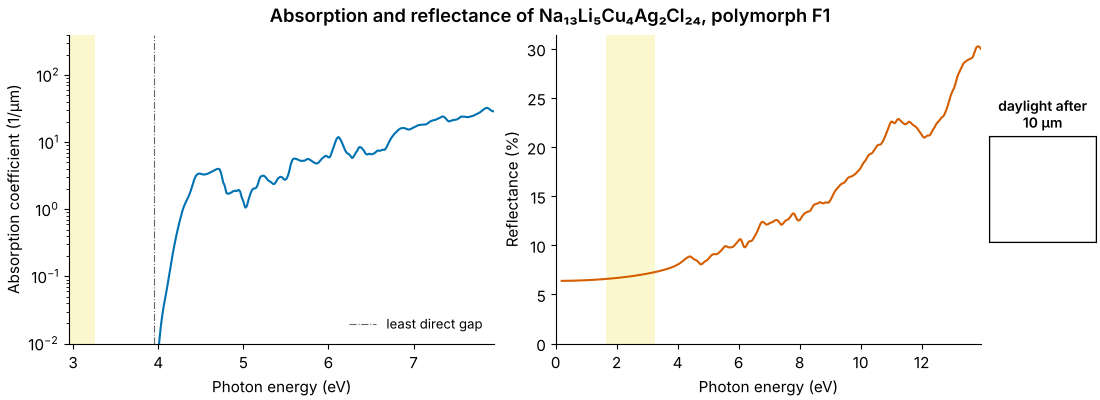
Ordering F1-1 (P1). The absorption coefficient of the mean permittivity (left), and the reflectance face on as a mean over polarisations, smoothed by 0.05 eV (middle), moved up by 1.42 eV to HSE06's gap. Yellow marks the visible range. The square is the colour of daylight after 10 µm of the crystal, with no loss to reflection.

Daylight that has passed 10 µm of the crystal has the CIELAB coordinates L* 100, a* 0, b* 0, which is colourless. With no shift it has L* 100, a* -20, b* 48, which is yellow-green. Daylight and the eye are the CIE's standards, D65 and the observer of 1931. Excitons, which are left out, absorb below the gap, and so could colour it.

These are the most prominent peaks of the mean ε₂ between bands below 14 eV, after smoothing by 0.1 eV. The shares are those of the transitions within 0.25 eV of each, by the shells on which they start and end.

| Energy (eV) | ε₂ | Largest shares |
| --- | --- | --- |
| 4.60 | 0.26 | Cu d → Cl p 21%, Cu d → Cu s 17% and Cu d → Ag s 17% |
| 11.06 | 4.54 | Cl p → Cl p 15%, Cl p → Na s 12% and Cl p → Cl s 11% |
| 13.04 | 4.28 | Cl p → Cl p 26% and Cl p → Na s 13% |

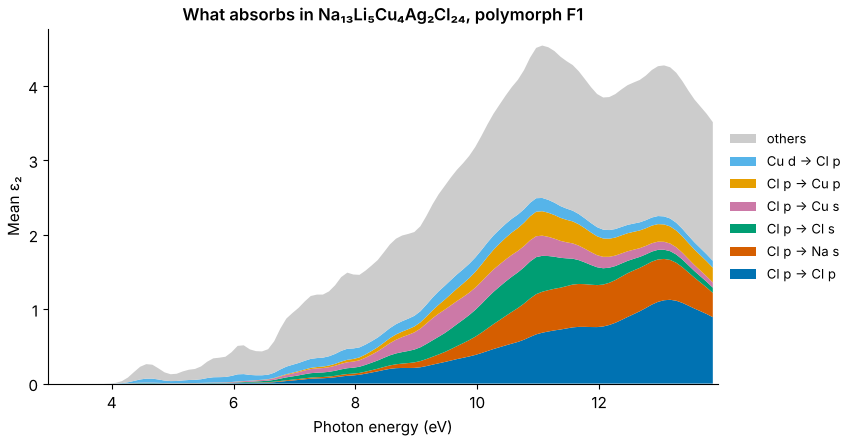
Ordering F1-1 (P1). The mean ε₂, moved up by 1.42 eV to HSE06's gap, smoothed by 0.1 eV and split by the shells on which its transitions start and end. The shares are those at the coarser mesh's points, by the states' weights in the atoms' spheres.

#### Energy loss and films

A fast electron loses energy in proportion to −Im(1/ε), which peaks at a plasmon, where ε₁ passes through zero. A peak at which ε₁ stays far from zero comes from transitions between bands, and the main plasmon can lie above the range shown. Local fields, which are left out, move such peaks, and transitions above 30 eV count here only by their static part. The curve is highest near the end of its range, and isn't reliable there, since local fields can damp such a rise strongly and the calculated bands are running out.

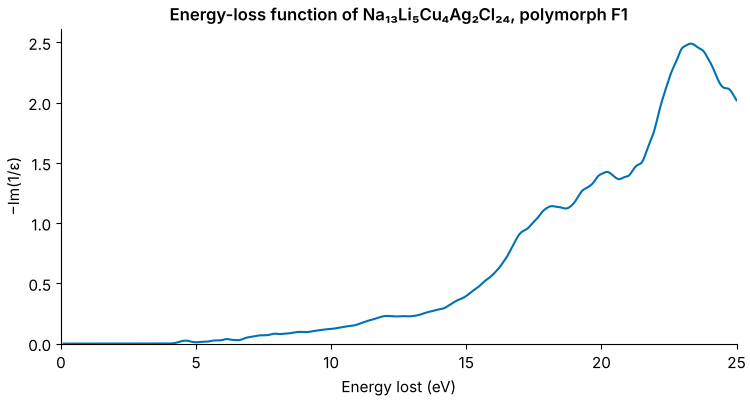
Ordering F1-1 (P1). The loss function of the mean permittivity, as fast electrons would see it at small angles, moved up by 1.42 eV to HSE06's gap, smoothed by 0.1 eV.

| Peak (eV) | −Im(1/ε) | ε₁ there | ε₂ there |
| --- | --- | --- | --- |
| 23.32 | 2.49 | 0.13 | 0.35 |

A free-standing film of thickness d passes the share |(1 − r²) e^(iδ) / (1 − r² e^(2iδ))|² of the light, with r = (√ε − 1)/(√ε + 1) and δ = 2π √ε d/λ. The table gives it in %, for the mean permittivity.

| Wavelength (nm) | 50 nm | 200 nm | 1000 nm |
| --- | --- | --- | --- |
| 193 | 65.1 | 20.0 | 0.1 |
| 248 | 77.3 | 72.9 | 21.9 |
| 355 | 74.2 | 99.8 | 94.4 |
| 405 | 76.1 | 82.7 | 75.4 |
| 486 | 79.8 | 77.4 | 99.4 |
| 589 | 84.0 | 93.8 | 88.1 |
| 656 | 86.2 | 99.7 | 93.0 |
| 1064 | 93.7 | 80.2 | 93.4 |
| 1550 | 96.8 | 78.1 | 93.2 |
| 2500 | 98.7 | 86.0 | 81.6 |

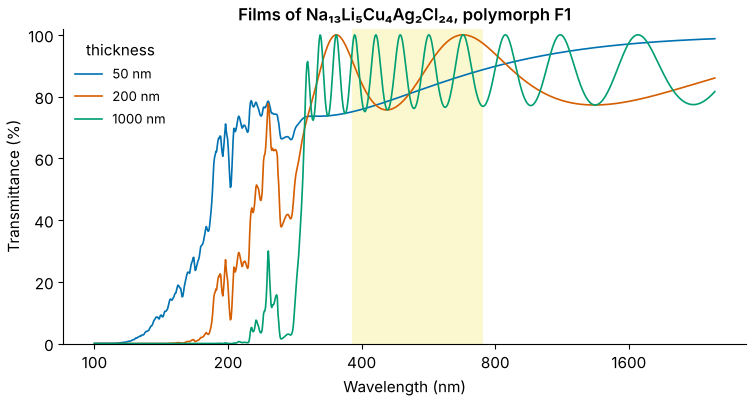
Ordering F1-1 (P1). The transmittance of free-standing films of fine grains, with their interference fringes, moved up by 1.42 eV to HSE06's gap. Yellow marks the visible range.

#### Refractive index

Under the gap the principal indices are the roots of the tensor's eigenvalues, and the birefringence is the greatest less the least. The lattice's part, which lowers the index in the infrared, is left out.

| Wavelength (nm) | Least | Middle | Greatest | Mean | Birefringence |
| --- | --- | --- | --- | --- | --- |
| 355 | 1.742 | 1.751 | 1.760 | 1.751 | 0.017 |
| 405 | 1.721 | 1.729 | 1.739 | 1.730 | 0.018 |
| 486 | 1.703 | 1.710 | 1.721 | 1.711 | 0.018 |
| 589 | 1.691 | 1.697 | 1.709 | 1.699 | 0.019 |
| 656 | 1.686 | 1.692 | 1.705 | 1.694 | 0.019 |
| 1064 | 1.674 | 1.680 | 1.693 | 1.683 | 0.019 |
| 1550 | 1.671 | 1.677 | 1.689 | 1.679 | 0.019 |
| 2500 | 1.669 | 1.675 | 1.687 | 1.677 | 0.019 |
| 5000 | 1.668 | 1.674 | 1.687 | 1.676 | 0.019 |

The Abbe number is (n₅₈₉ − 1)/(n₄₈₆ − n₆₅₆) = 0.6991/0.01699 = 41. Infrared phonons and excitons, which are missing, would both lower it.

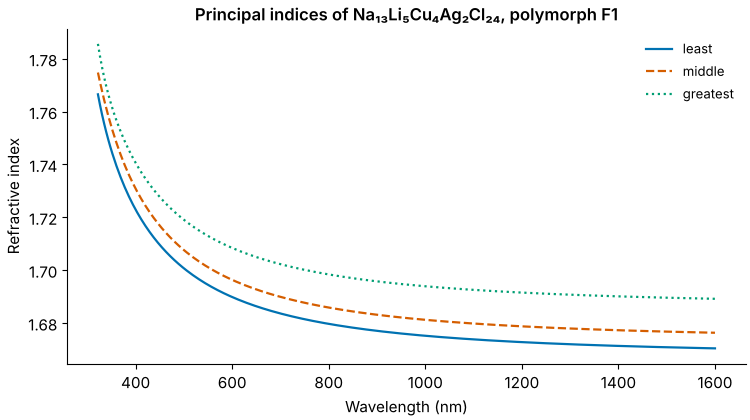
Ordering F1-1 (P1). The three principal refractive indices where the crystal doesn't absorb by direct transitions, moved up by 1.42 eV to HSE06's gap. The lattice's part is left out.

Up to 2.96 eV the mean permittivity fits Sellmeier's form n² = 1.8251 + 0.9828 λ²/(λ² − 0.02587), with λ in µm, and misses by 6.8e-05 as a root mean square. From it come the group index, n − λ dn/dλ, and the dispersion of the group velocity, λ³/(2πc²) d²n/dλ². The lattice's part, which turns the dispersion negative in the infrared, is left out.

| Wavelength (nm) | Index | Group index | Dispersion (fs²/mm) |
| --- | --- | --- | --- |
| 486 | 1.711 | 1.791 | 235 |
| 589 | 1.699 | 1.749 | 173 |
| 656 | 1.694 | 1.734 | 148 |
| 1064 | 1.683 | 1.696 | 81 |
| 1550 | 1.679 | 1.685 | 54 |
| 2500 | 1.677 | 1.679 | 33 |

#### Excitons

The gap is indirect, so this is the exciton between the two band edges, and not the one that light makes directly. The band structure's run gave the edges' curvatures along x, y and z, as inverse masses in units of the free electron's: 0.031, 0.010, 0.031 for holes and 1.869, 1.827, 1.638 for electrons. Their means are 0.024 and 1.778, so the reduced mass is μ = 1/(0.024 + 1.778) = 0.555. With the electronic permittivity ε = 2.81, the hydrogen model binds an exciton by 13.606 eV × μ/ε² = 958 meV, at a radius of 0.529 Å × ε/μ = 2.7 Å. That radius is under 8 Å, the least at which the model is trusted here, so the number only says that the exciton is tightly bound.

#### As a solar absorber

A film of thickness d with a mirror behind it absorbs the share 1 − exp(−2αd) of each energy in the standard spectrum AM1.5G (ASTM G173, 1000 W/m²), which gives its short-circuit current J. Its dark current is taken as the emission of a perfect absorber with its gap of 3.9405 eV, without spin–orbit coupling, at 300 K: J₀ = 2πq (kT)³ (x² + 2x + 2) exp(−x)/(h³c²) = 4.09e-60 mA/cm², with q the electron's charge and x the gap over kT. So a weak edge lowers the current, and isn't allowed to raise the open-circuit voltage, V = kT ln(J/J₀ + 1)/q. The efficiency is the greatest power on the diode's curve, J × V × the fill factor, over the sunlight's. All the sunlight above the gap would give 0.0 mA/cm² and 0.1%, which is Shockley and Queisser's limit. Defects, reflection and transport are left out.

| Thickness (nm) | J (mA/cm²) | Share of the light above the gap (%) | V (V) | Fill factor | Efficiency (%) |
| --- | --- | --- | --- | --- | --- |
| 50 | 0.00 | 0 | 3.245 | 0.954 | 0.0 |
| 100 | 0.00 | 0 | 3.263 | 0.954 | 0.0 |
| 200 | 0.00 | 0 | 3.281 | 0.954 | 0.0 |
| 500 | 0.00 | 1 | 3.304 | 0.955 | 0.0 |
| 1000 | 0.00 | 2 | 3.321 | 0.955 | 0.0 |
| 2000 | 0.00 | 3 | 3.338 | 0.955 | 0.0 |
| 5000 | 0.00 | 7 | 3.360 | 0.955 | 0.0 |

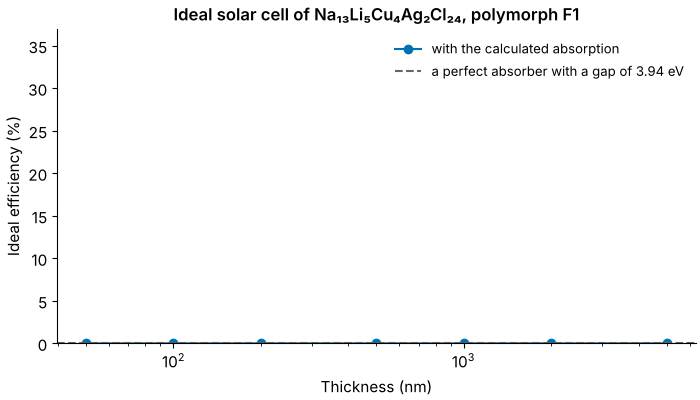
Ordering F1-1 (P1). An ideal solar cell's efficiency against the film's thickness, with two passes of the light and a perfect absorber's dark current.

#### Error bars

Each value was found again from the coarser mesh's spectrum, and with the gap raised by its own error bar. Its error bar is the root of the sum of the two changes' squares. That covers the sampling of the Brillouin zone alone, and not along a₂ and a₃, where both meshes have the same count. The last column has each value with r²SCAN+rVV10's own gap, and so shows how much it hangs on the functional. Neither covers excitons, local fields or the lattice's motion.

|  | Finer mesh | Coarser mesh | Gap raised by its error bar | ± | With no shift |
| --- | --- | --- | --- | --- | --- |
| Mean electronic permittivity after the shift | 2.808 | 2.812 | 2.808 | 0.004 | 3.081 |
| Least principal permittivity | 2.780 | 2.791 | 2.780 | 0.011 | 3.049 |
| Greatest principal permittivity | 2.843 | 2.844 | 2.843 | 0.000 | 3.119 |
| Mean index at 589 nm | 1.6991 | 1.7004 | 1.6991 | 0.0013 | 1.7983 |
| Birefringence at 589 nm without local fields | 0.0186 | 0.0153 | 0.0186 | 0.0033 | 0.0183 |
| Abbe number | 41.1 | 41.1 | 41.1 | 0.0 | – |
| Energy at which absorption first reaches 1 per µm (eV) | 4.290 | 4.303 | 4.290 | 0.013 | 2.936 |
| Absorption 0.5 eV above the least direct gap (1/µm) | 3.24 | 2.76 | 3.24 | 0.48 | 2.18 |
| Absorption 1 eV above the least direct gap (1/µm) | 1.92 | 2.07 | 1.92 | 0.16 | 1.37 |
| Ideal solar efficiency of a 500 nm film (%) | 0.00 | 0.00 | 0.00 | 0.00 | 4.74 |
| Ideal solar efficiency of a 2 µm film (%) | 0.00 | 0.00 | 0.00 | 0.00 | 7.02 |
| Solar limit of a perfect absorber with the same gap (%) | 0.05 | 0.05 | 0.05 | 0.00 | 12.10 |
| Reflectance at 589 nm (%) | 6.71 | 6.73 | 6.71 | 0.02 | 8.14 |

The error bar of HSE06's gaps is the 0.0001 eV between its two meshes, and covers the mesh alone.

### Ordering F1-172 (P1)

#### Set-up

The cell has 48 atoms, and these vectors in Å, which fix the axes x, y and z and all fractional coordinates: a₁ = (7.7540, -0.0036, -0.0105); a₂ = (-3.7755, 11.4993, 0.0374); a₃ = (-3.8808, -3.8584, 10.9193). The ground state is that of r²SCAN+rVV10 in VASP, at 600 eV on a 4×2×2 mesh, with 356 valence electrons.

```
       N       E                     dE             d eps       ncg     rms          rms(c)
DAV:   1    -0.363526455868E+03   -0.36353E+03   -0.10621E+01  7545   0.150E+01    0.643E+00
DAV:   2    -0.363375836249E+03    0.15062E+00   -0.32509E+00  8190   0.144E+01    0.413E+00
DAV:   3    -0.363327384302E+03    0.48452E-01   -0.63794E-01  8685   0.514E+00    0.230E+00
DAV:   4    -0.363322109297E+03    0.52750E-02   -0.15631E-01  8535   0.208E+00    0.109E+00
DAV:   5    -0.363317816415E+03    0.42929E-02   -0.63564E-02  8670   0.139E+00    0.377E-01
DAV:   6    -0.363315796458E+03    0.20200E-02   -0.10545E-02  9180   0.564E-01    0.253E-01
DAV:   7    -0.363314536189E+03    0.12603E-02   -0.25216E-03  7830   0.233E-01    0.150E-01
DAV:   8    -0.363313670826E+03    0.86536E-03   -0.91442E-04  7905   0.196E-01    0.632E-02
DAV:   9    -0.363313446355E+03    0.22447E-03   -0.40878E-04  8370   0.120E-01    0.524E-02
DAV:  10    -0.363313414725E+03    0.31629E-04   -0.21730E-04  8025   0.710E-02    0.274E-02
DAV:  11    -0.363313371108E+03    0.43617E-04   -0.17872E-04  7995   0.734E-02    0.224E-02
DAV:  12    -0.363313349449E+03    0.21659E-04   -0.27812E-05  4725   0.294E-02    0.145E-02
DAV:  13    -0.363313361270E+03   -0.11821E-04   -0.11495E-05  3870   0.254E-02
   1 F= -.36331336E+03 E0= -.36331336E+03  d E =-.626295E-24
```

Its density was then held while many empty bands were found on other meshes. ε₂ is the sum of the squared dipoles of all the vertical transitions at each energy, integrated by tetrahedra, and ε₁ follows from it by the Kramers–Kronig relation. This treats electrons and holes as independent, so it has no excitons, no local fields and no transitions that need a phonon. These are the optical run's main settings.

```
ENCUT = 600
NBANDS = 451
ISMEAR = -5
SIGMA = 0.03
METAGGA = R2SCAN
LUSE_VDW = True
BPARAM = 11.95
CPARAM = 0.0093
ICHARG = 11
LOPTICS = True
OMEGAMAX = 120
NEDOS = 12001
CSHIFT = 1e-06
```

#### Convergence

On the 2×2×2 mesh VASP's real part begins with the static tensor:

```
  frequency dependent      REAL DIELECTRIC FUNCTION (independent particle, no local field effects) density-density
     E(ev)        X           Y           Z          XY          YZ          ZX
    0.000000    3.043754    3.072511    3.114961   -0.024868   -0.025524   -0.006885
```

On the 4×2×2 mesh VASP's real part begins with the static tensor:

```
  frequency dependent      REAL DIELECTRIC FUNCTION (independent particle, no local field effects) density-density
     E(ev)        X           Y           Z          XY          YZ          ZX
    0.000000    3.034270    3.072658    3.115151   -0.024350   -0.025490   -0.006642
```

| Mesh | Distinct points | Bands | Complete to (eV) | Least direct gap (eV) | ε₁(0) along x | Along y | Along z | Mean |
| --- | --- | --- | --- | --- | --- | --- | --- | --- |
| 2×2×2 | 8 | 480 | 23.91 | 2.762 | 3.044 | 3.072 | 3.115 | 3.077 |
| 4×2×2 | 12 | 480 | 23.72 | 2.762 | 3.034 | 3.073 | 3.115 | 3.074 |

A run is complete up to its top band's lowest level, measured from the valence top. VASP rounds the number of bands up to suit its processors, so two meshes can have unlike numbers. The finer mesh is the one used from here on. As a check, the static limit was also summed directly from the dipoles at the mesh's points, as ε = 1 + (8π e²/V) Σ w r²/ΔE, where r² is the squared dipole as a mean over x, y and z, with e² = 14.400 eV Å, V = 973.98 Å³ and w each point's weight with its spins. That gives 3.075, against 3.074 from VASP. Up to 21 eV, where both runs are complete, this sum is 3.028 on the coarser mesh and 3.022 on the finer. The table shows how this sum and the oscillator strengths build up with the transitions' energy.

| Up to (eV) | ε₁(0) so far | Electrons' worth of strength |
| --- | --- | --- |
| 3 | 1.002 | 0.01 |
| 4 | 1.032 | 0.27 |
| 5 | 1.091 | 1.14 |
| 6 | 1.189 | 3.30 |
| 7 | 1.339 | 7.78 |
| 8 | 1.514 | 14.79 |
| 9 | 1.752 | 27.03 |
| 10 | 2.034 | 44.99 |
| 12 | 2.508 | 85.40 |
| 14 | 2.782 | 117.37 |
| 16 | 2.890 | 134.30 |
| 18 | 2.956 | 147.75 |
| 20 | 3.005 | 160.10 |
| 22 | 3.034 | 169.06 |
| 24 | 3.050 | 175.10 |
| 26 | 3.059 | 178.93 |
| 28 | 3.062 | 180.56 |
| 30 | 3.063 | 181.08 |
| all | 3.075 | 196.23 |

A complete set of bands would give about the cell's 356 electrons, so 160 are missing, all in transitions above 23.72 eV. One electron's strength at the energy ΔE adds (4π e² ħ²/mV)/ΔE² = 1.42 eV²/ΔE² to the static permittivity. So the permittivity here is too low, by at most 160 × 1.42/23.72² = 0.40, and by less as far as those transitions lie higher.

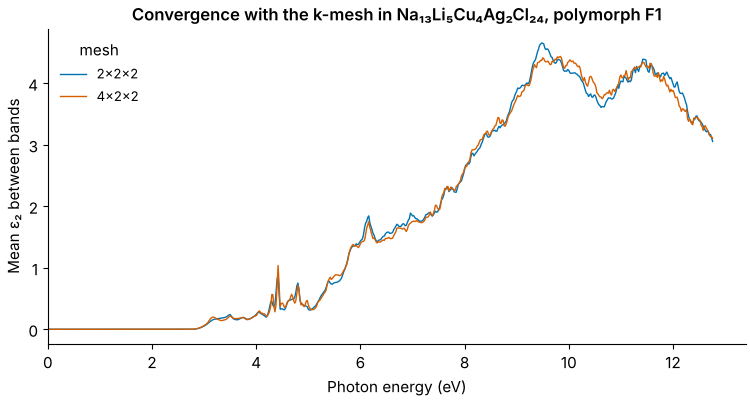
Ordering F1-172 (P1). The mean ε₂ of transitions between bands on each k-mesh, as calculated, with no shift and no further smoothing.

#### The gap

The band edges were sought on the finer mesh and in a further run at the held density, at Γ and at the band edges' own points. These are VASP's levels in eV round the gap, where the edges and the least direct gap lie.

```
 k-point     2 :       0.0000    0.5000    0.5000
  band No.  band energies     occupation
    177       2.1888      2.00000
    178       2.2391      2.00000
    179       5.4417      0.00000
    180       5.6046      0.00000
 k-point     1 :       0.0000    0.0000    0.0000
  band No.  band energies     occupation
    177       2.1859      2.00000
    178       2.2348      2.00000
    179       4.9970      0.00000
    180       5.7492      0.00000
```

So r²SCAN+rVV10 has the valence top at (0, 0.5, 0.5) and the conduction bottom at Γ, and its gap is 4.9970 − 2.2391 = 2.758 eV. The least direct gap is 2.762 eV, at Γ.

A semilocal functional tends to make gaps too narrow, so the levels were calculated again in the hybrid HSE06. A gap needs fewer k-points than a spectrum does. It was run at 500 eV on a 2×2×2 mesh, with the band edges' own points added at no weight where the mesh lacks them. r²SCAN was run first with the same settings and no rVV10, to give the starting orbitals and a gap to compare with.

```
 k-point     7 :       0.0000    0.5000    0.5000
  band No.  band energies     occupation
    177       2.2168      2.00000
    178       2.2652      2.00000
    179       5.4872      0.00000
    180       5.6518      0.00000
 k-point     1 :       0.0000    0.0000    0.0000
  band No.  band energies     occupation
    177       2.2142      2.00000
    178       2.2609      2.00000
    179       5.0555      0.00000
    180       5.7902      0.00000
```

Its gap is 5.0555 − 2.2652 = 2.790 eV, and its least direct gap among these few points 2.795 eV. The hybrid then took these settings and cycles.

```
ENCUT = 500
NBANDS = 195
GGA = PE
LHFCALC = True
HFSCREEN = 0.20787
PRECFOCK = Fast
```

```
       N       E                     dE             d eps       ncg     rms          rms(c)
DAV:   1    -0.188108061505E+03   -0.18811E+03   -0.40302E+00  4710   0.137E+01    0.387E+00
DAV:   2    -0.188165575690E+03   -0.57514E-01   -0.92353E-01  3960   0.586E+00    0.395E+00
DAV:   3    -0.188164689316E+03    0.88637E-03   -0.12490E-01  5040   0.170E+00    0.324E+00
DAV:   4    -0.188162259965E+03    0.24294E-02   -0.14594E-02  4065   0.635E-01    0.252E+00
DAV:   5    -0.188160707022E+03    0.15529E-02   -0.30700E-03  3180   0.426E-01    0.190E+00
DAV:   6    -0.188159969185E+03    0.73784E-03   -0.12124E-03  2220   0.216E-01    0.142E+00
DAV:   7    -0.188159622349E+03    0.34684E-03   -0.71448E-04  1980   0.117E-01
   1 F= -.18815962E+03 E0= -.18815962E+03  d E =-.146041E-29
```

These are its levels at every point that was run.

```
 k-point     1 :       0.0000    0.0000    0.0000
  band No.  band energies     occupation
    177       1.0565      2.00000
    178       1.1208      2.00000
    179       5.2466      0.00000
    180       6.0727      0.00000
 k-point     2 :       0.5000    0.0000    0.0000
  band No.  band energies     occupation
    177       1.0672      2.00000
    178       1.1055      2.00000
    179       6.1002      0.00000
    180       6.3617      0.00000
 k-point     3 :       0.0000    0.5000    0.0000
  band No.  band energies     occupation
    177       1.0633      2.00000
    178       1.1224      2.00000
    179       5.5792      0.00000
    180       5.9859      0.00000
 k-point     4 :       0.5000    0.5000    0.0000
  band No.  band energies     occupation
    177       1.0580      2.00000
    178       1.1180      2.00000
    179       6.1572      0.00000
    180       6.2674      0.00000
 k-point     5 :       0.0000    0.0000    0.5000
  band No.  band energies     occupation
    177       1.0514      2.00000
    178       1.1280      2.00000
    179       5.6149      0.00000
    180       5.9609      0.00000
 k-point     6 :       0.5000    0.0000    0.5000
  band No.  band energies     occupation
    177       1.0718      2.00000
    178       1.0981      2.00000
    179       6.0561      0.00000
    180       6.4234      0.00000
 k-point     7 :       0.0000    0.5000    0.5000
  band No.  band energies     occupation
    177       1.0658      2.00000
    178       1.1378      2.00000
    179       5.7561      0.00000
    180       5.8974      0.00000
 k-point     8 :       0.5000    0.5000    0.5000
  band No.  band energies     occupation
    177       1.0659      2.00000
    178       1.1169      2.00000
    179       6.1125      0.00000
    180       6.3691      0.00000
```

The valence top lies at (0, 0.5, 0.5) and the conduction bottom at Γ, so the gap is 5.2466 − 1.1378 = 4.109 eV. Among these points the least direct gap is 4.126 eV, at Γ. At the same settings the hybrid thus changes the gap by +1.318 eV. Those settings, with no rVV10, a lower cutoff and fewer points, take the gap from r²SCAN+rVV10's 2.758 to 2.790 eV, which no error bar here covers. Against the gap of the spectrum's own bands, HSE06's lies 4.1088 − 2.7579 = 1.3509 eV higher. Moving all their empty levels up by that puts their least direct gap at 2.762 + 1.351 = 4.11 eV.

For an error bar both were run again on a 2×1×1 mesh. First r²SCAN, then HSE06:

```
 k-point     3 :       0.0000    0.5000    0.5000
  band No.  band energies     occupation
    177       2.2182      2.00000
    178       2.2650      2.00000
    179       5.4867      0.00000
    180       5.6524      0.00000
 k-point     1 :       0.0000    0.0000    0.0000
  band No.  band energies     occupation
    177       2.2159      2.00000
    178       2.2604      2.00000
    179       5.0553      0.00000
    180       5.7903      0.00000
```

```
 k-point     3 :       0.0000    0.5000    0.5000
  band No.  band energies     occupation
    177       1.0662      2.00000
    178       1.1394      2.00000
    179       5.7561      0.00000
    180       5.8981      0.00000
 k-point     1 :       0.0000    0.0000    0.0000
  band No.  band energies     occupation
    177       1.0551      2.00000
    178       1.1205      2.00000
    179       5.2498      0.00000
    180       6.0738      0.00000
```

Here the gaps are 5.0553 − 2.2650 = 2.790 eV and 5.2498 − 1.1394 = 4.110 eV, so the hybrid's change is +1.320 eV. HSE06's gaps on the two meshes differ by |4.1088 − 4.1104| = 0.0016 eV.

Spin–orbit coupling was left out, since no p, d or f shell of arsenic or a heavier element makes up 5% of either band edge.

#### Which transitions are allowed

A transition's oscillator strength along an axis is f = ΔE |r|² / (ħ²/2m), with r the dipole between its two states, read from VASP's file WAVEDER. It is added up over degenerate levels, for one spin. ħ²/2m is 3.810 eV Å². Here and below, physical constants are CODATA's. V1 is the highest filled band and C1 the lowest empty one. Here a transition counts as allowed if f reaches 0.05 along some axis, as forbidden if it stays under 0.001, and as weak in between. These are the lowest at the points of the further run, among those from at most the 11 highest filled bands to at most the 7 lowest empty ones, with r²SCAN+rVV10's own energies.

At Γ:

| ΔE (eV) | From | To | r² along x, y, z (Å²) | f along x | f along y | f along z | Kind |
| --- | --- | --- | --- | --- | --- | --- | --- |
| 2.762 | V1 (Cu d 87% and Cl p 10%) | C1 (Cl s 27%, Cu s 17%, Cu d 16%, Ag s 16% and Cl p 12%) | 0.0947, 0.1456, 0.0004 | 0.0687 | 0.1056 | 0.0003 | allowed |
| 2.811 | V2 (Cu d 88%) | C1 (Cl s 27%, Cu s 17%, Cu d 16%, Ag s 16% and Cl p 12%) | 0.0005, 0.0003, 0.0008 | 0.0004 | 0.0002 | 0.0006 | forbidden |
| 2.861 | V3 (Cu d 88%) | C1 (Cl s 27%, Cu s 17%, Cu d 16%, Ag s 16% and Cl p 12%) | 0.0012, 0.0138, 0.0699 | 0.0009 | 0.0104 | 0.0525 | allowed |
| 3.024 | V4 (Cu d 87%) | C1 (Cl s 27%, Cu s 17%, Cu d 16%, Ag s 16% and Cl p 12%) | 0.0015, 0.0059, 0.0099 | 0.0012 | 0.0047 | 0.0079 | weak |
| 3.150 | V5 (Cu d 92%) | C1 (Cl s 27%, Cu s 17%, Cu d 16%, Ag s 16% and Cl p 12%) | 0.0002, 0.0040, 0.0212 | 0.0001 | 0.0033 | 0.0175 | weak |
| 3.209 | V6 (Cu d 88%) | C1 (Cl s 27%, Cu s 17%, Cu d 16%, Ag s 16% and Cl p 12%) | 0.0067, 0.0008, 0.0131 | 0.0056 | 0.0007 | 0.0110 | weak |
| 3.277 | V7 (Cu d 90%) | C1 (Cl s 27%, Cu s 17%, Cu d 16%, Ag s 16% and Cl p 12%) | 0.0015, 0.0014, 0.0092 | 0.0013 | 0.0012 | 0.0079 | weak |
| 3.300 | V8 (Cu d 94%) | C1 (Cl s 27%, Cu s 17%, Cu d 16%, Ag s 16% and Cl p 12%) | 0.0127, 0.0001, 0.0000 | 0.0110 | 0.0001 | 0.0000 | weak |
| 3.315 | V9 (Cu d 93%) | C1 (Cl s 27%, Cu s 17%, Cu d 16%, Ag s 16% and Cl p 12%) | 0.0004, 0.0009, 0.0045 | 0.0003 | 0.0008 | 0.0039 | weak |
| 3.371 | V10 (Cu d 92%) | C1 (Cl s 27%, Cu s 17%, Cu d 16%, Ag s 16% and Cl p 12%) | 0.0000, 0.0025, 0.0052 | 0.0000 | 0.0022 | 0.0046 | weak |
| 3.386 | V11 (Cu d 94%) | C1 (Cl s 27%, Cu s 17%, Cu d 16%, Ag s 16% and Cl p 12%) | 0.0002, 0.0018, 0.0041 | 0.0001 | 0.0016 | 0.0036 | weak |
| 3.514 | V1 (Cu d 87% and Cl p 10%) | C2 (Ag s 40%, Cl p 25% and Cl s 11%) | 0.0000, 0.0021, 0.0054 | 0.0000 | 0.0019 | 0.0049 | weak |

At (0, 0.5, 0.5):

| ΔE (eV) | From | To | r² along x, y, z (Å²) | f along x | f along y | f along z | Kind |
| --- | --- | --- | --- | --- | --- | --- | --- |
| 3.203 | V1 (Cu d 86% and Cl p 10%) | C1 (Cl p 23%, Cu s 19%, Cl s 18%, Ag s 17% and Cu d 15%) | 0.0943, 0.0983, 0.0006 | 0.0792 | 0.0827 | 0.0005 | allowed |
| 3.253 | V2 (Cu d 87%) | C1 (Cl p 23%, Cu s 19%, Cl s 18%, Ag s 17% and Cu d 15%) | 0.0003, 0.0024, 0.0009 | 0.0003 | 0.0021 | 0.0007 | weak |
| 3.307 | V3 (Cu d 88%) | C1 (Cl p 23%, Cu s 19%, Cl s 18%, Ag s 17% and Cu d 15%) | 0.0008, 0.0016, 0.0065 | 0.0007 | 0.0014 | 0.0057 | weak |
| 3.365 | V1 (Cu d 86% and Cl p 10%) | C2 (Ag s 33%, Cl p 24% and Cl s 18%) | 0.0007, 0.0036, 0.0076 | 0.0006 | 0.0032 | 0.0067 | weak |
| 3.416 | V2 (Cu d 87%) | C2 (Ag s 33%, Cl p 24% and Cl s 18%) | 0.0240, 0.0299, 0.0004 | 0.0215 | 0.0268 | 0.0003 | weak |
| 3.452 | V4 (Cu d 85%) | C1 (Cl p 23%, Cu s 19%, Cl s 18%, Ag s 17% and Cu d 15%) | 0.0099, 0.0003, 0.0017 | 0.0090 | 0.0003 | 0.0016 | weak |
| 3.470 | V3 (Cu d 88%) | C2 (Ag s 33%, Cl p 24% and Cl s 18%) | 0.0003, 0.0064, 0.0006 | 0.0003 | 0.0058 | 0.0006 | weak |
| 3.588 | V5 (Cu d 91%) | C1 (Cl p 23%, Cu s 19%, Cl s 18%, Ag s 17% and Cu d 15%) | 0.0022, 0.0168, 0.0000 | 0.0021 | 0.0158 | 0.0000 | weak |
| 3.615 | V4 (Cu d 85%) | C2 (Ag s 33%, Cl p 24% and Cl s 18%) | 0.0167, 0.0009, 0.0001 | 0.0158 | 0.0009 | 0.0001 | weak |
| 3.660 | V6 (Cu d 89%) | C1 (Cl p 23%, Cu s 19%, Cl s 18%, Ag s 17% and Cu d 15%) | 0.0153, 0.0057, 0.0128 | 0.0147 | 0.0055 | 0.0123 | weak |
| 3.706 | V7 (Cu d 88%) | C1 (Cl p 23%, Cu s 19%, Cl s 18%, Ag s 17% and Cu d 15%) | 0.0084, 0.0074, 0.0000 | 0.0082 | 0.0072 | 0.0000 | weak |
| 3.749 | V8 (Cu d 94%) | C1 (Cl p 23%, Cu s 19%, Cl s 18%, Ag s 17% and Cu d 15%) | 0.0190, 0.0003, 0.0002 | 0.0187 | 0.0003 | 0.0002 | weak |

The lowest transition, at Γ, goes from Cu d 87% and Cl p 10% to Cl s 27%, Cu s 17%, Cu d 16%, Ag s 16% and Cl p 12%. It is allowed, with f = 0.106 along y.

#### The spectrum

These are rows of VASP's imaginary part, every 0.1 eV and then every 0.5, on the 4×2×2 mesh, from just under the gap, before any shift.

```
  frequency dependent IMAGINARY DIELECTRIC FUNCTION (independent particle, no local field effects) density-density
     E(ev)      X         Y         Z        XY        YZ        ZX
    2.500000    0.000000    0.000000    0.000000    0.000000    0.000000    0.000000
    2.600000    0.000000    0.000000    0.000000    0.000000    0.000000    0.000000
    2.700000    0.000000    0.000000    0.000000    0.000000    0.000000    0.000000
    2.800000    0.001600    0.002427    0.000064   -0.001926   -0.000323    0.000241
    2.900000    0.022093    0.032894    0.001725   -0.026118   -0.004727    0.003241
    3.000000    0.067306    0.100597    0.012322   -0.078236   -0.017573    0.008998
    3.100000    0.162089    0.241773    0.036748   -0.185697   -0.048574    0.022923
    3.200000    0.193728    0.307615    0.074313   -0.215165   -0.078674    0.026607
    3.300000    0.131231    0.228014    0.084697   -0.132365   -0.074930    0.018261
    3.400000    0.142341    0.222676    0.096863   -0.113583   -0.071120    0.016710
    3.500000    0.219082    0.296075    0.136108   -0.140400   -0.089498    0.030594
    3.600000    0.180049    0.175004    0.159654   -0.031577   -0.059834    0.029009
    3.700000    0.215219    0.177462    0.159328   -0.020770   -0.046063    0.017718
    3.800000    0.186326    0.154518    0.150685   -0.010089    0.000924    0.018594
    3.900000    0.208666    0.144949    0.181208    0.009135    0.036609    0.053480
    4.000000    0.252848    0.196187    0.218515   -0.003688    0.042115    0.041705
    4.100000    0.241125    0.285400    0.258237    0.020896    0.029705    0.009739
    4.200000    0.219074    0.200321    0.195728    0.063627    0.003670    0.011903
    4.300000    1.307645    0.229472    0.229509    0.269087   -0.035065   -0.097577
    4.400000    1.286026    0.546951    0.185484    0.444768   -0.000110    0.136213
    4.500000    0.555936    0.445797    0.281961   -0.029234   -0.024648    0.025369
    4.600000    0.693060    0.319331    0.353247   -0.081647   -0.010139   -0.158051
    4.700000    0.500174    0.536315    0.552412   -0.296679   -0.140345    0.044468
    4.800000    0.704247    0.556275    0.926715    0.071533   -0.067016    0.235316
    4.900000    0.525311    0.318659    0.310614   -0.025432    0.046484    0.025094
    5.000000    0.605203    0.238828    0.352198   -0.066950    0.037173   -0.004167
    5.100000    0.405152    0.250053    0.301311   -0.016940    0.016449   -0.022834
    5.200000    0.555880    0.396070    0.427821    0.017278   -0.012620    0.023196
    5.300000    0.636577    0.551468    0.558567    0.059599   -0.020821   -0.004858
    5.400000    0.859813    0.822134    0.754429    0.136961   -0.011680   -0.034952
    5.500000    0.931729    0.824457    0.845430    0.095772    0.079880    0.081666
    5.600000    0.957165    0.893298    0.755894    0.159146    0.064969    0.008739
    5.700000    1.124064    0.962054    0.837713    0.183656    0.065669   -0.003329
    5.800000    1.352891    1.281818    1.227861    0.244647    0.042080    0.001205
    5.900000    1.332544    1.426286    1.285717    0.282538    0.127064    0.047139
    6.000000    1.225842    1.579013    1.378878    0.186811    0.137704    0.067013
    6.100000    1.254975    1.746260    1.617371    0.177693    0.061789    0.122079
    6.200000    1.374315    1.663398    1.758068    0.138971   -0.115325    0.169029
    6.300000    1.159836    1.569404    1.551707    0.133517    0.064197    0.127897
    6.400000    1.257539    1.512098    1.515292    0.041851    0.044097    0.070512
    6.500000    1.301764    1.476833    1.653161   -0.047828    0.008645    0.021963
    6.600000    1.348234    1.466383    1.627190   -0.048097   -0.046838   -0.015266
    6.700000    1.432671    1.690529    1.834346   -0.093176   -0.054464   -0.058847
    6.800000    1.308811    1.796755    1.776786   -0.181536   -0.006839   -0.147125
    6.900000    1.333359    1.645935    1.882258   -0.117997   -0.022077   -0.154498
    7.000000    1.599203    1.659963    1.987064   -0.113781   -0.008157   -0.111237
    7.100000    1.641500    1.618396    1.991314   -0.057433   -0.084015   -0.117174
    7.200000    1.622272    1.731618    1.874426   -0.052982    0.031629   -0.086969
    7.300000    1.609604    1.744436    2.121713   -0.072444   -0.080464   -0.074038
    7.400000    1.629746    1.799873    2.216263   -0.143060   -0.091346   -0.071558
    7.500000    1.689056    1.875252    2.287564   -0.106107   -0.236514   -0.160101
    7.600000    1.827271    2.099256    2.668910   -0.148313   -0.226519   -0.145939
    7.700000    1.862464    2.234384    2.642059   -0.099609   -0.085873   -0.144076
    7.800000    1.958591    2.312393    2.527499   -0.140583   -0.039083   -0.131550
    7.900000    2.004246    2.438626    2.681967   -0.128312   -0.152985   -0.104998
    8.000000    2.135549    2.688005    3.055114   -0.246235   -0.270897   -0.023959
    8.100000    2.297160    2.787759    3.169245   -0.250753   -0.046920   -0.116471
    8.200000    2.456229    2.998693    3.326585   -0.280682   -0.134221   -0.191737
    8.300000    2.415425    3.030144    3.831259   -0.308211   -0.221327   -0.108638
    8.400000    2.765047    3.097430    3.655538   -0.299374   -0.215295   -0.015773
    8.500000    2.836400    3.086337    3.606178   -0.192008    0.015497   -0.125416
    8.600000    2.926804    3.323104    3.692833   -0.150567   -0.090271   -0.131596
    8.700000    2.937734    3.363180    3.730335   -0.211385    0.036413   -0.104161
    8.800000    2.982589    3.366693    3.681875   -0.016973   -0.038134   -0.098409
    8.900000    3.150697    3.517396    3.959001    0.014932   -0.023332   -0.094793
    9.000000    3.240970    3.839329    4.190362    0.043867   -0.268781   -0.145756
    9.100000    3.358691    3.747788    4.462912   -0.111951   -0.127217   -0.046789
    9.200000    3.474904    3.887637    4.579852   -0.151734   -0.234034   -0.130729
    9.300000    4.006731    3.959103    4.616640   -0.102900   -0.260253   -0.122885
    9.400000    4.232927    4.016245    4.799290   -0.056840   -0.300614   -0.169471
    9.500000    4.365513    4.399390    4.507754   -0.115437   -0.279118   -0.088506
    9.600000    4.302209    4.312626    4.461211   -0.052112   -0.245684   -0.081442
    9.700000    4.162991    4.480952    4.376033    0.070859   -0.312483    0.043377
    9.800000    4.347087    4.501675    4.391014   -0.005213   -0.147825    0.074974
    9.900000    4.561505    4.175372    4.020941   -0.048505    0.003381    0.088400
   10.000000    4.713162    4.214238    4.118775   -0.028277    0.033680    0.010537
   10.100000    4.617382    4.190241    4.167713    0.121424    0.005697   -0.027561
   10.200000    4.667702    4.037005    4.146052   -0.060656    0.083485    0.006704
   10.300000    4.321853    3.969948    4.074872   -0.006373    0.238585   -0.119886
   10.400000    4.363137    4.014917    3.938084    0.181450    0.118125   -0.054883
   10.500000    4.109392    3.668533    4.153524    0.017463    0.042173   -0.235117
   10.600000    3.774735    3.763310    3.830588    0.006612    0.035003   -0.052351
   10.700000    3.754040    3.786525    3.896557    0.180865   -0.030534    0.112701
   10.800000    3.734594    3.856881    3.816279    0.026943   -0.019086   -0.095848
   10.900000    3.776963    4.020287    3.853745   -0.106422    0.156461    0.006093
   11.000000    4.131217    4.256198    4.051542   -0.057486    0.095879   -0.107709
   11.100000    4.184079    4.309433    4.168675    0.034534    0.043353   -0.083635
   11.200000    4.167643    4.239982    4.181927   -0.058977   -0.045996    0.037824
   11.300000    4.168827    4.201183    4.301306   -0.061863   -0.084950    0.075439
   11.400000    4.143231    4.406800    4.438710    0.105807   -0.052312    0.108749
   11.500000    3.962306    4.441272    4.473744   -0.018942   -0.078425    0.079401
   11.600000    4.199148    4.333894    4.308998    0.135185    0.117418    0.064886
   11.700000    3.886997    4.254438    4.067456   -0.169544   -0.032146    0.016254
   11.800000    3.945602    4.186549    3.973047    0.059196    0.056556   -0.006599
   11.900000    3.919040    3.977517    3.957608   -0.056896    0.032335    0.085768
   12.000000    3.874541    3.883365    3.923278    0.056019   -0.123017    0.073312
   12.100000    3.769647    3.620581    3.778276   -0.039461   -0.069974   -0.005120
   12.200000    3.911946    3.536105    3.309990    0.008150    0.140918   -0.010755
   12.300000    3.566075    3.435105    3.134341   -0.025178    0.047421    0.022339
   12.400000    3.507525    3.485582    3.330283    0.015985    0.022928   -0.016746
   12.500000    3.481201    3.353673    3.370539   -0.007568    0.063201    0.049656
   12.600000    3.418068    3.156395    3.292790   -0.045605   -0.035516    0.118134
   12.700000    3.423922    2.965219    3.124123   -0.020705   -0.043354    0.172718
   13.000000    2.790145    2.796521    2.664447    0.012640    0.029086   -0.051105
   13.500000    2.265455    2.295619    2.077921   -0.045567   -0.006386    0.036280
   14.000000    1.837216    1.823598    1.745246   -0.007927    0.063766    0.085380
   14.500000    1.592907    1.427339    1.379256    0.043983    0.001308   -0.017681
   15.000000    1.173388    1.247799    1.142612   -0.012149    0.007978   -0.014234
   15.500000    1.075290    1.031250    0.977764    0.020559   -0.009734    0.020462
   16.000000    1.011913    0.914815    0.944110    0.025825   -0.007317    0.011488
   16.500000    0.914240    0.865868    0.887336    0.014793   -0.003987    0.040926
   17.000000    0.899829    0.865287    0.887649    0.002496   -0.015017    0.019409
   17.500000    0.891136    0.859488    0.841314    0.016274    0.013838   -0.011874
   18.000000    0.771442    0.796497    0.784602    0.025786    0.053029   -0.037411
   18.500000    0.726009    0.752012    0.695232    0.014685    0.008675   -0.002636
   19.000000    0.727293    0.705832    0.713056    0.017140   -0.020674    0.014866
   19.500000    0.791465    0.716696    0.706133    0.036713    0.003252   -0.003429
   20.000000    0.733023    0.687095    0.645314    0.007034    0.028956    0.004459
   20.500000    0.573360    0.548249    0.524594    0.001931   -0.001524    0.001326
   21.000000    0.457901    0.454821    0.443279    0.008185   -0.001141   -0.000453
   21.500000    0.397396    0.401690    0.383507   -0.002562    0.014775    0.006995
   22.000000    0.365028    0.356948    0.329155    0.001076    0.010625    0.003881
   22.500000    0.309097    0.312509    0.299724   -0.001411    0.007119    0.003660
   23.000000    0.289998    0.289413    0.270956   -0.002807    0.008216    0.001521
   23.500000    0.267599    0.280451    0.255468    0.009337    0.008062    0.006572
```

Every transition under 30 eV was moved up by the 1.351 eV that brings the gap to HSE06's, with its dipole kept, and ε₁ was found again. That takes the mean static permittivity from 3.07 to 2.81, with principal values from 2.77 to 2.86.

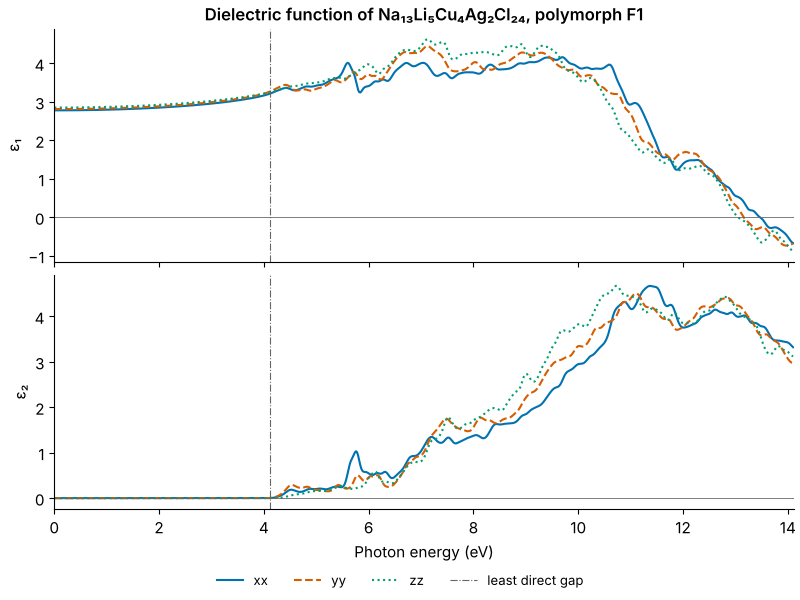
Ordering F1-172 (P1). The real (top) and imaginary (bottom) diagonal parts of the dielectric tensor from independent transitions in r²SCAN+rVV10, moved up by 1.35 eV to HSE06's gap, smoothed by 0.05 eV.

The table gives the tensor that results, in the axes above, each value as a mean over 0.02 eV. The complex index is n + ik = √ε, the absorption coefficient is α = 4πk/λ, and the reflectance face on is |(√ε − 1)/(√ε + 1)|². In the table n, k and α are those of the mean of the tensor's diagonal, and R is the mean over its three principal polarisations.

| Energy (eV) | ε₁ xx | ε₁ yy | ε₁ zz | ε₁ xy | ε₁ xz | ε₁ yz | ε₂ xx | ε₂ yy | ε₂ zz | ε₂ xy | ε₂ xz | ε₂ yz | n | k | α (1/µm) | R (%) |
| --- | --- | --- | --- | --- | --- | --- | --- | --- | --- | --- | --- | --- | --- | --- | --- | --- |
| 0.0 | 2.78 | 2.81 | 2.85 | -0.02 | -0.01 | -0.02 | 0.00 | 0.00 | 0.00 | 0.00 | 0.00 | 0.00 | 1.677 | 0.000 | 0.00 | 6.4 |
| 0.5 | 2.78 | 2.82 | 2.86 | -0.02 | -0.01 | -0.02 | 0.00 | 0.00 | 0.00 | 0.00 | 0.00 | 0.00 | 1.679 | 0.000 | 0.00 | 6.4 |
| 1.0 | 2.80 | 2.83 | 2.87 | -0.02 | -0.01 | -0.02 | 0.00 | 0.00 | 0.00 | 0.00 | 0.00 | 0.00 | 1.683 | 0.000 | 0.00 | 6.5 |
| 1.5 | 2.82 | 2.85 | 2.89 | -0.02 | -0.01 | -0.02 | 0.00 | 0.00 | 0.00 | 0.00 | 0.00 | 0.00 | 1.689 | 0.000 | 0.00 | 6.6 |
| 2.0 | 2.85 | 2.88 | 2.92 | -0.02 | -0.01 | -0.02 | 0.00 | 0.00 | 0.00 | 0.00 | 0.00 | 0.00 | 1.699 | 0.000 | 0.00 | 6.7 |
| 2.5 | 2.89 | 2.93 | 2.97 | -0.02 | -0.01 | -0.02 | 0.00 | 0.00 | 0.00 | 0.00 | 0.00 | 0.00 | 1.712 | 0.000 | 0.00 | 6.9 |
| 3.0 | 2.95 | 2.99 | 3.03 | -0.03 | 0.00 | -0.03 | 0.00 | 0.00 | 0.00 | 0.00 | 0.00 | 0.00 | 1.729 | 0.000 | 0.00 | 7.1 |
| 3.2 | 2.98 | 3.02 | 3.05 | -0.03 | 0.00 | -0.03 | 0.00 | 0.00 | 0.00 | 0.00 | 0.00 | 0.00 | 1.738 | 0.000 | 0.00 | 7.3 |
| 3.3 | 3.00 | 3.04 | 3.07 | -0.03 | 0.00 | -0.03 | 0.00 | 0.00 | 0.00 | 0.00 | 0.00 | 0.00 | 1.742 | 0.000 | 0.00 | 7.3 |
| 3.4 | 3.02 | 3.06 | 3.09 | -0.03 | 0.00 | -0.03 | 0.00 | 0.00 | 0.00 | 0.00 | 0.00 | 0.00 | 1.747 | 0.000 | 0.00 | 7.4 |
| 3.5 | 3.04 | 3.08 | 3.10 | -0.04 | 0.00 | -0.03 | 0.00 | 0.00 | 0.00 | 0.00 | 0.00 | 0.00 | 1.753 | 0.000 | 0.00 | 7.5 |
| 3.6 | 3.06 | 3.10 | 3.12 | -0.04 | 0.00 | -0.03 | 0.00 | 0.00 | 0.00 | 0.00 | 0.00 | 0.00 | 1.759 | 0.000 | 0.00 | 7.6 |
| 3.7 | 3.08 | 3.12 | 3.14 | -0.04 | 0.00 | -0.03 | 0.00 | 0.00 | 0.00 | 0.00 | 0.00 | 0.00 | 1.765 | 0.000 | 0.00 | 7.7 |
| 3.8 | 3.11 | 3.15 | 3.16 | -0.05 | 0.00 | -0.04 | 0.00 | 0.00 | 0.00 | 0.00 | 0.00 | 0.00 | 1.772 | 0.000 | 0.00 | 7.7 |
| 3.9 | 3.13 | 3.18 | 3.19 | -0.05 | 0.00 | -0.04 | 0.00 | 0.00 | 0.00 | 0.00 | 0.00 | 0.00 | 1.779 | 0.000 | 0.00 | 7.9 |
| 4.0 | 3.16 | 3.21 | 3.21 | -0.06 | 0.00 | -0.04 | 0.00 | 0.00 | 0.00 | 0.00 | 0.00 | 0.00 | 1.788 | 0.000 | 0.00 | 8.0 |
| 4.1 | 3.20 | 3.26 | 3.24 | -0.07 | 0.00 | -0.05 | 0.00 | 0.00 | 0.00 | 0.00 | 0.00 | 0.00 | 1.798 | 0.000 | 0.00 | 8.1 |
| 4.2 | 3.26 | 3.32 | 3.27 | -0.10 | 0.01 | -0.06 | 0.01 | 0.01 | 0.00 | -0.01 | 0.00 | 0.00 | 1.812 | 0.002 | 0.09 | 8.3 |
| 4.3 | 3.32 | 3.39 | 3.31 | -0.13 | 0.01 | -0.07 | 0.04 | 0.06 | 0.01 | -0.05 | 0.01 | -0.01 | 1.828 | 0.010 | 0.43 | 8.6 |
| 4.4 | 3.37 | 3.45 | 3.36 | -0.15 | 0.02 | -0.08 | 0.10 | 0.15 | 0.02 | -0.11 | 0.01 | -0.03 | 1.842 | 0.024 | 1.09 | 8.8 |
| 4.5 | 3.34 | 3.39 | 3.40 | -0.06 | 0.01 | -0.07 | 0.21 | 0.31 | 0.05 | -0.23 | 0.03 | -0.07 | 1.838 | 0.052 | 2.36 | 8.8 |
| 4.6 | 3.29 | 3.28 | 3.41 | 0.06 | -0.01 | -0.04 | 0.16 | 0.26 | 0.08 | -0.17 | 0.02 | -0.08 | 1.824 | 0.046 | 2.14 | 8.6 |
| 4.7 | 3.35 | 3.31 | 3.44 | 0.06 | 0.00 | -0.02 | 0.13 | 0.22 | 0.09 | -0.12 | 0.02 | -0.07 | 1.835 | 0.039 | 1.86 | 8.7 |
| 4.8 | 3.41 | 3.34 | 3.48 | 0.06 | 0.00 | -0.01 | 0.17 | 0.25 | 0.12 | -0.12 | 0.02 | -0.08 | 1.847 | 0.048 | 2.34 | 8.9 |
| 4.9 | 3.38 | 3.27 | 3.49 | 0.14 | -0.01 | 0.03 | 0.22 | 0.20 | 0.15 | -0.08 | 0.03 | -0.06 | 1.838 | 0.051 | 2.55 | 8.8 |
| 5.0 | 3.43 | 3.34 | 3.49 | 0.10 | -0.02 | 0.04 | 0.20 | 0.18 | 0.15 | -0.03 | 0.03 | -0.06 | 1.850 | 0.048 | 2.41 | 8.9 |
| 5.1 | 3.44 | 3.37 | 3.52 | 0.09 | -0.01 | 0.06 | 0.22 | 0.18 | 0.17 | -0.02 | 0.01 | -0.03 | 1.856 | 0.051 | 2.64 | 9.0 |
| 5.2 | 3.51 | 3.43 | 3.57 | 0.09 | 0.01 | 0.05 | 0.18 | 0.14 | 0.15 | 0.01 | 0.03 | 0.03 | 1.872 | 0.043 | 2.24 | 9.2 |
| 5.3 | 3.58 | 3.53 | 3.61 | 0.06 | -0.03 | 0.01 | 0.24 | 0.16 | 0.21 | 0.00 | 0.05 | 0.04 | 1.891 | 0.054 | 2.90 | 9.5 |
| 5.4 | 3.61 | 3.58 | 3.63 | 0.09 | -0.05 | -0.02 | 0.27 | 0.35 | 0.24 | -0.04 | 0.03 | 0.04 | 1.901 | 0.076 | 4.15 | 9.7 |
| 5.5 | 3.73 | 3.50 | 3.61 | 0.13 | -0.04 | -0.04 | 0.21 | 0.22 | 0.32 | 0.05 | 0.01 | -0.01 | 1.902 | 0.066 | 3.67 | 9.7 |
| 5.6 | 4.17 | 3.62 | 3.64 | 0.15 | -0.05 | -0.03 | 0.45 | 0.20 | 0.18 | 0.11 | -0.02 | 0.01 | 1.953 | 0.071 | 4.04 | 10.5 |
| 5.7 | 3.58 | 3.80 | 3.67 | 0.03 | 0.05 | -0.02 | 0.55 | 0.25 | 0.19 | 0.10 | 0.06 | -0.01 | 1.921 | 0.086 | 4.97 | 10.1 |
| 5.8 | 2.72 | 3.52 | 3.82 | -0.52 | -0.15 | -0.04 | 0.91 | 0.52 | 0.25 | 0.21 | 0.06 | -0.01 | 1.837 | 0.152 | 8.96 | 9.2 |
| 5.9 | 3.42 | 3.58 | 3.88 | -0.20 | -0.12 | -0.03 | 0.53 | 0.35 | 0.20 | -0.03 | -0.03 | 0.03 | 1.907 | 0.094 | 5.60 | 9.8 |
| 6.0 | 3.42 | 3.81 | 3.97 | -0.21 | 0.11 | -0.09 | 0.52 | 0.50 | 0.47 | -0.25 | -0.13 | -0.07 | 1.936 | 0.128 | 7.77 | 10.3 |
| 6.1 | 3.57 | 3.68 | 3.94 | 0.16 | 0.08 | 0.05 | 0.44 | 0.39 | 0.50 | -0.15 | 0.10 | -0.05 | 1.935 | 0.114 | 7.05 | 10.3 |
| 6.2 | 3.44 | 3.56 | 3.60 | -0.04 | -0.11 | 0.11 | 0.48 | 0.55 | 0.29 | 0.02 | -0.04 | 0.00 | 1.883 | 0.117 | 7.35 | 9.5 |
| 6.3 | 3.65 | 3.69 | 3.91 | 0.01 | -0.05 | 0.02 | 0.62 | 0.24 | 0.41 | -0.07 | -0.01 | 0.06 | 1.939 | 0.110 | 6.99 | 10.4 |
| 6.4 | 3.53 | 3.87 | 3.96 | 0.10 | -0.03 | -0.02 | 0.41 | 0.24 | 0.32 | -0.01 | 0.02 | 0.01 | 1.948 | 0.084 | 5.44 | 10.4 |
| 6.5 | 3.81 | 4.09 | 4.16 | 0.11 | -0.01 | -0.03 | 0.45 | 0.31 | 0.33 | -0.02 | -0.01 | 0.00 | 2.007 | 0.090 | 5.95 | 11.3 |
| 6.6 | 3.90 | 4.23 | 4.28 | 0.13 | -0.04 | -0.02 | 0.56 | 0.47 | 0.49 | 0.06 | 0.01 | -0.01 | 2.037 | 0.124 | 8.33 | 11.8 |
| 6.7 | 4.04 | 4.34 | 4.40 | 0.14 | -0.02 | 0.01 | 0.71 | 0.67 | 0.64 | 0.08 | -0.05 | -0.03 | 2.070 | 0.162 | 11.00 | 12.4 |
| 6.8 | 3.94 | 4.22 | 4.34 | 0.05 | 0.05 | 0.07 | 0.94 | 0.77 | 0.74 | 0.11 | 0.09 | 0.07 | 2.051 | 0.199 | 13.71 | 12.2 |
| 6.9 | 3.93 | 4.26 | 4.29 | 0.09 | -0.07 | 0.00 | 0.90 | 0.95 | 0.80 | 0.12 | 0.01 | 0.07 | 2.051 | 0.215 | 15.07 | 12.3 |
| 7.0 | 4.01 | 4.32 | 4.46 | 0.06 | -0.04 | -0.02 | 1.01 | 0.92 | 0.79 | 0.16 | 0.00 | 0.05 | 2.076 | 0.219 | 15.51 | 12.7 |
| 7.1 | 4.00 | 4.48 | 4.68 | 0.04 | -0.02 | -0.04 | 1.24 | 1.09 | 0.95 | 0.21 | 0.01 | 0.07 | 2.111 | 0.258 | 18.59 | 13.4 |
| 7.2 | 3.79 | 4.37 | 4.53 | -0.03 | 0.01 | 0.01 | 1.38 | 1.41 | 1.32 | 0.29 | -0.02 | 0.05 | 2.083 | 0.329 | 23.98 | 13.3 |
| 7.3 | 3.64 | 4.28 | 4.47 | -0.16 | 0.02 | -0.07 | 1.23 | 1.50 | 1.28 | 0.23 | 0.06 | 0.12 | 2.058 | 0.325 | 24.03 | 13.0 |
| 7.4 | 3.71 | 4.18 | 4.55 | -0.17 | 0.01 | -0.15 | 1.18 | 1.68 | 1.42 | 0.18 | 0.06 | 0.14 | 2.066 | 0.346 | 25.92 | 13.2 |
| 7.5 | 3.77 | 3.92 | 4.38 | -0.21 | -0.01 | -0.20 | 1.39 | 1.84 | 1.94 | 0.14 | 0.22 | -0.09 | 2.049 | 0.420 | 31.91 | 13.5 |
| 7.6 | 3.57 | 3.82 | 4.09 | -0.22 | -0.12 | 0.01 | 1.21 | 1.61 | 1.62 | 0.16 | 0.13 | 0.02 | 1.991 | 0.372 | 28.63 | 12.3 |
| 7.7 | 3.74 | 3.79 | 4.16 | -0.30 | -0.18 | -0.11 | 1.23 | 1.54 | 1.50 | 0.11 | 0.11 | 0.05 | 2.005 | 0.354 | 27.64 | 12.4 |
| 7.8 | 3.76 | 3.81 | 4.27 | -0.31 | -0.20 | -0.14 | 1.26 | 1.50 | 1.58 | -0.03 | 0.04 | 0.01 | 2.019 | 0.359 | 28.37 | 12.6 |
| 7.9 | 3.76 | 3.89 | 4.21 | -0.25 | -0.20 | -0.14 | 1.35 | 1.47 | 1.65 | -0.04 | 0.02 | -0.02 | 2.023 | 0.368 | 29.47 | 12.7 |
| 8.0 | 3.78 | 4.05 | 4.32 | -0.25 | -0.20 | -0.11 | 1.38 | 1.53 | 1.70 | -0.10 | -0.03 | -0.02 | 2.047 | 0.376 | 30.45 | 13.1 |
| 8.1 | 3.70 | 4.00 | 4.23 | -0.24 | -0.20 | -0.07 | 1.39 | 1.78 | 1.76 | -0.20 | -0.12 | -0.03 | 2.035 | 0.404 | 33.18 | 13.1 |
| 8.2 | 3.81 | 3.78 | 4.29 | -0.11 | -0.13 | -0.10 | 1.29 | 1.74 | 1.87 | -0.16 | -0.17 | -0.01 | 2.031 | 0.402 | 33.40 | 13.1 |
| 8.3 | 3.99 | 3.85 | 4.28 | -0.09 | -0.07 | -0.12 | 1.41 | 1.78 | 1.96 | -0.16 | -0.17 | 0.00 | 2.053 | 0.418 | 35.19 | 13.5 |
| 8.4 | 3.92 | 3.84 | 4.22 | -0.06 | -0.06 | -0.14 | 1.65 | 1.63 | 1.98 | -0.09 | -0.06 | -0.09 | 2.044 | 0.429 | 36.55 | 13.5 |
| 8.5 | 3.83 | 3.99 | 4.19 | -0.10 | -0.05 | -0.06 | 1.60 | 1.69 | 1.93 | -0.05 | -0.10 | 0.02 | 2.045 | 0.425 | 36.62 | 13.5 |
| 8.6 | 3.84 | 4.01 | 4.46 | -0.14 | -0.05 | -0.20 | 1.66 | 1.76 | 1.98 | -0.06 | -0.05 | -0.02 | 2.072 | 0.435 | 37.92 | 13.9 |
| 8.7 | 3.86 | 4.06 | 4.41 | -0.17 | -0.07 | -0.17 | 1.67 | 1.77 | 2.23 | -0.13 | -0.09 | -0.08 | 2.077 | 0.455 | 40.14 | 14.1 |
| 8.8 | 3.93 | 4.15 | 4.43 | -0.12 | -0.12 | -0.21 | 1.68 | 1.91 | 2.46 | -0.15 | -0.07 | -0.25 | 2.098 | 0.480 | 42.84 | 14.6 |
| 8.9 | 4.05 | 4.33 | 4.60 | -0.15 | -0.08 | -0.06 | 1.82 | 2.03 | 2.37 | -0.16 | -0.14 | -0.21 | 2.136 | 0.485 | 43.73 | 15.1 |
| 9.0 | 3.99 | 4.29 | 4.28 | -0.08 | -0.04 | 0.03 | 1.81 | 2.22 | 2.85 | -0.15 | -0.13 | -0.16 | 2.116 | 0.541 | 49.38 | 15.4 |
| 9.1 | 4.03 | 4.19 | 4.12 | -0.09 | -0.01 | 0.00 | 1.98 | 2.35 | 2.58 | -0.17 | -0.12 | -0.07 | 2.101 | 0.548 | 50.51 | 15.3 |
| 9.2 | 4.05 | 4.25 | 4.37 | -0.09 | 0.00 | -0.12 | 2.02 | 2.38 | 2.59 | -0.14 | -0.11 | -0.05 | 2.126 | 0.548 | 51.07 | 15.6 |
| 9.3 | 4.11 | 4.27 | 4.50 | -0.16 | 0.03 | -0.11 | 2.06 | 2.58 | 2.88 | -0.19 | -0.09 | -0.22 | 2.152 | 0.582 | 54.88 | 16.2 |
| 9.4 | 4.18 | 4.22 | 4.39 | -0.08 | -0.06 | 0.08 | 2.22 | 2.80 | 2.98 | -0.22 | -0.03 | -0.16 | 2.155 | 0.619 | 58.99 | 16.6 |
| 9.5 | 4.15 | 4.13 | 4.28 | -0.06 | -0.05 | -0.07 | 2.38 | 2.97 | 3.39 | -0.27 | -0.17 | -0.02 | 2.155 | 0.677 | 65.14 | 17.2 |
| 9.6 | 4.05 | 3.96 | 4.32 | -0.02 | 0.06 | -0.09 | 2.45 | 3.03 | 3.47 | -0.33 | -0.16 | -0.21 | 2.143 | 0.696 | 67.74 | 17.3 |
| 9.7 | 4.26 | 3.88 | 3.93 | 0.07 | 0.04 | 0.03 | 2.58 | 3.05 | 3.71 | -0.32 | -0.05 | -0.14 | 2.134 | 0.729 | 71.65 | 17.7 |
| 9.8 | 4.02 | 3.78 | 3.75 | 0.16 | -0.07 | 0.17 | 2.80 | 3.13 | 3.65 | -0.29 | -0.05 | -0.14 | 2.104 | 0.760 | 75.46 | 17.7 |
| 9.9 | 3.98 | 3.87 | 3.75 | 0.16 | -0.01 | -0.01 | 2.82 | 3.17 | 3.79 | -0.17 | -0.19 | -0.02 | 2.113 | 0.771 | 77.37 | 17.9 |
| 10.0 | 3.87 | 3.69 | 3.62 | 0.13 | 0.04 | 0.06 | 2.98 | 3.40 | 3.95 | -0.20 | -0.07 | -0.11 | 2.098 | 0.820 | 83.11 | 18.4 |
| 10.1 | 3.85 | 3.64 | 3.38 | 0.28 | 0.02 | -0.01 | 2.96 | 3.28 | 3.83 | -0.10 | -0.07 | -0.10 | 2.069 | 0.811 | 83.00 | 18.0 |
| 10.2 | 3.91 | 3.68 | 3.64 | 0.19 | 0.02 | -0.04 | 3.14 | 3.44 | 3.86 | -0.01 | -0.07 | 0.00 | 2.105 | 0.827 | 85.49 | 18.5 |
| 10.3 | 3.87 | 3.65 | 3.56 | 0.11 | 0.02 | -0.20 | 3.13 | 3.73 | 4.12 | 0.02 | -0.14 | -0.10 | 2.109 | 0.867 | 90.55 | 19.1 |
| 10.4 | 3.84 | 3.35 | 3.42 | -0.03 | 0.10 | 0.01 | 3.32 | 3.68 | 4.36 | -0.06 | -0.15 | -0.22 | 2.087 | 0.907 | 95.61 | 19.4 |
| 10.5 | 3.88 | 3.38 | 3.16 | 0.03 | 0.00 | -0.06 | 3.40 | 3.87 | 4.47 | -0.14 | -0.08 | -0.17 | 2.087 | 0.938 | 99.82 | 19.9 |
| 10.6 | 4.03 | 3.22 | 2.92 | 0.11 | 0.07 | -0.02 | 3.68 | 3.85 | 4.44 | -0.20 | -0.16 | -0.28 | 2.077 | 0.960 | 103.12 | 20.2 |
| 10.7 | 3.68 | 3.14 | 2.71 | 0.11 | 0.06 | 0.01 | 4.22 | 3.95 | 4.69 | 0.00 | -0.05 | -0.20 | 2.064 | 1.039 | 112.72 | 21.2 |
| 10.8 | 3.41 | 3.21 | 2.25 | 0.08 | 0.15 | 0.09 | 4.25 | 4.28 | 4.56 | -0.08 | -0.18 | -0.28 | 2.028 | 1.075 | 117.67 | 21.6 |
| 10.9 | 3.09 | 2.75 | 2.22 | 0.17 | 0.16 | 0.15 | 4.37 | 4.27 | 4.43 | -0.15 | -0.10 | -0.25 | 1.976 | 1.102 | 121.73 | 21.6 |
| 11.0 | 2.91 | 2.70 | 2.06 | 0.21 | 0.20 | 0.15 | 4.06 | 4.37 | 4.48 | 0.03 | 0.00 | -0.34 | 1.945 | 1.106 | 123.36 | 21.5 |
| 11.1 | 2.99 | 2.38 | 1.88 | 0.09 | 0.14 | 0.37 | 4.24 | 4.53 | 4.39 | 0.04 | 0.04 | -0.28 | 1.928 | 1.138 | 128.04 | 22.1 |
| 11.2 | 2.85 | 1.98 | 1.63 | 0.06 | 0.07 | 0.37 | 4.56 | 4.43 | 4.27 | 0.00 | 0.09 | 0.02 | 1.880 | 1.176 | 133.53 | 22.5 |
| 11.3 | 2.53 | 2.00 | 1.80 | 0.14 | -0.01 | 0.25 | 4.64 | 4.17 | 4.05 | -0.06 | 0.00 | 0.00 | 1.856 | 1.155 | 132.30 | 21.9 |
| 11.4 | 2.14 | 1.87 | 1.73 | 0.19 | -0.02 | 0.22 | 4.67 | 4.19 | 4.20 | 0.03 | -0.08 | -0.01 | 1.827 | 1.193 | 137.79 | 22.4 |
| 11.5 | 1.88 | 1.68 | 1.55 | -0.02 | 0.03 | 0.26 | 4.68 | 4.09 | 4.13 | 0.09 | 0.01 | 0.03 | 1.779 | 1.209 | 140.87 | 22.5 |
| 11.6 | 1.47 | 1.63 | 1.41 | 0.14 | -0.06 | 0.27 | 4.34 | 3.92 | 4.07 | -0.05 | -0.03 | 0.20 | 1.715 | 1.199 | 140.93 | 22.2 |
| 11.7 | 1.60 | 1.64 | 1.42 | 0.21 | 0.02 | 0.03 | 4.12 | 3.97 | 3.81 | 0.13 | -0.06 | 0.18 | 1.704 | 1.163 | 137.93 | 21.3 |
| 11.8 | 1.34 | 1.41 | 1.51 | -0.03 | -0.04 | 0.04 | 4.31 | 3.78 | 4.11 | 0.20 | -0.14 | 0.15 | 1.692 | 1.202 | 143.72 | 22.1 |
| 11.9 | 1.22 | 1.63 | 1.15 | 0.04 | 0.20 | 0.04 | 3.85 | 3.68 | 3.98 | -0.01 | -0.17 | 0.11 | 1.642 | 1.168 | 140.88 | 21.3 |
| 12.0 | 1.44 | 1.65 | 1.30 | 0.05 | 0.22 | -0.03 | 3.71 | 3.74 | 3.82 | 0.13 | -0.01 | 0.00 | 1.657 | 1.133 | 137.86 | 20.6 |
| 12.1 | 1.49 | 1.68 | 1.26 | -0.08 | 0.03 | 0.06 | 3.75 | 3.94 | 3.84 | 0.12 | -0.02 | 0.03 | 1.672 | 1.149 | 140.96 | 21.0 |
| 12.2 | 1.49 | 1.66 | 1.30 | -0.15 | 0.16 | 0.18 | 3.88 | 3.96 | 3.84 | -0.08 | -0.07 | 0.03 | 1.681 | 1.159 | 143.26 | 21.2 |
| 12.3 | 1.56 | 1.62 | 1.34 | 0.03 | 0.07 | -0.01 | 3.91 | 4.17 | 3.88 | -0.10 | -0.04 | 0.13 | 1.698 | 1.173 | 146.22 | 21.5 |
| 12.4 | 1.38 | 1.37 | 1.24 | 0.05 | 0.16 | -0.03 | 3.96 | 4.20 | 4.16 | -0.09 | 0.04 | 0.04 | 1.680 | 1.222 | 153.52 | 22.5 |
| 12.5 | 1.22 | 1.22 | 1.12 | -0.01 | 0.15 | -0.05 | 4.00 | 4.12 | 4.09 | -0.04 | -0.01 | 0.07 | 1.648 | 1.235 | 156.42 | 22.8 |
| 12.6 | 1.13 | 1.09 | 1.11 | 0.10 | 0.15 | -0.02 | 4.18 | 4.29 | 4.25 | 0.03 | 0.15 | -0.15 | 1.657 | 1.279 | 163.37 | 23.8 |
| 12.7 | 0.92 | 1.02 | 0.85 | 0.06 | 0.12 | 0.03 | 4.05 | 4.39 | 4.37 | 0.06 | 0.06 | 0.13 | 1.628 | 1.312 | 168.84 | 24.5 |
| 12.8 | 0.77 | 0.76 | 0.54 | -0.08 | 0.03 | 0.06 | 4.09 | 4.38 | 4.50 | -0.01 | 0.08 | 0.00 | 1.593 | 1.357 | 176.10 | 25.6 |
| 12.9 | 0.82 | 0.49 | 0.32 | 0.04 | 0.01 | 0.10 | 4.11 | 4.42 | 4.31 | -0.03 | 0.02 | 0.12 | 1.559 | 1.373 | 179.53 | 26.1 |
| 13.0 | 0.53 | 0.33 | 0.08 | -0.12 | 0.03 | -0.09 | 3.96 | 4.17 | 4.22 | -0.06 | 0.02 | -0.04 | 1.490 | 1.381 | 181.95 | 26.5 |
| 13.1 | 0.44 | 0.07 | -0.03 | 0.15 | 0.05 | 0.08 | 4.02 | 4.19 | 3.99 | -0.07 | 0.09 | -0.02 | 1.454 | 1.398 | 185.60 | 27.1 |
| 13.2 | 0.26 | -0.12 | -0.15 | -0.04 | 0.09 | -0.01 | 4.11 | 4.04 | 3.97 | 0.02 | 0.10 | -0.01 | 1.421 | 1.421 | 190.16 | 27.9 |
| 13.3 | 0.20 | -0.16 | -0.30 | 0.05 | 0.03 | -0.05 | 3.78 | 3.95 | 3.91 | -0.01 | 0.05 | -0.01 | 1.377 | 1.408 | 189.80 | 27.9 |
| 13.4 | 0.10 | -0.34 | -0.48 | -0.02 | -0.02 | 0.05 | 3.89 | 3.66 | 3.77 | -0.10 | 0.04 | -0.01 | 1.330 | 1.418 | 192.53 | 28.6 |
| 13.5 | 0.02 | -0.26 | -0.71 | 0.06 | 0.00 | 0.16 | 3.74 | 3.57 | 3.44 | -0.07 | 0.00 | -0.03 | 1.280 | 1.399 | 191.37 | 28.6 |
| 13.6 | -0.25 | -0.32 | -0.56 | 0.04 | 0.05 | -0.04 | 3.72 | 3.74 | 3.21 | 0.07 | -0.02 | 0.09 | 1.265 | 1.406 | 193.80 | 28.9 |
| 13.7 | -0.32 | -0.45 | -0.37 | 0.03 | 0.08 | 0.03 | 3.45 | 3.52 | 3.11 | 0.04 | 0.02 | -0.04 | 1.225 | 1.372 | 190.49 | 28.3 |
| 13.8 | -0.27 | -0.55 | -0.40 | -0.02 | 0.06 | 0.01 | 3.50 | 3.43 | 3.40 | 0.04 | 0.01 | 0.09 | 1.237 | 1.392 | 194.72 | 28.7 |
| 13.9 | -0.37 | -0.77 | -0.63 | 0.00 | 0.12 | -0.05 | 3.46 | 3.26 | 3.20 | -0.09 | 0.05 | -0.03 | 1.177 | 1.405 | 197.96 | 30.0 |
| 14.0 | -0.48 | -0.78 | -0.75 | 0.05 | 0.04 | 0.01 | 3.45 | 3.09 | 3.24 | -0.03 | 0.13 | -0.08 | 1.152 | 1.414 | 200.60 | 30.6 |
| 14.1 | -0.70 | -0.66 | -0.93 | 0.06 | -0.03 | 0.10 | 3.28 | 2.99 | 3.09 | 0.02 | 0.10 | 0.02 | 1.106 | 1.410 | 201.50 | 31.1 |
| 14.5 | -0.82 | -0.84 | -1.07 | 0.05 | -0.04 | 0.08 | 2.61 | 2.45 | 2.40 | 0.00 | 0.03 | 0.01 | 0.931 | 1.334 | 196.06 | 32.4 |
| 15.0 | -0.73 | -0.86 | -0.80 | 0.01 | 0.01 | -0.02 | 2.05 | 2.13 | 2.02 | 0.05 | 0.02 | 0.00 | 0.842 | 1.227 | 186.54 | 31.2 |
| 15.5 | -0.64 | -0.86 | -0.81 | 0.09 | -0.05 | -0.03 | 1.75 | 1.61 | 1.63 | -0.03 | 0.07 | -0.02 | 0.729 | 1.141 | 179.28 | 32.1 |
| 16.0 | -0.69 | -0.59 | -0.65 | 0.02 | 0.00 | -0.01 | 1.47 | 1.40 | 1.33 | 0.04 | -0.05 | -0.03 | 0.670 | 1.044 | 169.30 | 31.0 |
| 16.5 | -0.45 | -0.46 | -0.48 | 0.03 | 0.00 | 0.02 | 1.15 | 1.18 | 1.08 | 0.01 | -0.01 | 0.04 | 0.618 | 0.919 | 153.75 | 28.7 |
| 17.0 | -0.24 | -0.29 | -0.29 | 0.02 | 0.02 | 0.01 | 1.09 | 1.02 | 0.93 | 0.03 | 0.01 | -0.02 | 0.625 | 0.814 | 140.23 | 24.4 |
| 17.5 | -0.18 | -0.21 | -0.19 | 0.02 | 0.01 | 0.01 | 0.99 | 0.92 | 0.92 | 0.00 | -0.01 | 0.03 | 0.619 | 0.762 | 135.10 | 22.7 |
| 18.0 | -0.06 | -0.08 | -0.05 | 0.02 | -0.02 | 0.00 | 0.92 | 0.86 | 0.88 | 0.00 | 0.03 | 0.01 | 0.644 | 0.691 | 126.10 | 19.0 |
| 18.5 | 0.00 | -0.01 | -0.03 | 0.02 | -0.02 | 0.01 | 0.94 | 0.89 | 0.92 | 0.02 | 0.04 | -0.01 | 0.671 | 0.681 | 127.71 | 17.6 |
| 19.0 | -0.01 | 0.00 | -0.03 | 0.03 | -0.01 | 0.05 | 0.86 | 0.82 | 0.83 | 0.04 | -0.01 | 0.03 | 0.641 | 0.653 | 125.71 | 17.9 |
| 19.5 | 0.02 | 0.03 | -0.02 | 0.01 | 0.04 | -0.01 | 0.79 | 0.81 | 0.73 | 0.02 | -0.02 | 0.05 | 0.626 | 0.620 | 122.51 | 17.4 |
| 20.0 | 0.10 | 0.06 | 0.07 | 0.00 | 0.03 | -0.02 | 0.73 | 0.73 | 0.70 | 0.02 | 0.02 | 0.00 | 0.634 | 0.568 | 115.06 | 15.3 |
| 20.5 | 0.14 | 0.10 | 0.06 | -0.01 | 0.00 | 0.01 | 0.74 | 0.71 | 0.73 | 0.00 | 0.01 | -0.03 | 0.646 | 0.561 | 116.47 | 14.6 |
| 21.0 | 0.06 | 0.09 | 0.05 | 0.01 | 0.00 | 0.04 | 0.74 | 0.70 | 0.65 | 0.01 | 0.02 | 0.01 | 0.619 | 0.564 | 119.97 | 15.8 |
| 21.5 | -0.02 | 0.04 | 0.00 | 0.00 | -0.01 | 0.00 | 0.68 | 0.67 | 0.64 | 0.01 | -0.01 | 0.03 | 0.580 | 0.574 | 125.04 | 17.9 |
| 22.0 | -0.02 | 0.02 | 0.02 | 0.00 | 0.00 | -0.01 | 0.52 | 0.51 | 0.51 | 0.01 | 0.00 | -0.01 | 0.509 | 0.502 | 112.04 | 19.5 |
| 22.5 | 0.05 | 0.08 | 0.06 | -0.02 | 0.01 | 0.00 | 0.44 | 0.45 | 0.42 | -0.01 | 0.00 | 0.00 | 0.503 | 0.437 | 99.75 | 17.9 |
| 23.0 | 0.12 | 0.11 | 0.11 | 0.01 | 0.00 | 0.00 | 0.38 | 0.39 | 0.36 | 0.00 | 0.01 | 0.00 | 0.505 | 0.374 | 87.24 | 16.0 |
| 23.5 | 0.16 | 0.16 | 0.16 | 0.00 | 0.01 | 0.00 | 0.36 | 0.34 | 0.32 | 0.01 | 0.00 | 0.00 | 0.518 | 0.327 | 77.87 | 14.1 |
| 24.0 | 0.20 | 0.20 | 0.21 | 0.01 | 0.00 | 0.00 | 0.31 | 0.30 | 0.29 | 0.01 | 0.00 | 0.01 | 0.531 | 0.284 | 69.06 | 12.4 |
| 24.5 | 0.24 | 0.24 | 0.25 | 0.00 | 0.00 | -0.01 | 0.29 | 0.29 | 0.26 | 0.01 | 0.00 | 0.01 | 0.555 | 0.255 | 63.37 | 10.6 |
| 25.0 | 0.24 | 0.25 | 0.25 | -0.01 | 0.00 | 0.00 | 0.28 | 0.28 | 0.25 | 0.01 | 0.00 | 0.01 | 0.553 | 0.242 | 61.43 | 10.4 |

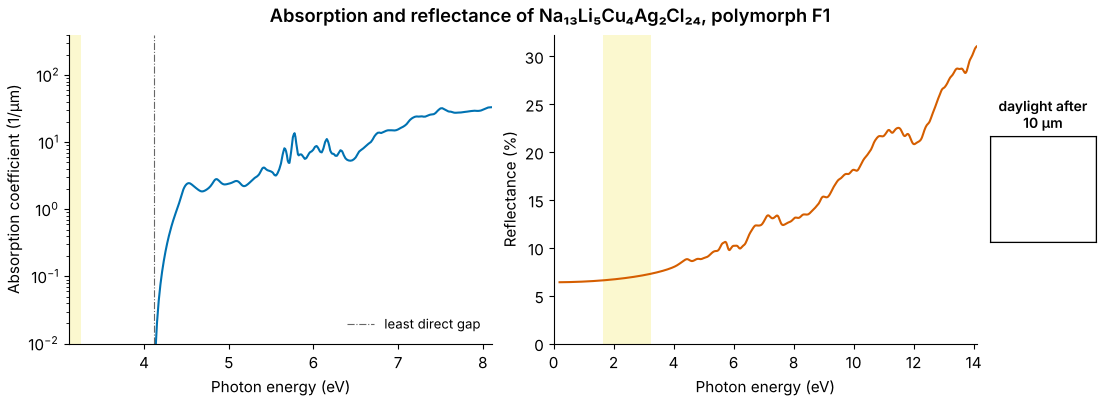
Ordering F1-172 (P1). The absorption coefficient of the mean permittivity (left), and the reflectance face on as a mean over polarisations, smoothed by 0.05 eV (middle), moved up by 1.35 eV to HSE06's gap. Yellow marks the visible range. The square is the colour of daylight after 10 µm of the crystal, with no loss to reflection.

Daylight that has passed 10 µm of the crystal has the CIELAB coordinates L* 100, a* 0, b* 0, which is colourless. With no shift it has L* 100, a* -7, b* 13, which is pale yellow-green. Daylight and the eye are the CIE's standards, D65 and the observer of 1931. Excitons, which are left out, absorb below the gap, and so could colour it.

These are the most prominent peaks of the mean ε₂ between bands below 14 eV, after smoothing by 0.1 eV. The shares are those of the transitions within 0.25 eV of each, by the shells on which they start and end.

| Energy (eV) | ε₂ | Largest shares |
| --- | --- | --- |
| 6.10 | 0.50 | Cu d → Cu s 26%, Cu d → Cl p 18% and Cu d → Cl s 11% |
| 11.12 | 4.37 | Cl p → Cl p 16%, Cl p → Na s 13% and Cl p → Cl s 10% |
| 12.78 | 4.28 | Cl p → Cl p 25% and Cl p → Na s 14% |

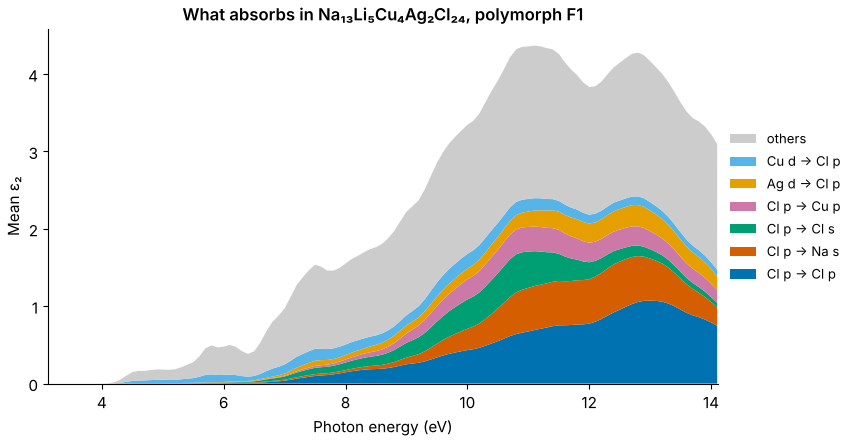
Ordering F1-172 (P1). The mean ε₂, moved up by 1.35 eV to HSE06's gap, smoothed by 0.1 eV and split by the shells on which its transitions start and end. The shares are those at the coarser mesh's points, by the states' weights in the atoms' spheres.

#### Energy loss and films

A fast electron loses energy in proportion to −Im(1/ε), which peaks at a plasmon, where ε₁ passes through zero. A peak at which ε₁ stays far from zero comes from transitions between bands, and the main plasmon can lie above the range shown. Local fields, which are left out, move such peaks, and transitions above 30 eV count here only by their static part. The curve is highest near the end of its range, and isn't reliable there, since local fields can damp such a rise strongly and the calculated bands are running out.

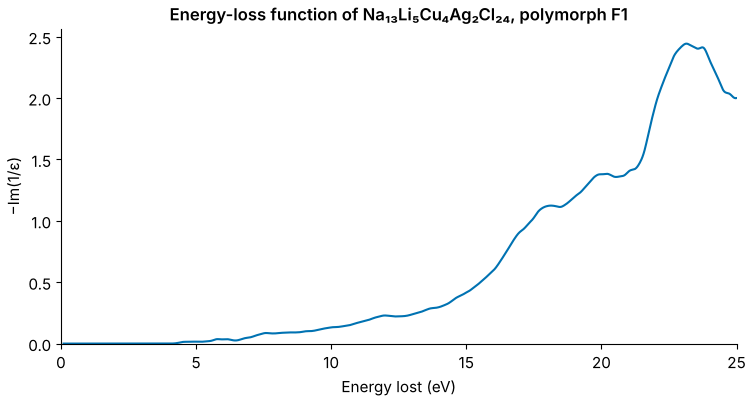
Ordering F1-172 (P1). The loss function of the mean permittivity, as fast electrons would see it at small angles, moved up by 1.35 eV to HSE06's gap, smoothed by 0.1 eV.

| Peak (eV) | −Im(1/ε) | ε₁ there | ε₂ there |
| --- | --- | --- | --- |
| 23.14 | 2.44 | 0.12 | 0.36 |

A free-standing film of thickness d passes the share |(1 − r²) e^(iδ) / (1 − r² e^(2iδ))|² of the light, with r = (√ε − 1)/(√ε + 1) and δ = 2π √ε d/λ. The table gives it in %, for the mean permittivity.

| Wavelength (nm) | 50 nm | 200 nm | 1000 nm |
| --- | --- | --- | --- |
| 193 | 72.3 | 29.4 | 0.4 |
| 248 | 73.7 | 57.4 | 7.6 |
| 355 | 74.1 | 99.8 | 95.0 |
| 405 | 76.0 | 82.8 | 75.5 |
| 486 | 79.7 | 77.3 | 99.2 |
| 589 | 83.9 | 93.6 | 88.5 |
| 656 | 86.1 | 99.6 | 92.5 |
| 1064 | 93.7 | 80.1 | 93.1 |
| 1550 | 96.8 | 78.0 | 93.0 |
| 2500 | 98.7 | 85.9 | 81.5 |

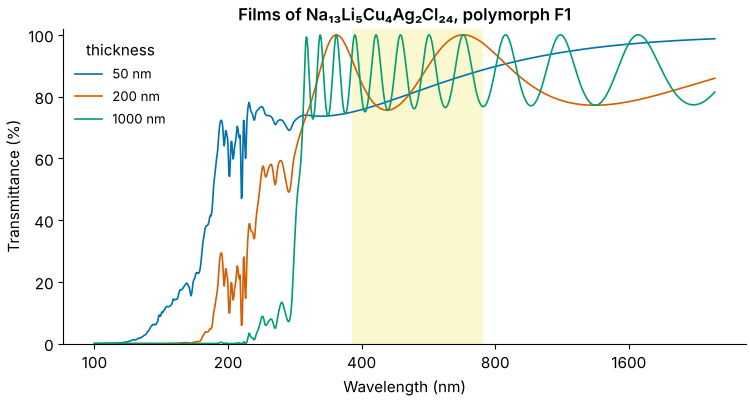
Ordering F1-172 (P1). The transmittance of free-standing films of fine grains, with their interference fringes, moved up by 1.35 eV to HSE06's gap. Yellow marks the visible range.

#### Refractive index

Under the gap the principal indices are the roots of the tensor's eigenvalues, and the birefringence is the greatest less the least. The lattice's part, which lowers the index in the infrared, is left out.

| Wavelength (nm) | Least | Middle | Greatest | Mean | Birefringence |
| --- | --- | --- | --- | --- | --- |
| 355 | 1.735 | 1.754 | 1.768 | 1.752 | 0.032 |
| 405 | 1.716 | 1.733 | 1.746 | 1.732 | 0.030 |
| 486 | 1.698 | 1.714 | 1.727 | 1.713 | 0.029 |
| 589 | 1.687 | 1.702 | 1.715 | 1.701 | 0.029 |
| 656 | 1.682 | 1.697 | 1.710 | 1.696 | 0.028 |
| 1064 | 1.670 | 1.685 | 1.698 | 1.684 | 0.028 |
| 1550 | 1.667 | 1.681 | 1.694 | 1.681 | 0.028 |
| 2500 | 1.665 | 1.679 | 1.692 | 1.679 | 0.028 |
| 5000 | 1.664 | 1.678 | 1.691 | 1.678 | 0.028 |

The Abbe number is (n₅₈₉ − 1)/(n₄₈₆ − n₆₅₆) = 0.7011/0.01702 = 41. Infrared phonons and excitons, which are missing, would both lower it.

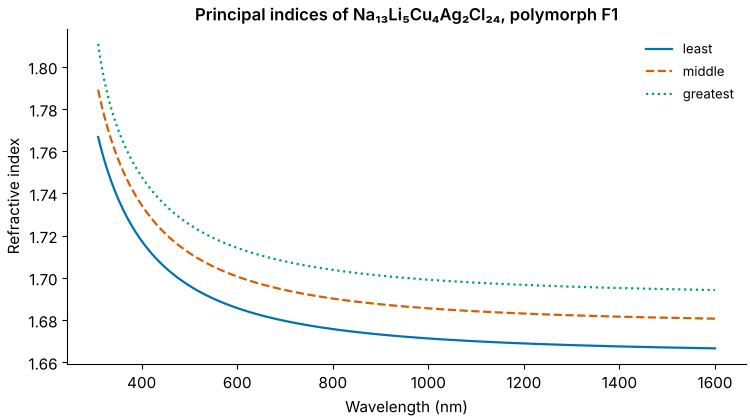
Ordering F1-172 (P1). The three principal refractive indices where the crystal doesn't absorb by direct transitions, moved up by 1.35 eV to HSE06's gap. The lattice's part is left out.

Up to 3.08 eV the mean permittivity fits Sellmeier's form n² = 1.7862 + 1.0277 λ²/(λ² − 0.02498), with λ in µm, and misses by 7.4e-05 as a root mean square. From it come the group index, n − λ dn/dλ, and the dispersion of the group velocity, λ³/(2πc²) d²n/dλ². The lattice's part, which turns the dispersion negative in the infrared, is left out.

| Wavelength (nm) | Index | Group index | Dispersion (fs²/mm) |
| --- | --- | --- | --- |
| 405 | 1.732 | 1.857 | 329 |
| 486 | 1.713 | 1.793 | 234 |
| 589 | 1.701 | 1.752 | 173 |
| 656 | 1.696 | 1.736 | 148 |
| 1064 | 1.684 | 1.698 | 82 |
| 1550 | 1.681 | 1.687 | 54 |
| 2500 | 1.679 | 1.681 | 33 |

#### Excitons

The gap is indirect, so this is the exciton between the two band edges, and not the one that light makes directly. The band structure's run gave the edges' curvatures along x, y and z, as inverse masses in units of the free electron's: 0.042, 0.000, 0.073 for holes and 1.848, 1.690, 1.900 for electrons. Their means are 0.038 and 1.813, so the reduced mass is μ = 1/(0.038 + 1.813) = 0.540. With the electronic permittivity ε = 2.81, the hydrogen model binds an exciton by 13.606 eV × μ/ε² = 928 meV, at a radius of 0.529 Å × ε/μ = 2.8 Å. That radius is under 8 Å, the least at which the model is trusted here, so the number only says that the exciton is tightly bound.

#### Error bars

Each value was found again from the coarser mesh's spectrum, and with the gap raised by its own error bar. Its error bar is the root of the sum of the two changes' squares. That covers the sampling of the Brillouin zone alone, and not along a₂ and a₃, where both meshes have the same count. The last column has each value with r²SCAN+rVV10's own gap, and so shows how much it hangs on the functional. Neither covers excitons, local fields or the lattice's motion.

|  | Finer mesh | Coarser mesh | Gap raised by its error bar | ± | With no shift |
| --- | --- | --- | --- | --- | --- |
| Mean electronic permittivity after the shift | 2.814 | 2.817 | 2.814 | 0.003 | 3.074 |
| Least principal permittivity | 2.768 | 2.774 | 2.767 | 0.007 | 3.019 |
| Greatest principal permittivity | 2.860 | 2.860 | 2.860 | 0.000 | 3.127 |
| Mean index at 589 nm | 1.7011 | 1.7020 | 1.7010 | 0.0010 | 1.7941 |
| Birefringence at 589 nm without local fields | 0.0286 | 0.0266 | 0.0285 | 0.0019 | 0.0340 |
| Abbe number | 41.2 | 41.2 | 41.2 | 0.0 | 23.2 |
| Energy at which absorption first reaches 1 per µm (eV) | 4.389 | 4.405 | 4.391 | 0.016 | 3.081 |
| Absorption 0.5 eV above the least direct gap (1/µm) | 2.08 | 2.18 | 2.08 | 0.10 | 1.44 |
| Absorption 1 eV above the least direct gap (1/µm) | 2.59 | 2.63 | 2.59 | 0.05 | 1.88 |
| Reflectance at 589 nm (%) | 6.74 | 6.75 | 6.74 | 0.01 | 8.08 |

The error bar of HSE06's gaps is the 0.0016 eV between its two meshes, and covers the mesh alone.

### Means over the orderings

The weights are scaled to add to one: 0.589 and 0.411. The spread is the weighted standard deviation, and the error bar is the weighted mean of the orderings' own.

|  | F1-1 (P1) | F1-172 (P1) | Weighted mean | Spread |
| --- | --- | --- | --- | --- |
| Gap in r²SCAN+rVV10 (eV) | 2.52 | 2.76 | 2.62 | 0.12 |
| Least direct gap in r²SCAN+rVV10 (eV) | 2.53 | 2.76 | 2.63 | 0.11 |
| Gap in HSE06 (eV) | 3.94 | 4.11 | 4.01 ± 0.01 | 0.08 |
| Least direct gap after the shift (eV) | 3.95 | 4.11 | 4.02 ± 0.01 | 0.08 |
| Mean electronic permittivity after the shift | 2.81 | 2.81 | 2.81 ± 0.01 | 0.00 |
| Most that the missing bands could add to it, by the sum rule | 0.41 | 0.40 | 0.40 | 0.00 |
| Least principal permittivity | 2.78 | 2.77 | 2.78 ± 0.01 | 0.01 |
| Greatest principal permittivity | 2.84 | 2.86 | 2.85 ± 0.01 | 0.01 |
| Mean permittivity with no shift | 3.08 | 3.07 | 3.08 | 0.00 |
| Mean index at 589 nm | 1.699 | 1.701 | 1.700 ± 0.001 | 0.001 |
| Birefringence at 589 nm without local fields | 0.019 | 0.029 | 0.023 ± 0.003 | 0.005 |
| Abbe number | 41 | 41 | 41 ± 1 | 0 |
| Energy at which absorption first reaches 1 per µm (eV) | 4.29 | 4.39 | 4.33 ± 0.01 | 0.05 |
| Absorption 0.5 eV above the least direct gap (1/µm) | 3.2 | 2.1 | 2.8 ± 0.3 | 0.6 |
| Absorption 1 eV above the least direct gap (1/µm) | 1.9 | 2.6 | 2.2 ± 0.1 | 0.3 |
| Exciton's radius in the hydrogen model (Å) | 2.7 | 2.8 | 2.7 | 0.0 |
| Reflectance at 589 nm (%) | 6.7 | 6.7 | 6.7 ± 0.1 | 0.0 |

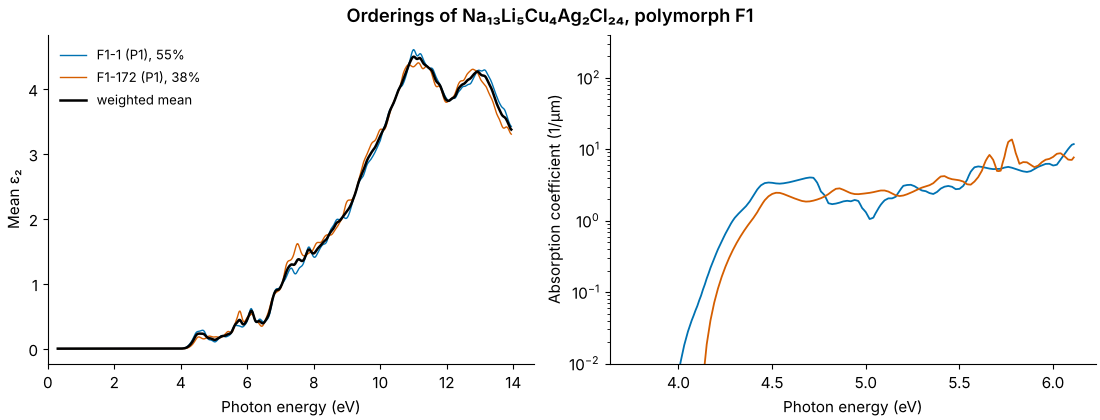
The mean ε₂ of each ordering, with the weight that it stands for at 300 K, and their weighted mean, smoothed by 0.05 eV (left), and each one's absorption near its edge (right). Any shift is each ordering's own.

### Limits

The shift rests on HSE06. Another hybrid can give another gap, which the error bars don't cover.

The exciton's radius is too small for the hydrogen model, so its binding is only a rough size.

Local fields differ between the axes, so they can change the birefringence by far more than its error bar here. A self-consistent response to a field includes them, and this spectrum doesn't.



Further known sources of error: the limited number of empty bands.

## Carrier masses of Na13Li5Cu4Ag2Cl24 (F1)

The bands are VASP's, in r²SCAN, with a Hubbard U where the polymorph has one.

The values are those of one ordering, F1-1, which stands for 55% of the polymorph at 300 K. The other orderings are left out, and so is the scattering by disorder.

### The bands

The cell, in Å, is the one relaxed in r²SCAN+rVV10, with 48 atoms. Tensors below are in its Cartesian frame, directions in square brackets are the nearest short multiples of its vectors, within 8°, and k-points are fractions of its reciprocal vectors.

```
    7.7446    -0.0107     0.0005
   -3.8174    11.5229     0.0054
   -3.8516    -3.9051    10.8907
```

The density was found in r²SCAN without spin–orbit coupling, in VASP, with plane waves to 500 eV on a 4×3×3 mesh. rVV10, which serves the forces, is left out.

VASP printed these iterations, with the energy, its change and the residuals:

```
       N       E                     dE             d eps       ncg     rms          rms(c)
DAV:   1    -0.375257920096E+03   -0.37526E+03   -0.10645E+01 11835   0.154E+01    0.702E+00
DAV:   2    -0.375020496174E+03    0.23742E+00   -0.38460E+00 11685   0.152E+01    0.430E+00
DAV:   3    -0.374972851334E+03    0.47645E-01   -0.69454E-01 14085   0.530E+00    0.220E+00
DAV:   4    -0.374974651572E+03   -0.18002E-02   -0.14322E-01 13530   0.193E+00    0.101E+00
DAV:   5    -0.374971731051E+03    0.29205E-02   -0.46633E-02 13515   0.113E+00    0.322E-01
DAV:   6    -0.374970460005E+03    0.12710E-02   -0.59929E-03 13950   0.456E-01    0.219E-01
DAV:   7    -0.374969693756E+03    0.76625E-03   -0.15071E-03 12030   0.221E-01    0.114E-01
DAV:   8    -0.374969218917E+03    0.47484E-03   -0.46575E-04  8910   0.153E-01    0.487E-02
DAV:   9    -0.374969085429E+03    0.13349E-03   -0.25499E-04  8340   0.100E-01    0.364E-02
DAV:  10    -0.374969060663E+03    0.24767E-04   -0.78353E-05  6645   0.590E-02    0.198E-02
DAV:  11    -0.374969011394E+03    0.49269E-04   -0.10468E-04  7365   0.597E-02    0.135E-02
DAV:  12    -0.374969029331E+03   -0.17937E-04   -0.96636E-05  5730   0.368E-02    0.124E-02
DAV:  13    -0.374969035473E+03   -0.61426E-05   -0.31727E-05  5355   0.359E-02
   1 F= -.37496904E+03 E0= -.37496904E+03  d E =-.867715E-27
```

Transport needs the bands' slopes within a few kT of each edge, which a uniform mesh smooths over where a valley is narrow. So the levels were found on a 6×4×4 mesh, and its spacing was then halved, up to three times, wherever a band bends sharply near an edge. That gave 135 distinct k-points, 52 of them on the uniform mesh. 19 valence and 3 conduction bands come within 1.2 eV of the edges, and BoltzTraP2 fitted each by a Fourier series that reaches 80 Å in real space. The density, the levels and the fit took 2906 s on 60 CPUs (Intel Xeon).

These are the levels in eV that VASP returned at those k-points, beginning with the nearest to either edge. V1 is the highest valence level and C1 the lowest conduction level.

| k | V3 | V2 | V1 | C1 | C2 | C3 |
| --- | --- | --- | --- | --- | --- | --- |
| (0.5, 0.5, 0.5) | 2.2425 | 2.2793 | 2.4078 | 5.6238 | 6.1613 | 6.4373 |
| (0, 0, 0) | 2.2192 | 2.2514 | 2.3978 | 4.9583 | 5.8777 | 6.3525 |
| (0.5, 0.25, 0.5) | 2.2414 | 2.2776 | 2.4069 | 5.6129 | 6.1750 | 6.4708 |
| (0.5, 0.25, −0.25) | 2.2379 | 2.2805 | 2.4066 | 5.6152 | 6.1370 | 6.4319 |
| (0.333, −0.25, 0.5) | 2.2386 | 2.2669 | 2.4061 | 5.4797 | 6.1029 | 6.4491 |
| (0.5, 0, 0.5) | 2.2402 | 2.2760 | 2.4060 | 5.6027 | 6.1851 | 6.5121 |
| (0.5, 0, 0.25) | 2.2368 | 2.2788 | 2.4057 | 5.6036 | 6.1510 | 6.4788 |
| (0.333, 0, 0.5) | 2.2370 | 2.2676 | 2.4056 | 5.4681 | 6.1282 | 6.4830 |
| (0.5, 0.5, 0.25) | 2.2374 | 2.2820 | 2.4056 | 5.6204 | 6.1241 | 6.4568 |
| (0.5, 0, 0) | 2.2330 | 2.2810 | 2.4053 | 5.6110 | 6.1162 | 6.4609 |
| (0.333, 0.5, 0.5) | 2.2391 | 2.2714 | 2.4052 | 5.5591 | 6.1123 | 6.3459 |
| (0.333, 0.25, 0.25) | 2.2312 | 2.2749 | 2.4049 | 5.5692 | 6.1190 | 6.3607 |
| (0.333, 0.25, 0.5) | 2.2377 | 2.2718 | 2.4048 | 5.5446 | 6.1411 | 6.3668 |
| (0.333, 0.5, −0.25) | 2.2371 | 2.2712 | 2.4048 | 5.4943 | 6.0964 | 6.2945 |
| (0.5, 0.25, 0.25) | 2.2363 | 2.2803 | 2.4048 | 5.6089 | 6.1404 | 6.4978 |
| (0.333, 0, 0.25) | 2.2320 | 2.2713 | 2.4047 | 5.5076 | 6.0940 | 6.4464 |
| (0.5, 0.25, 0) | 2.2324 | 2.2827 | 2.4044 | 5.6176 | 6.1033 | 6.4684 |
| (0.333, −0.25, −0.25) | 2.2365 | 2.2682 | 2.4042 | 5.3901 | 6.0847 | 6.4632 |
| (0.25, −0.125, −0.375) | 2.2341 | 2.2571 | 2.4039 | 5.2992 | 6.0378 | 6.4374 |
| (0.333, 0.5, 0.25) | 2.2327 | 2.2754 | 2.4038 | 5.5504 | 6.0838 | 6.4028 |
| (0.333, −0.25, 0.25) | 2.2336 | 2.2718 | 2.4036 | 5.4922 | 6.0637 | 6.4752 |
| (0.25, 0, −0.375) | 2.2338 | 2.2593 | 2.4035 | 5.2982 | 6.0498 | 6.4447 |
| (0.333, 0.25, 0) | 2.2305 | 2.2753 | 2.4034 | 5.5261 | 6.1011 | 6.2731 |
| (0.333, 0.5, 0) | 2.2306 | 2.2751 | 2.4034 | 5.4849 | 6.0758 | 6.3521 |
| (0.5, 0.5, 0) | 2.2318 | 2.2843 | 2.4034 | 5.6239 | 6.0881 | 6.4880 |
| (0.333, 0.25, −0.25) | 2.2370 | 2.2726 | 2.4032 | 5.5015 | 6.1193 | 6.2774 |
| (0.167, 0.25, 0.5) | 2.2260 | 2.2597 | 2.4028 | 5.3418 | 6.0166 | 6.2632 |
| (0.333, 0, −0.25) | 2.2362 | 2.2697 | 2.4026 | 5.3957 | 6.1002 | 6.4553 |
| (0.25, −0.125, −0.25) | 2.2333 | 2.2590 | 2.4025 | 5.2385 | 6.0244 | 6.4478 |
| (0.167, 0, 0.5) | 2.2269 | 2.2515 | 2.4024 | 5.2725 | 5.9747 | 6.3617 |
| (0.167, 0, −0.375) | 2.2278 | 2.2519 | 2.4022 | 5.2002 | 5.9744 | 6.3913 |
| (0.25, −0.375, −0.125) | 2.2312 | 2.2625 | 2.4022 | 5.3106 | 6.0256 | 6.2998 |
| (0.167, 0.5, 0.5) | 2.2264 | 2.2609 | 2.4019 | 5.4063 | 6.0046 | 6.1907 |
| (0.167, 0.125, −0.375) | 2.2275 | 2.2560 | 2.4019 | 5.2270 | 5.9928 | 6.3509 |
| (0.167, 0.5, 0.25) | 2.2228 | 2.2626 | 2.4018 | 5.3565 | 5.9942 | 6.2017 |
| (0.25, −0.375, 0) | 2.2288 | 2.2650 | 2.4018 | 5.3083 | 6.0203 | 6.3361 |
| (0.25, −0.25, −0.125) | 2.2314 | 2.2613 | 2.4018 | 5.2411 | 6.0135 | 6.4046 |
| (0.333, −0.25, 0) | 2.2314 | 2.2727 | 2.4017 | 5.4012 | 6.0561 | 6.4886 |
| (0.333, 0, 0) | 2.2313 | 2.2729 | 2.4016 | 5.4329 | 6.0727 | 6.4229 |
| (0.25, 0, −0.25) | 2.2332 | 2.2613 | 2.4015 | 5.2476 | 6.0346 | 6.4328 |
| (0.167, −0.25, 0.5) | 2.2269 | 2.2530 | 2.4014 | 5.3240 | 5.9689 | 6.3007 |
| (0, 0.5, 0.5) | 2.2170 | 2.2581 | 2.4013 | 5.3195 | 5.9438 | 6.1262 |
| (0.167, −0.125, −0.25) | 2.2273 | 2.2518 | 2.4011 | 5.1400 | 5.9587 | 6.3794 |
| (0.083, 0.125, −0.375) | 2.2211 | 2.2513 | 2.4010 | 5.1616 | 5.9305 | 6.3255 |
| (0.083, 0.25, −0.375) | 2.2205 | 2.2558 | 2.4009 | 5.2140 | 5.9522 | 6.2443 |
| (0.25, −0.25, 0) | 2.2293 | 2.2638 | 2.4009 | 5.2503 | 6.0063 | 6.4265 |
| (0.167, 0, −0.25) | 2.2277 | 2.2540 | 2.4008 | 5.1274 | 5.9636 | 6.3994 |
| (0.167, −0.25, −0.25) | 2.2265 | 2.2524 | 2.4007 | 5.2038 | 5.9677 | 6.2901 |
| (0, 0.375, −0.375) | 2.2169 | 2.2569 | 2.4007 | 5.2553 | 5.9382 | 6.1661 |
| (0.25, −0.125, −0.125) | 2.2315 | 2.2618 | 2.4007 | 5.2131 | 6.0106 | 6.4506 |
| (0, 0.25, −0.375) | 2.2175 | 2.2533 | 2.4006 | 5.1914 | 5.9196 | 6.2576 |
| (0.167, −0.375, 0.125) | 2.2232 | 2.2599 | 2.4006 | 5.2386 | 5.9722 | 6.2642 |
| (0.167, 0.25, 0.25) | 2.2212 | 2.2611 | 2.4005 | 5.3698 | 6.0061 | 6.1849 |
| (0.167, −0.25, 0.25) | 2.2244 | 2.2574 | 2.4005 | 5.2403 | 5.9562 | 6.3682 |
| (0, 0.25, 0.5) | 2.2171 | 2.2521 | 2.4004 | 5.2521 | 5.9209 | 6.2242 |
| (0.083, 0, −0.375) | 2.2211 | 2.2477 | 2.4004 | 5.1516 | 5.9158 | 6.3304 |
| (0.083, 0, 0.5) | 2.2208 | 2.2470 | 2.4003 | 5.2173 | 5.9122 | 6.2964 |
| (0.083, −0.375, 0.25) | 2.2184 | 2.2574 | 2.4002 | 5.2220 | 5.9412 | 6.2034 |
| (0.167, −0.25, −0.125) | 2.2261 | 2.2542 | 2.4002 | 5.1454 | 5.9575 | 6.3127 |
| (0.083, −0.25, 0.25) | 2.2192 | 2.2544 | 2.4000 | 5.1505 | 5.9203 | 6.3045 |
| (0.167, −0.25, 0.125) | 2.2240 | 2.2579 | 2.4000 | 5.1694 | 5.9529 | 6.3648 |
| (0, 0.125, −0.375) | 2.2180 | 2.2489 | 2.3999 | 5.1545 | 5.8992 | 6.3074 |
| (0.083, −0.125, 0.5) | 2.2205 | 2.2475 | 2.3999 | 5.2325 | 5.9108 | 6.2814 |
| (0.167, −0.125, −0.125) | 2.2268 | 2.2543 | 2.3999 | 5.0896 | 5.9474 | 6.3936 |
| (0.167, −0.25, 0) | 2.2250 | 2.2565 | 2.3998 | 5.1320 | 5.9521 | 6.3410 |
| (0.167, 0.125, −0.25) | 2.2274 | 2.2576 | 2.3998 | 5.1699 | 5.9813 | 6.3313 |
| (0.083, 0, −0.25) | 2.2214 | 2.2498 | 2.3997 | 5.0635 | 5.9099 | 6.3601 |
| (0.083, −0.125, −0.375) | 2.2200 | 2.2476 | 2.3997 | 5.1862 | 5.9161 | 6.2838 |
| (0.167, −0.375, 0) | 2.2241 | 2.2579 | 2.3997 | 5.2190 | 5.9703 | 6.2225 |
| (0.25, 0, −0.125) | 2.2313 | 2.2636 | 2.3997 | 5.2352 | 6.0209 | 6.4122 |
| (0.25, −0.125, 0) | 2.2293 | 2.2638 | 2.3997 | 5.2354 | 6.0032 | 6.4502 |
| (0, 0.125, 0.5) | 2.2177 | 2.2476 | 2.3996 | 5.2134 | 5.8984 | 6.2640 |
| (0.083, 0.125, −0.25) | 2.2213 | 2.2531 | 2.3996 | 5.0852 | 5.9231 | 6.3267 |
| (0.083, −0.125, 0.375) | 2.2201 | 2.2492 | 2.3996 | 5.2018 | 5.9075 | 6.3135 |
| (0, 0, 0.5) | 2.2181 | 2.2455 | 2.3994 | 5.1989 | 5.8887 | 6.2707 |
| (0, 0.25, −0.25) | 2.2173 | 2.2544 | 2.3994 | 5.1208 | 5.9152 | 6.2524 |
| (0, 0.125, −0.25) | 2.2181 | 2.2510 | 2.3993 | 5.0674 | 5.8956 | 6.3324 |
| (0.167, 0, 0.25) | 2.2232 | 2.2557 | 2.3992 | 5.2526 | 5.9573 | 6.3451 |
| (0.083, 0, 0.375) | 2.2197 | 2.2484 | 2.3992 | 5.2111 | 5.9084 | 6.2947 |
| (0, 0, 0.375) | 2.2178 | 2.2466 | 2.3991 | 5.1579 | 5.8909 | 6.2910 |
| (0.083, −0.125, −0.25) | 2.2201 | 2.2490 | 2.3991 | 5.0999 | 5.9127 | 6.3085 |
| (0.083, −0.125, 0.25) | 2.2195 | 2.2516 | 2.3990 | 5.1194 | 5.9053 | 6.3505 |
| (0.167, −0.125, 0) | 2.2254 | 2.2564 | 2.3990 | 5.0919 | 5.9421 | 6.4018 |
| (0.25, 0, 0) | 2.2289 | 2.2650 | 2.3990 | 5.2675 | 6.0149 | 6.3959 |
| (0.167, 0.25, −0.25) | 2.2267 | 2.2604 | 2.3989 | 5.2544 | 6.0027 | 6.2105 |
| (0.083, −0.25, 0.125) | 2.2192 | 2.2545 | 2.3989 | 5.0896 | 5.9160 | 6.2868 |
| (0.167, 0, −0.125) | 2.2269 | 2.2563 | 2.3989 | 5.0920 | 5.9524 | 6.3888 |
| (0.167, 0.5, −0.25) | 2.2257 | 2.2586 | 2.3988 | 5.3634 | 5.9950 | 6.0924 |
| (0.167, −0.125, 0.125) | 2.2242 | 2.2568 | 2.3988 | 5.1458 | 5.9437 | 6.4021 |
| (0.167, 0.5, 0) | 2.2232 | 2.2599 | 2.3987 | 5.3153 | 5.9811 | 6.1091 |
| (0.083, 0.25, −0.25) | 2.2204 | 2.2565 | 2.3987 | 5.1590 | 5.9452 | 6.2205 |
| (0, 0.125, 0.375) | 2.2166 | 2.2480 | 2.3986 | 5.1989 | 5.9003 | 6.2451 |
| (0, 0.375, −0.25) | 2.2164 | 2.2568 | 2.3986 | 5.2110 | 5.9344 | 6.1374 |
| (0.083, 0, −0.125) | 2.2217 | 2.2519 | 2.3986 | 5.0034 | 5.9005 | 6.3651 |
| (0.083, −0.125, −0.125) | 2.2207 | 2.2509 | 2.3986 | 5.0278 | 5.9033 | 6.3319 |
| (0, 0, 0.25) | 2.2178 | 2.2488 | 2.3985 | 5.0686 | 5.8892 | 6.3283 |
| (0.083, −0.125, 0.125) | 2.2200 | 2.2528 | 2.3985 | 5.0403 | 5.9003 | 6.3596 |
| (0.083, −0.375, 0.125) | 2.2182 | 2.2563 | 2.3983 | 5.1842 | 5.9364 | 6.1651 |
| (0.083, −0.125, 0) | 2.2208 | 2.2524 | 2.3983 | 5.0046 | 5.8980 | 6.3493 |
| (0, 0.125, −0.125) | 2.2185 | 2.2522 | 2.3982 | 5.0036 | 5.8889 | 6.3254 |
| (0, 0, 0.125) | 2.2186 | 2.2507 | 2.3980 | 4.9891 | 5.8818 | 6.3484 |
| (0.083, 0, 0.25) | 2.2189 | 2.2507 | 2.3980 | 5.1380 | 5.9066 | 6.3205 |
| (0.083, −0.25, 0) | 2.2196 | 2.2532 | 2.3980 | 5.0738 | 5.9147 | 6.2549 |
| (0.167, 0, 0.125) | 2.2234 | 2.2574 | 2.3978 | 5.1744 | 5.9518 | 6.3590 |
| (0.167, 0, 0) | 2.2251 | 2.2576 | 2.3977 | 5.1103 | 5.9486 | 6.3739 |
| (0, 0.5, 0.25) | 2.2154 | 2.2569 | 2.3976 | 5.2898 | 5.9375 | 6.0562 |
| (0.083, 0, 0) | 2.2211 | 2.2529 | 2.3976 | 4.9987 | 5.8970 | 6.3584 |
| (0.083, 0.125, −0.125) | 2.2212 | 2.2543 | 2.3976 | 5.0442 | 5.9149 | 6.3050 |
| (0.083, −0.25, −0.125) | 2.2192 | 2.2517 | 2.3976 | 5.1103 | 5.9202 | 6.2237 |
| (0.167, 0.125, −0.125) | 2.2263 | 2.2589 | 2.3976 | 5.1518 | 5.9716 | 6.2989 |
| (0, 0.125, 0.25) | 2.2162 | 2.2494 | 2.3974 | 5.1230 | 5.8998 | 6.2575 |
| (0, 0.25, −0.125) | 2.2173 | 2.2543 | 2.3974 | 5.0792 | 5.9096 | 6.2222 |
| (0.083, 0, 0.125) | 2.2196 | 2.2525 | 2.3973 | 5.0513 | 5.9012 | 6.3451 |
| (0, 0.125, 0) | 2.2184 | 2.2520 | 2.3972 | 4.9927 | 5.8870 | 6.3052 |
| (0, 0.125, 0.125) | 2.2173 | 2.2510 | 2.3968 | 5.0393 | 5.8926 | 6.2815 |
| (0, 0.25, 0.25) | 2.2148 | 2.2520 | 2.3967 | 5.2115 | 5.9212 | 6.1504 |
| (0.083, −0.375, 0) | 2.2185 | 2.2546 | 2.3967 | 5.1840 | 5.9332 | 6.1208 |
| (0.167, 0.125, 0) | 2.2241 | 2.2596 | 2.3967 | 5.1816 | 5.9697 | 6.2709 |
| (0.167, 0.25, 0) | 2.2230 | 2.2610 | 2.3966 | 5.2801 | 5.9935 | 6.1387 |
| (0.083, 0.25, −0.125) | 2.2199 | 2.2565 | 2.3963 | 5.1385 | 5.9382 | 6.1799 |
| (0.083, −0.375, −0.125) | 2.2184 | 2.2536 | 2.3963 | 5.2215 | 5.9366 | 6.0918 |
| (0.083, 0.125, 0) | 2.2200 | 2.2545 | 2.3962 | 5.0572 | 5.9135 | 6.2778 |
| (0.083, 0.125, 0.125) | 2.2182 | 2.2539 | 2.3961 | 5.1188 | 5.9190 | 6.2545 |
| (0, 0.375, −0.125) | 2.2162 | 2.2556 | 2.3960 | 5.1903 | 5.9273 | 6.0907 |
| (0, 0.25, 0) | 2.2169 | 2.2534 | 2.3958 | 5.0862 | 5.9086 | 6.1851 |
| (0, 0.25, 0.125) | 2.2156 | 2.2525 | 2.3955 | 5.1388 | 5.9143 | 6.1568 |
| (0.083, 0.5, 0) | 2.2178 | 2.2559 | 2.3954 | 5.2772 | 5.9306 | 6.0294 |
| (0.083, 0.375, −0.125) | 2.2188 | 2.2569 | 2.3953 | 5.2480 | 5.9493 | 6.0546 |
| (0.083, 0.5, −0.125) | 2.2183 | 2.2557 | 2.3953 | 5.2920 | 5.9343 | 6.0233 |
| (0, 0.5, 0.125) | 2.2153 | 2.2554 | 2.3949 | 5.2726 | 5.9202 | 6.0157 |
| (0.083, 0.25, 0) | 2.2185 | 2.2560 | 2.3949 | 5.1623 | 5.9373 | 6.1430 |
| (0, 0.375, 0.125) | 2.2149 | 2.2542 | 2.3947 | 5.2445 | 5.9258 | 6.0386 |
| (0.083, 0.375, 0) | 2.2177 | 2.2565 | 2.3946 | 5.2650 | 5.9420 | 6.0320 |
| (0, 0.375, 0) | 2.2158 | 2.2543 | 2.3944 | 5.2041 | 5.9220 | 6.0518 |
| (0, 0.5, 0) | 2.2155 | 2.2546 | 2.3939 | 5.2663 | 5.9084 | 6.0029 |

BoltzTraP2 returned 2.4078 eV for the valence band's top and 4.9583 eV for the conduction band's bottom. Their difference is a gap of 2.551 eV, against 2.523 eV in the run that relaxed the cell, which had rVV10 and other settings. A semilocal gap is too narrow, and a hybrid functional widens it by mixing in exact exchange. In separate runs in our DFT code, the dielectric-dependent hybrid of r²SCAN made this state's gap 3.401 eV wider than r²SCAN did, so for transport the two sides were moved that much further apart. That matters only for carriers that heat excites across it, and leaves the masses as they are.

A series can swing between its points, so 40 further k-points beside the edges were calculated and kept out of the fit:

| k | V1 calculated | V1 fitted | C1 calculated | C1 fitted |
| --- | --- | --- | --- | --- |
| (0.005, −0.018, −0.011) | 2.3977 | 2.3978 | 4.9593 | 4.9593 |
| (−0.026, −0.013, 0.028) | 2.3978 | 2.3978 | 4.9629 | 4.9629 |
| (−0.016, 0.048, −0.071) | 2.3979 | 2.3979 | 4.9715 | 4.9715 |
| (−0.068, 0.088, 0.057) | 2.3982 | 2.3982 | 4.9892 | 4.9891 |
| (0.005, −0.018, 0.239) | 2.3985 | 2.3985 | 5.0593 | 5.0593 |
| (−0.026, −0.013, 0.278) | 2.3991 | 2.3991 | 5.0781 | 5.0781 |
| (−0.016, 0.048, 0.179) | 2.3980 | 2.3980 | 5.0265 | 5.0265 |
| (−0.068, 0.088, 0.307) | 2.3993 | 2.3993 | 5.1234 | 5.1233 |
| (0.005, 0.232, −0.011) | 2.3960 | 2.3960 | 5.0704 | 5.0705 |
| (−0.026, 0.237, 0.028) | 2.3964 | 2.3964 | 5.0705 | 5.0705 |
| (−0.016, 0.298, −0.071) | 2.3964 | 2.3964 | 5.1126 | 5.1124 |
| (−0.068, 0.338, 0.057) | 2.3963 | 2.3963 | 5.1636 | 5.1633 |
| (0.005, 0.232, −0.261) | 2.3995 | 2.3996 | 5.1161 | 5.1161 |
| (−0.026, 0.237, −0.222) | 2.3993 | 2.3993 | 5.1009 | 5.1009 |
| (−0.016, 0.298, −0.321) | 2.4003 | 2.4003 | 5.1865 | 5.1864 |
| (−0.068, 0.338, −0.193) | 2.3992 | 2.3992 | 5.1676 | 5.1675 |
| (0.171, −0.018, −0.011) | 2.3979 | 2.3980 | 5.1087 | 5.1087 |
| (0.14, −0.013, 0.028) | 2.3975 | 2.3976 | 5.0747 | 5.0748 |
| (0.15, 0.048, −0.071) | 2.3976 | 2.3976 | 5.0871 | 5.0870 |
| (0.099, 0.088, 0.057) | 2.3963 | 2.3963 | 5.0753 | 5.0752 |
| (0.338, −0.018, 0.489) | 2.4058 | 2.4058 | 5.4750 | 5.4748 |
| (0.307, −0.013, −0.472) | 2.4052 | 2.4052 | 5.4206 | 5.4205 |
| (0.317, 0.048, 0.429) | 2.4056 | 2.4055 | 5.4802 | 5.4808 |
| (0.265, 0.088, −0.443) | 2.4041 | 2.4040 | 5.3746 | 5.3757 |
| (0.338, −0.268, 0.489) | 2.4061 | 2.4062 | 5.4925 | 5.4927 |
| (0.307, −0.263, −0.472) | 2.4055 | 2.4055 | 5.4469 | 5.4474 |
| (0.317, −0.202, 0.429) | 2.4055 | 2.4055 | 5.4719 | 5.4708 |
| (0.265, −0.162, −0.443) | 2.4046 | 2.4046 | 5.3606 | 5.3603 |
| (−0.495, 0.232, 0.489) | 2.4068 | 2.4068 | 5.6096 | 5.6096 |
| (0.474, 0.237, −0.472) | 2.4067 | 2.4067 | 5.6172 | 5.6168 |
| (0.484, 0.298, 0.429) | 2.4065 | 2.4065 | 5.6211 | 5.6206 |
| (0.432, 0.338, −0.443) | 2.4067 | 2.4067 | 5.6171 | 5.6161 |
| (−0.495, 0.232, −0.261) | 2.4066 | 2.4067 | 5.6139 | 5.6139 |
| (0.474, 0.237, −0.222) | 2.4063 | 2.4063 | 5.6119 | 5.6123 |
| (0.484, 0.298, −0.321) | 2.4070 | 2.4071 | 5.6169 | 5.6169 |
| (0.432, 0.338, −0.193) | 2.4059 | 2.4059 | 5.5988 | 5.5991 |
| (−0.495, 0.482, 0.489) | 2.4078 | 2.4078 | 5.6233 | 5.6233 |
| (0.474, 0.487, −0.472) | 2.4077 | 2.4077 | 5.6213 | 5.6214 |
| (0.484, −0.452, 0.429) | 2.4076 | 2.4076 | 5.6230 | 5.6231 |
| (0.432, −0.412, −0.443) | 2.4074 | 2.4074 | 5.5887 | 5.5895 |

Over all the bands, weighted by how near each level is to its edge, the root mean square miss is 0.1 meV. The series doesn't overshoot the calculated edges.

### Valleys and band edges

A valley is a minimum of a band's distance from the gap. Minima with a barrier of under 15 meV between them count as one valley, which is placed at a point of symmetry if it holds one, and its depth is that of its lowest point. These lie within 0.3 eV of their edge. Copies are those that symmetry makes, less any that are joined in that way, and more copies or bands hold more carriers at the same energy.

| Carriers | k | Depth (eV) | Copies | Bands |
| --- | --- | --- | --- | --- |
| holes | (0.5, 0.5, 0.5) | 0.000 | 1 | 1 |
| holes | (0.5, 0.5, 0) | 0.123 | 1 | 1 |
| holes | (0.5, 0.5, 0.5) | 0.165 | 1 | 1 |
| holes | (0, 0, 0) | 0.276 | 1 | 1 |
| electrons | (0, 0, 0) | 0.000 | 1 | 1 |

The highest valence band is 0.01 eV wide among the calculated points, and the lowest conduction band 0.67 eV.

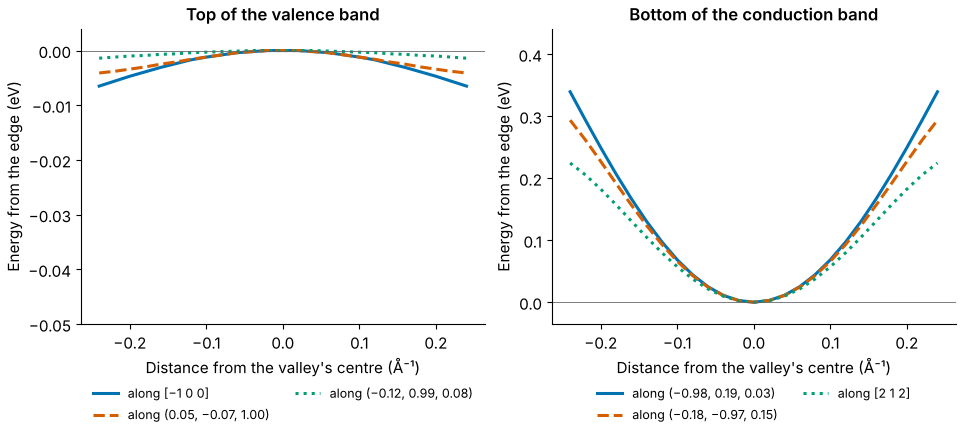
The interpolated bands of Na13Li5Cu4Ag2Cl24 (F1) near each edge, in r²SCAN, along the three principal axes of that side's conductivity. Thick lines are the band at the edge, and thin ones any of the next three that come into view. The two panels have their own scales.

The band at the holes' edge, in eV from that edge, through k = (0.5, 0.5, 0.5):

| Distance (Å⁻¹) | Along [−1 0 0] | Along (0.05, −0.07, 1.00) | Along (−0.12, 0.99, 0.08) |
| --- | --- | --- | --- |
| −0.24 | −0.0065 | −0.0041 | −0.0014 |
| −0.22 | −0.0056 | −0.0038 | −0.0012 |
| −0.20 | −0.0047 | −0.0034 | −0.0010 |
| −0.18 | −0.0039 | −0.0030 | −0.0009 |
| −0.16 | −0.0031 | −0.0025 | −0.0007 |
| −0.14 | −0.0024 | −0.0021 | −0.0006 |
| −0.12 | −0.0017 | −0.0016 | −0.0004 |
| −0.10 | −0.0012 | −0.0012 | −0.0003 |
| −0.08 | −0.0008 | −0.0008 | −0.0002 |
| −0.06 | −0.0004 | −0.0004 | −0.0001 |
| −0.04 | −0.0002 | −0.0002 | 0.0000 |
| −0.02 | 0.0000 | 0.0000 | 0.0000 |
| 0.00 | 0.0000 | 0.0000 | 0.0000 |
| 0.02 | 0.0000 | 0.0000 | 0.0000 |
| 0.04 | −0.0002 | −0.0002 | 0.0000 |
| 0.06 | −0.0004 | −0.0004 | −0.0001 |
| 0.08 | −0.0008 | −0.0008 | −0.0002 |
| 0.10 | −0.0012 | −0.0012 | −0.0003 |
| 0.12 | −0.0017 | −0.0016 | −0.0004 |
| 0.14 | −0.0024 | −0.0021 | −0.0006 |
| 0.16 | −0.0031 | −0.0025 | −0.0007 |
| 0.18 | −0.0039 | −0.0030 | −0.0009 |
| 0.20 | −0.0047 | −0.0034 | −0.0010 |
| 0.22 | −0.0056 | −0.0038 | −0.0012 |
| 0.24 | −0.0065 | −0.0041 | −0.0014 |

Its rise is its mean move away from the gap at ±0.04 Å⁻¹, and a parabola has m/mₑ = 3.81 eV Å² × k² over that rise. These masses are the fitted series' at this one point, and the next section's average over all the warm carriers.

| Along | Rise (meV) | Mass (mₑ) |
| --- | --- | --- |
| [−1 0 0] | 0.20 | flat |
| (0.05, −0.07, 1.00) | 0.20 | flat |
| (−0.12, 0.99, 0.08) | 0.00 | flat |

The band at the electrons' edge, in eV from that edge, through k = (0, 0, 0):

| Distance (Å⁻¹) | Along (−0.98, 0.19, 0.03) | Along (−0.18, −0.97, 0.15) | Along [2 1 2] |
| --- | --- | --- | --- |
| −0.24 | 0.3394 | 0.2936 | 0.2245 |
| −0.22 | 0.2937 | 0.2616 | 0.2053 |
| −0.20 | 0.2493 | 0.2270 | 0.1824 |
| −0.18 | 0.2068 | 0.1916 | 0.1572 |
| −0.16 | 0.1669 | 0.1568 | 0.1309 |
| −0.14 | 0.1302 | 0.1236 | 0.1047 |
| −0.12 | 0.0972 | 0.0931 | 0.0798 |
| −0.10 | 0.0684 | 0.0660 | 0.0571 |
| −0.08 | 0.0443 | 0.0429 | 0.0375 |
| −0.06 | 0.0251 | 0.0244 | 0.0214 |
| −0.04 | 0.0112 | 0.0109 | 0.0097 |
| −0.02 | 0.0028 | 0.0027 | 0.0024 |
| 0.00 | 0.0000 | 0.0000 | 0.0000 |
| 0.02 | 0.0028 | 0.0027 | 0.0024 |
| 0.04 | 0.0112 | 0.0109 | 0.0097 |
| 0.06 | 0.0251 | 0.0244 | 0.0214 |
| 0.08 | 0.0443 | 0.0429 | 0.0375 |
| 0.10 | 0.0684 | 0.0660 | 0.0571 |
| 0.12 | 0.0972 | 0.0931 | 0.0798 |
| 0.14 | 0.1302 | 0.1236 | 0.1047 |
| 0.16 | 0.1669 | 0.1568 | 0.1309 |
| 0.18 | 0.2068 | 0.1916 | 0.1572 |
| 0.20 | 0.2493 | 0.2270 | 0.1824 |
| 0.22 | 0.2937 | 0.2616 | 0.2053 |
| 0.24 | 0.3394 | 0.2936 | 0.2245 |

Its rises and masses are found in the same way.

| Along | Rise (meV) | Mass (mₑ) |
| --- | --- | --- |
| (−0.98, 0.19, 0.03) | 11.20 | 0.54 |
| (−0.18, −0.97, 0.15) | 10.90 | 0.56 |
| [2 1 2] | 9.70 | 0.63 |

### Effective masses

The mass that counts for conduction averages over every valley and band that the carriers occupy. With one time τ between collisions, σ = ne²τ/m, so the calculated σ/τ and n give the tensor 1/m without any knowledge of τ.

For holes at 300 K, BoltzTraP2 returned these densities and conductivities, with σ/τ in 10¹⁶ S/(m s):

| Fermi level into the band (eV) | Holes per cm³ | xx | xy | xz | yy | yz | zz |
| --- | --- | --- | --- | --- | --- | --- | --- |
| −0.310 | 1.03×10¹⁶ | 0.0001 | 0.0000 | 0.0000 | 0.0000 | 0.0000 | 0.0000 |
| −0.290 | 2.24×10¹⁶ | 0.0002 | 0.0000 | 0.0000 | 0.0000 | 0.0000 | 0.0001 |
| −0.270 | 4.86×10¹⁶ | 0.0004 | 0.0000 | 0.0000 | 0.0000 | 0.0000 | 0.0002 |
| −0.250 | 1.05×10¹⁷ | 0.0008 | 0.0001 | 0.0000 | 0.0001 | 0.0000 | 0.0004 |
| −0.230 | 2.28×10¹⁷ | 0.0017 | 0.0002 | 0.0000 | 0.0002 | −0.0001 | 0.0008 |
| −0.210 | 4.95×10¹⁷ | 0.0037 | 0.0004 | −0.0001 | 0.0005 | −0.0001 | 0.0018 |
| −0.190 | 1.07×10¹⁸ | 0.0081 | 0.0009 | −0.0001 | 0.0011 | −0.0002 | 0.0038 |
| −0.170 | 2.32×10¹⁸ | 0.0175 | 0.0020 | −0.0003 | 0.0023 | −0.0005 | 0.0083 |
| −0.150 | 5.03×10¹⁸ | 0.0379 | 0.0043 | −0.0006 | 0.0050 | −0.0011 | 0.0180 |
| −0.130 | 1.09×10¹⁹ | 0.0817 | 0.0092 | −0.0013 | 0.0108 | −0.0024 | 0.0388 |
| −0.110 | 2.34×10¹⁹ | 0.1751 | 0.0198 | −0.0028 | 0.0231 | −0.0052 | 0.0832 |
| −0.090 | 5.01×10¹⁹ | 0.3705 | 0.0417 | −0.0059 | 0.0488 | −0.0111 | 0.1758 |

Between those rows, the 1.0×10¹⁷ holes per cm³ of a net doping of 10¹⁷ have this σ/τ, in the same unit:

```
    0.000755     0.000085    -0.000012
    0.000085     0.000099    -0.000023
   -0.000012    -0.000023     0.000359
```

Dividing by ne²/mₑ = 0.2818, also in that unit, gives 1/m in 1/mₑ:

```
    0.00268     0.00030    -0.00004
    0.00030     0.00035    -0.00008
   -0.00004    -0.00008     0.00127
```

Its principal masses are over 30 along [1 0 0], over 30 along (0.05, −0.07, 1.00) and over 30 along (−0.12, 0.99, 0.08). The conductivity mass of grains side by side is their harmonic mean, 697 mₑ, which says only that the band is flat and its carriers are localised. The Fermi level lies 0.251 eV from the edge, inside the gap, where one parabolic band of free electrons would hold 1.50×10¹⁵ per cm³. The density-of-states mass is therefore (1.00×10¹⁷/1.50×10¹⁵)^(2/3) = 16.4 mₑ.

With four different tenths of the k-points left out of the fit, though never the two at the edges, the conductivity mass is 696.4, 698.1, 696.2 and 698.8. Its largest change, 2.2 mₑ, is taken as the error from the sampling.

For electrons at 300 K, BoltzTraP2 returned these densities and conductivities, with σ/τ in 10¹⁶ S/(m s):

| Fermi level into the band (eV) | Electrons per cm³ | xx | xy | xz | yy | yz | zz |
| --- | --- | --- | --- | --- | --- | --- | --- |
| −0.180 | 1.10×10¹⁶ | 0.0538 | −0.0006 | −0.0006 | 0.0511 | −0.0011 | 0.0437 |
| −0.160 | 2.38×10¹⁶ | 0.1166 | −0.0013 | −0.0012 | 0.1107 | −0.0024 | 0.0946 |
| −0.140 | 5.15×10¹⁶ | 0.2525 | −0.0028 | −0.0026 | 0.2397 | −0.0051 | 0.2049 |
| −0.120 | 1.12×10¹⁷ | 0.5463 | −0.0060 | −0.0056 | 0.5186 | −0.0110 | 0.4432 |
| −0.100 | 2.41×10¹⁷ | 1.1795 | −0.0131 | −0.0121 | 1.1197 | −0.0238 | 0.9568 |
| −0.080 | 5.18×10¹⁷ | 2.5354 | −0.0281 | −0.0261 | 2.4064 | −0.0511 | 2.0560 |
| −0.060 | 1.10×10¹⁸ | 5.3994 | −0.0599 | −0.0555 | 5.1234 | −0.1089 | 4.3752 |
| −0.040 | 2.31×10¹⁸ | 11.2865 | −0.1254 | −0.1158 | 10.7035 | −0.2276 | 9.1315 |
| −0.020 | 4.67×10¹⁸ | 22.7963 | −0.2542 | −0.2328 | 21.5944 | −0.4595 | 18.3878 |
| 0.000 | 8.97×10¹⁸ | 43.5536 | −0.4892 | −0.4411 | 41.1689 | −0.8771 | 34.9374 |
| +0.020 | 1.60×10¹⁹ | 77.1826 | −0.8784 | −0.7710 | 72.6876 | −1.5529 | 61.3534 |
| +0.040 | 2.63×10¹⁹ | 125.8220 | −1.4598 | −1.2332 | 117.8240 | −2.5290 | 98.6793 |
| +0.060 | 4.01×10¹⁹ | 189.6710 | −2.2517 | −1.8147 | 176.2250 | −3.8062 | 146.0570 |
| +0.080 | 5.74×10¹⁹ | 267.7800 | −3.2501 | −2.4821 | 246.2990 | −5.3553 | 201.4230 |
| +0.100 | 7.82×10¹⁹ | 358.9830 | −4.4402 | −3.1914 | 326.1300 | −7.1393 | 262.2720 |

Between those rows, the 1.0×10¹⁷ electrons per cm³ of a net doping of 10¹⁷ have this σ/τ, in the same unit:

```
    0.4898    -0.0054    -0.0050
   -0.0054     0.4650    -0.0099
   -0.0050    -0.0099     0.3974
```

Dividing by ne²/mₑ = 0.2818, also in that unit, gives 1/m in 1/mₑ:

```
    1.738    -0.019    -0.018
   -0.019     1.650    -0.035
   -0.018    -0.035     1.410
```

Its principal masses are 0.57 along (0.98, −0.19, −0.03), 0.61 along (0.18, 0.97, −0.15) and 0.71 along [2 1 2]. The conductivity mass of grains side by side is their harmonic mean, 0.625 mₑ. The Fermi level lies 0.123 eV from the edge, inside the gap, where one parabolic band of free electrons would hold 2.16×10¹⁷ per cm³. The density-of-states mass is therefore (1.00×10¹⁷/2.16×10¹⁷)^(2/3) = 0.598 mₑ.

With four different tenths of the k-points left out of the fit, though never the two at the edges, the conductivity mass is 0.6252, 0.6251, 0.6250 and 0.6255. Its largest change, 3.4×10⁻⁴ mₑ, is taken as the error from the sampling. BoltzTraP2's four fits and sums, for both carriers, took 13 s on 4 CPUs (AMD EPYC).

Hotter carriers reach further from the edge, where a band is no longer a parabola and other valleys begin:

| Carriers | T (K) | Lightest | Middle | Heaviest | Conductivity mass | Density-of-states mass |
| --- | --- | --- | --- | --- | --- | --- |
| holes | 300 | over 30 | over 30 | over 30 | over 30 | 16.4 |
| holes | 600 | over 30 | over 30 | over 30 | over 30 | 9.42 |
| holes | 900 | over 30 | over 30 | over 30 | over 30 | 7.24 |
| electrons | 300 | 0.574 | 0.605 | 0.712 | 0.625 | 0.598 |
| electrons | 600 | 0.620 | 0.700 | 0.885 | 0.719 | 0.638 |
| electrons | 900 | 0.682 | 0.867 | 1.18 | 0.865 | 0.685 |

### The undoped crystal

A band holds carriers as N = 2(m kT/2πħ²)^(3/2) levels at its edge would, with m the density-of-states mass above. Heat then excites nᵢ = √(N_c N_v) exp(−E_g/2kT) of each kind. The gap is 2.551 + 3.401 = 5.952 eV, with the correction from the dielectric-dependent hybrid of r²SCAN, and is kept at its value for atoms at rest. Hybrids differ in how much exact exchange they mix in, and so in the gap. In the calculation of this polymorph's optics, HSE06 widens it by 4.010 − 2.620 = 1.390 eV. That would multiply nᵢ at 300 K by exp((3.401 − 1.390) eV/2kT), which is about 7.8×10¹⁶, and shows how uncertain nᵢ is.

| T (K) | N_c (per cm³) | N_v (per cm³) | E_g/2kT | nᵢ (per cm³) | Fermi level above the valence top (eV) |
| --- | --- | --- | --- | --- | --- |
| 300 | 1.16×10¹⁹ | 1.67×10²¹ | 115.11 | 1.42×10⁻³⁰ | 3.040 |
| 600 | 3.62×10¹⁹ | 2.05×10²¹ | 57.55 | 2.76×10⁻⁵ | 3.080 |
| 900 | 7.38×10¹⁹ | 2.54×10²¹ | 38.37 | 9400 | 3.113 |

### The Hall effect

With one kind of carrier alone, a Hall measurement gives n/r in place of the carriers' density n. With one time between collisions, the factor r is 1 for a single parabolic band, and departs from it where bands are warped or where light and heavy carriers conduct together. The sums were taken on a mesh of 75×45×45. For each carrier, S is the sum of v²(−∂f/∂E) along an axis, in 1/mₑ, and A is that of the slopes times the band's curvature in the plane of two axes, in 1/mₑ². For a field along axis 3, r₃ = A₁₂/(S₁S₂), and likewise for the others. None is given where the carriers would have to move along an axis with a mass over 3, since they would hop. A time that changes with energy would raise r. The fit and these sums took 9 s on 16 CPUs (AMD EPYC).

For electrons, axes 1, 2 and 3 lie along (−0.98, 0.19, 0.03), (−0.18, −0.97, 0.15) and [2 1 2].

| T (K) | Per cm³ | S₁ | S₂ | S₃ | A₂₃ | A₁₃ | A₁₂ | r₁ | r₂ | r₃ |
| --- | --- | --- | --- | --- | --- | --- | --- | --- | --- | --- |
| 300 | 10¹⁷ | 1.743 | 1.653 | 1.404 | 2.336 | 2.456 | 2.888 | 1.01 | 1.00 | 1.00 |
| 300 | 10¹⁹ | 1.726 | 1.629 | 1.373 | 2.255 | 2.381 | 2.820 | 1.01 | 1.00 | 1.00 |
| 300 | 10²⁰ | 1.605 | 1.439 | 1.132 | 1.658 | 1.830 | 2.320 | 1.02 | 1.01 | 1.00 |
| 600 | 10¹⁷ | 1.611 | 1.429 | 1.130 | 1.726 | 1.877 | 2.352 | 1.07 | 1.03 | 1.02 |
| 600 | 10¹⁹ | 1.600 | 1.409 | 1.106 | 1.673 | 1.827 | 2.305 | 1.07 | 1.03 | 1.02 |
| 600 | 10²⁰ | 1.507 | 1.243 | 0.9067 | 1.262 | 1.429 | 1.932 | 1.12 | 1.05 | 1.03 |
| 900 | 10¹⁷ | 1.461 | 1.158 | 0.8492 | 1.208 | 1.356 | 1.814 | 1.23 | 1.09 | 1.07 |
| 900 | 10¹⁹ | 1.452 | 1.142 | 0.8320 | 1.175 | 1.324 | 1.782 | 1.24 | 1.10 | 1.08 |
| 900 | 10²⁰ | 1.379 | 1.008 | 0.6908 | 0.9156 | 1.063 | 1.514 | 1.32 | 1.12 | 1.09 |

### Limits

A mass's error bar is its largest change when a tenth of the k-points is left out of the fit. That covers the sampling alone, and not the functional or the model. No Boltzmann mobility is given for holes. The holes' conductivity mass is over 3 electron masses, so they would go only about an atomic spacing between collisions, and band transport doesn't describe them. No Boltzmann mobility is given for electrons. It would need the static permittivity and the elastic constants of this cell from DFT. Whether the crystal can be doped is a question for its defects.

## Thermoelectric transport in Na13Li5Cu4Ag2Cl24 (F1)

The bands are VASP's, in r²SCAN, with a Hubbard U where the polymorph has one.

The values are those of one ordering, F1-1, which stands for 55% of the polymorph at 300 K. The other orderings are left out, and so is the scattering by disorder. The bands, and any rates of scattering, are those of the calculation of the carriers.

### From the bands alone

The Seebeck coefficient S is the mean entropy that a carrier takes with it, over its charge. It depends on how the time between collisions changes with energy, and not on its size, so with few carriers, all of one kind, the bands nearly settle it. Rigid bands are filled to each doping. Two simple models show how much it hangs on the scattering: one time for all carriers, and a rate in proportion to the density of states, as sound waves give. σ/τ is the conductivity for each second of that one time. A mean S is tr(σS)/tr σ, in which each direction counts by its conductivity, so off-diagonal terms can put it outside the three entries shown. The second model's rate can turn the sign of S, which is that model's doing and no prediction. Where heat excites about as many carriers as the doping gives, electrons and holes cancel in S, which then hangs on the gap and on the ratio of their times.

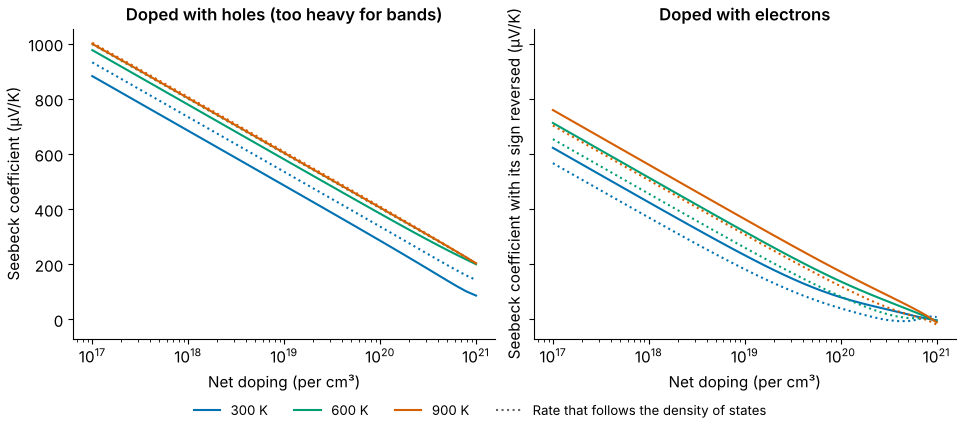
The Seebeck coefficient of Na13Li5Cu4Ag2Cl24 (F1) from its bands alone, for grains side by side. Solid lines give every carrier the same time between collisions, and dotted ones a rate of scattering in proportion to the density of states. Where the carriers are too heavy for bands, the values are only formal.

With holes, which are too heavy for band transport, so that these are formal values, BoltzTraP2's sums give the following, with S in μV/K:

| T (K) | Net doping per cm³ | Fermi level into the band (eV) | S xx | S yy | S zz | Mean S | Mean S in the second model | σ/τ (S/(m s)) |
| --- | --- | --- | --- | --- | --- | --- | --- | --- |
| 300 | 10¹⁷ | −0.251 | +895 | +888 | +866 | +883 | +933 | 4.05×10¹² |
| 300 | 3×10¹⁷ | −0.223 | +800 | +793 | +771 | +788 | +838 | 1.21×10¹³ |
| 300 | 10¹⁸ | −0.192 | +696 | +690 | +667 | +684 | +734 | 4.04×10¹³ |
| 300 | 3×10¹⁸ | −0.163 | +602 | +595 | +572 | +590 | +640 | 1.21×10¹⁴ |
| 300 | 10¹⁹ | −0.132 | +498 | +491 | +468 | +486 | +536 | 4.03×10¹⁴ |
| 300 | 3×10¹⁹ | −0.103 | +403 | +396 | +373 | +391 | +441 | 1.20×10¹⁵ |
| 300 | 10²⁰ | −0.071 | +299 | +291 | +267 | +286 | +337 | 3.88×10¹⁵ |
| 300 | 3×10²⁰ | −0.040 | +203 | +193 | +164 | +188 | +241 | 1.07×10¹⁶ |
| 300 | 10²¹ | +0.004 | +118 | +93 | +31 | +86 | +143 | 2.44×10¹⁶ |
| 600 | 10¹⁷ | −0.513 | +999 | +982 | +913 | +977 | +999 | 3.25×10¹² |
| 600 | 3×10¹⁷ | −0.457 | +904 | +887 | +819 | +883 | +904 | 9.74×10¹² |
| 600 | 10¹⁸ | −0.394 | +801 | +783 | +715 | +779 | +800 | 3.25×10¹³ |
| 600 | 3×10¹⁸ | −0.338 | +706 | +689 | +620 | +684 | +706 | 9.74×10¹³ |
| 600 | 10¹⁹ | −0.275 | +602 | +585 | +516 | +581 | +602 | 3.24×10¹⁴ |
| 600 | 3×10¹⁹ | −0.218 | +508 | +491 | +422 | +486 | +507 | 9.71×10¹⁴ |
| 600 | 10²⁰ | −0.154 | +405 | +388 | +318 | +384 | +404 | 3.22×10¹⁵ |
| 600 | 3×10²⁰ | −0.093 | +313 | +296 | +223 | +292 | +309 | 9.51×10¹⁵ |
| 600 | 10²¹ | −0.013 | +215 | +202 | +128 | +200 | +203 | 3.16×10¹⁶ |
| 900 | 10¹⁷ | −0.787 | +1009 | +1003 | +957 | +1000 | +1004 | 3.18×10¹² |
| 900 | 3×10¹⁷ | −0.701 | +915 | +908 | +863 | +906 | +911 | 9.54×10¹² |
| 900 | 10¹⁸ | −0.608 | +812 | +805 | +759 | +803 | +807 | 3.18×10¹³ |
| 900 | 3×10¹⁸ | −0.523 | +717 | +710 | +665 | +708 | +712 | 9.54×10¹³ |
| 900 | 10¹⁹ | −0.429 | +613 | +606 | +561 | +604 | +608 | 3.18×10¹⁴ |
| 900 | 3×10¹⁹ | −0.344 | +519 | +512 | +466 | +509 | +514 | 9.54×10¹⁴ |
| 900 | 10²⁰ | −0.249 | +414 | +408 | +363 | +406 | +409 | 3.18×10¹⁵ |
| 900 | 3×10²⁰ | −0.159 | +319 | +313 | +270 | +311 | +313 | 9.52×10¹⁵ |
| 900 | 10²¹ | −0.048 | +209 | +205 | +173 | +204 | +202 | 3.19×10¹⁶ |

With four different tenths of the k-points left out of the fit, the mean S at 300 K and 10¹⁹ holes per cm³ is +485.9, +485.9, +485.8 and +485.9.

With electrons, BoltzTraP2's sums give the following, with S in μV/K:

| T (K) | Net doping per cm³ | Fermi level into the band (eV) | S xx | S yy | S zz | Mean S | Mean S in the second model | σ/τ (S/(m s)) |
| --- | --- | --- | --- | --- | --- | --- | --- | --- |
| 300 | 10¹⁷ | −0.123 | −626 | −623 | −618 | −623 | −567 | 4.51×10¹⁵ |
| 300 | 3×10¹⁷ | −0.094 | −532 | −528 | −523 | −528 | −472 | 1.35×10¹⁶ |
| 300 | 10¹⁸ | −0.063 | −429 | −425 | −420 | −425 | −370 | 4.50×10¹⁶ |
| 300 | 3×10¹⁸ | −0.033 | −335 | −332 | −327 | −332 | −278 | 1.35×10¹⁷ |
| 300 | 10¹⁹ | +0.004 | −237 | −233 | −228 | −233 | −182 | 4.44×10¹⁷ |
| 300 | 3×10¹⁹ | +0.046 | −155 | −151 | −145 | −151 | −105 | 1.29×10¹⁸ |
| 300 | 10²⁰ | +0.118 | −88 | −80 | −70 | −80 | −40 | 3.92×10¹⁸ |
| 300 | 3×10²⁰ | +0.225 | −53 | −32 | −9 | −37 | +2 | 9.06×10¹⁸ |
| 300 | 10²¹ | +0.423 | −9 | +46 | +38 | +3 | −9 | 1.28×10¹⁹ |
| 600 | 10¹⁷ | −0.305 | −727 | −710 | −696 | −713 | −654 | 3.92×10¹⁵ |
| 600 | 3×10¹⁷ | −0.248 | −633 | −615 | −601 | −618 | −559 | 1.17×10¹⁶ |
| 600 | 10¹⁸ | −0.185 | −529 | −511 | −498 | −515 | −456 | 3.91×10¹⁶ |
| 600 | 3×10¹⁸ | −0.127 | −435 | −417 | −403 | −420 | −362 | 1.17×10¹⁷ |
| 600 | 10¹⁹ | −0.062 | −333 | −315 | −301 | −318 | −260 | 3.87×10¹⁷ |
| 600 | 3×10¹⁹ | +0.004 | −244 | −224 | −209 | −228 | −171 | 1.13×10¹⁸ |
| 600 | 10²⁰ | +0.093 | −157 | −131 | −113 | −138 | −83 | 3.43×10¹⁸ |
| 600 | 3×10²⁰ | +0.209 | −94 | −50 | −28 | −67 | −20 | 8.01×10¹⁸ |
| 600 | 10²¹ | +0.425 | −12 | +66 | +64 | +7 | +5 | 1.21×10¹⁹ |
| 900 | 10¹⁷ | −0.512 | −783 | −750 | −733 | −760 | −704 | 3.26×10¹⁵ |
| 900 | 3×10¹⁷ | −0.427 | −688 | −655 | −638 | −665 | −609 | 9.77×10¹⁵ |
| 900 | 10¹⁸ | −0.333 | −585 | −551 | −535 | −561 | −505 | 3.25×10¹⁶ |
| 900 | 3×10¹⁸ | −0.247 | −490 | −457 | −440 | −467 | −411 | 9.74×10¹⁶ |
| 900 | 10¹⁹ | −0.152 | −388 | −353 | −337 | −364 | −308 | 3.22×10¹⁷ |
| 900 | 3×10¹⁹ | −0.061 | −295 | −260 | −243 | −271 | −216 | 9.42×10¹⁷ |
| 900 | 10²⁰ | +0.053 | −199 | −159 | −141 | −173 | −120 | 2.89×10¹⁸ |
| 900 | 3×10²⁰ | +0.186 | −119 | −65 | −47 | −89 | −45 | 6.92×10¹⁸ |
| 900 | 10²¹ | +0.424 | −11 | +66 | +70 | +10 | +18 | 1.10×10¹⁹ |

With four different tenths of the k-points left out of the fit, the mean S at 300 K and 10¹⁹ electrons per cm³ is −232.8, −232.8, −232.7 and −232.9.

### Limits

The error bar on a Seebeck coefficient from the bands alone is its largest change when a tenth of the k-points is left out of the fit. That covers the sampling alone, and not the functional or the model. No power factor is given for holes. The holes' conductivity mass is over 3 electron masses, so they would go only about an atomic spacing between collisions, and band transport doesn't describe them. No power factor is given for electrons. It would need the static permittivity and the elastic constants of this cell from DFT. The holes are so heavy that they may hop, and the Seebeck coefficient of a band then doesn't apply. The bands are taken as rigid, and as they are at 0 K. Whether the crystal can be doped so far, or survives these temperatures, isn't decided here.
